# Simulated properties of KRbAgSn3F9, polymorph F1 (part 1 of 4)

The nominal charges in KRbAgSn3F9 are K +1, Rb +1, Ag +1, Sn +2 and F -1. A structure search gave the polymorphs and their orderings their names. “The learned potential” is the interatomic potential of that search. PET-MAD and PET-OMat are open learned potentials, and are named wherever they're used. These logs supplement a report on the compound, whose other calculations supply the inputs that aren't derived here.

F1-1, one ordering of polymorph F1, as relaxed in r²SCAN+rVV10 with no U, in fractional coordinates:
P1; a 7.438, b 7.440, c 11.196, α 71.9, β 84.2, γ 68.7
K 0.650 0.053 0.216
K 0.156 0.959 0.401
Rb 0.146 0.557 0.196
Rb 0.659 0.460 0.407
Ag 0.190 0.228 0.806
Ag 0.538 0.875 0.804
Sn 0.214 0.779 0.799
Sn 0.655 0.621 0.041
Sn 0.159 0.395 0.559
Sn 0.638 0.195 0.810
Sn 0.135 0.131 0.051
Sn 0.673 0.872 0.567
F 0.390 0.458 0.831
F 0.893 0.648 0.497
F 0.112 0.752 0.650
F 0.062 0.310 0.434
F 0.261 0.580 0.425
F 0.740 0.711 0.171
F 0.914 0.368 0.112
F 0.066 0.656 0.936
F 0.545 0.437 0.173
F 0.942 0.038 0.778
F 0.433 0.183 0.520
F 0.690 0.410 0.671
F 0.523 0.849 0.437
F 0.789 0.048 0.434
F 0.283 0.159 0.180
F 0.365 0.835 0.088
F 0.738 0.224 0.960
F 0.016 0.964 0.185
Rb has 9 F at 2.77–3.02 Å; K has 7 F at 2.57–2.86 Å; Ag has 0 or 2 F at 2.73–2.79 Å; Sn has 4 F at 1.98–2.29 Å; Ag–Sn contacts of 2.64 Å.
By those neighbours, the Rb polyhedra share edges with one another and form chains; the K polyhedra share edges with one another and form chains; no two Ag share an anion; the Sn polyhedra share corners with one another and form chains. All the bonds between cations and anions together form isolated groups and a three-dimensional network.

F1-3, an ordering of polymorph F1, as relaxed in r²SCAN+rVV10 with no U, in fractional coordinates:
P1; a 7.431, b 7.440, c 11.240, α 70.7, β 83.1, γ 69.0
K 0.850 0.236 0.205
K 0.847 0.637 0.403
Rb 0.344 0.134 0.404
Rb 0.346 0.731 0.206
Ag 0.844 0.985 0.804
Ag 0.475 0.324 0.804
Sn 0.791 0.432 0.804
Sn 0.333 0.327 0.040
Sn 0.848 0.051 0.557
Sn 0.372 0.004 0.804
Sn 0.853 0.805 0.051
Sn 0.330 0.566 0.569
F 0.617 0.723 0.825
F 0.109 0.853 0.494
F 0.896 0.600 0.656
F 0.942 0.256 0.426
F 0.741 0.996 0.424
F 0.217 0.142 0.172
F 0.111 0.541 0.114
F 0.926 0.419 0.951
F 0.483 0.351 0.168
F 0.063 0.199 0.784
F 0.575 0.301 0.521
F 0.305 0.933 0.664
F 0.481 0.715 0.440
F 0.214 0.511 0.439
F 0.743 0.616 0.182
F 0.578 0.016 0.088
F 0.268 0.826 0.946
F 0.943 0.876 0.184
Rb has 9 F at 2.76–3.07 Å; K has 7 F at 2.58–2.81 Å; Ag has 2 or 4 F at 2.61–3.57 Å (uncounted ones from 3.34); Sn has 4 F at 1.98–2.33 Å; Ag–Sn contacts of 2.65 Å.
By those neighbours, the Rb polyhedra share edges with one another and form chains; the K polyhedra share edges with one another and form chains; the Ag polyhedra share corners with one another and form chains; the Sn polyhedra share corners with one another and form chains. All the bonds between cations and anions together form a three-dimensional network.

A calculation below may use another cell or other axes, or relax the structure again.

## Charges and bonding of KRbAgSn3F9 in polymorph F1

Values are weighted means over 2 orderings of this polymorph, ordering F1-1 (P1) (66%) and ordering F1-3 (P1) (20%), which together stand for 85% of its weight at 300 K. Each one's share includes the orderings that it stands for, which have no DFT of their own.

Bader's analysis divides space at the surfaces across which the electron density has no gradient, so that each nucleus has a basin. The basins were found in the density of all electrons, rebuilt from the projector-augmented waves, with the weights of Yu and Trinkle in critic2. The smooth valence density was then added up in them, since a grid can't resolve the cusps at the nuclei.

### Ordering F1-1 (P1)

The cell has 30 atoms, and these vectors in Å, which fix the axes x, y and z and all fractional coordinates: a₁ = (7.4381, -0.0176, -0.0025); a₂ = (2.7163, 6.9263, -0.0068); a₃ = (1.1518, 3.2925, 10.6392). The density is that of r²SCAN+rVV10 in VASP at 600 eV, on a 3×3×2 mesh of k-points, and is tabulated on a grid of 108×108×160 points.

```
       N       E                     dE             d eps       ncg     rms          rms(c)
DAV:   1    -0.357523266590E+03   -0.35752E+03   -0.62682E+00  6200   0.418E+01    0.186E+01
DAV:   2    -0.357431212459E+03    0.92054E-01   -0.10911E+00  6792   0.150E+01    0.147E+01
DAV:   3    -0.357550924192E+03   -0.11971E+00   -0.11520E+00  6800   0.155E+01    0.135E+01
DAV:   4    -0.357436992617E+03    0.11393E+00   -0.64044E-01  6736   0.147E+01    0.566E+00
DAV:   5    -0.357448078473E+03   -0.11086E-01   -0.10932E-01  6800   0.236E+00    0.627E+00
DAV:   6    -0.357446617907E+03    0.14606E-02   -0.19434E-02  6800   0.184E+00    0.248E+00
DAV:   7    -0.357447176790E+03   -0.55888E-03   -0.10469E-02  6800   0.882E-01    0.350E-01
DAV:   8    -0.357447079655E+03    0.97135E-04   -0.33729E-03  6800   0.546E-01    0.167E+00
DAV:   9    -0.357447253120E+03   -0.17346E-03   -0.17220E-03  6752   0.233E-01    0.905E-01
DAV:  10    -0.357447030334E+03    0.22279E-03   -0.12010E-03  6800   0.372E-01    0.785E-01
DAV:  11    -0.357446947920E+03    0.82414E-04   -0.10476E-03  6792   0.338E-01    0.258E-01
DAV:  12    -0.357447008634E+03   -0.60714E-04   -0.47884E-04  6008   0.161E-01    0.903E-02
DAV:  13    -0.357447023447E+03   -0.14813E-04   -0.24238E-04  4136   0.101E-01    0.587E-02
DAV:  14    -0.357447018711E+03    0.47359E-05   -0.16047E-04  4064   0.976E-02    0.582E-02
DAV:  15    -0.357447017954E+03    0.75711E-06   -0.10229E-04  3488   0.895E-02    0.294E-02
DAV:  16    -0.357447025386E+03   -0.74318E-05   -0.65212E-05  3320   0.800E-02
   1 F= -.35744703E+03 E0= -.35744703E+03  d E =-.113350E-29
```

This is critic2's table, with the atoms in order of atomic number. Volumes are in bohr³, each of 0.14818 Å³. The last column has the valence electrons in each basin, and the columns cp, ncp and mult, which label the sites, aren't used. Nor are Pop and Lap, the sums of the whole density and its Laplacian, which the cusps spoil.

```
* Integrated atomic properties
# Integrable properties 1 to 4
# Id   cp   ncp   Name  Z   mult     Volume            Pop             Lap          electrons
  1    1    1      F    9   --   1.05361379E+02  9.80847527E+00 -1.37315479E+00  7.80637851E+00
  2    2    2      F    9   --   9.90744356E+01  9.72657656E+00  8.15709449E-01  7.78752370E+00
  3    3    3      F    9   --   1.19015563E+02  9.92228247E+00  6.13260328E-01  7.78134479E+00
  4    4    4      F    9   --   1.12344748E+02  9.72520031E+00 -2.04034325E-02  7.78245005E+00
  5    5    5      F    9   --   1.06273820E+02  9.83026731E+00 -1.10222407E-01  7.77228471E+00
  6    6    6      F    9   --   1.12172931E+02  9.81511556E+00 -2.64925601E-01  7.78516679E+00
  7    7    7      F    9   --   9.89249621E+01  9.77847432E+00 -1.25240577E-01  7.78814946E+00
  8    8    8      F    9   --   1.21274834E+02  9.81455289E+00 -1.03866465E+00  7.76998982E+00
  9    9    9      F    9   --   1.08960072E+02  9.79063952E+00  1.19775504E-01  7.77756439E+00
  10   10   10     F    9   --   1.05546102E+02  9.76160787E+00  1.44477293E-01  7.80646402E+00
  11   11   11     F    9   --   1.08150824E+02  9.82539442E+00  1.40756956E-02  7.81955075E+00
  12   12   12     F    9   --   1.22276117E+02  9.70594514E+00 -5.73513831E-01  7.76904513E+00
  13   13   13     F    9   --   1.11310876E+02  9.75243776E+00 -5.37349759E-01  7.78243753E+00
  14   14   14     F    9   --   1.07320601E+02  9.73463345E+00 -3.00994144E-01  7.77642849E+00
  15   15   15     F    9   --   1.13228153E+02  9.75323938E+00  3.83223592E-01  7.78119289E+00
  16   16   16     F    9   --   1.07653436E+02  9.81156448E+00  2.33234828E+00  7.82026236E+00
  17   17   17     F    9   --   1.20111412E+02  9.73651115E+00 -1.19582428E-01  7.78047610E+00
  18   18   18     F    9   --   1.05063671E+02  9.76243104E+00 -1.20517333E-01  7.76991597E+00
  19   19   19     K    19  --   1.29658939E+02  1.77498447E+01 -5.91303624E-01  8.09674905E+00
  20   20   20     K    19  --   1.27785750E+02  1.77068581E+01 -1.23057762E+00  8.09816595E+00
  21   21   21     Rb   37  --   1.65861505E+02  3.49138898E+01  4.87606520E-01  8.08662922E+00
  22   22   22     Rb   37  --   1.67722924E+02  3.66024441E+01  2.75518258E-01  8.08553146E+00
  23   23   23     Ag   47  --   1.66280760E+02  4.52784494E+01 -6.18446936E+00  1.88542916E+01
  24   24   24     Ag   47  --   1.65803350E+02  4.53695241E+01 -3.05116133E+00  1.90179502E+01
  25   25   25     Sn   50  --   1.31438897E+02  5.14117403E+01  5.91279100E+00  1.22779527E+01
  26   26   26     Sn   50  --   1.38700467E+02  4.65798088E+01  1.10871382E+00  1.22982887E+01
  27   27   27     Sn   50  --   1.27064827E+02  4.65085114E+01  3.95238825E-01  1.22265681E+01
  28   28   28     Sn   50  --   1.31342696E+02  4.74195060E+01  3.09735130E+00  1.22724626E+01
  29   29   29     Sn   50  --   1.27693685E+02  4.67952687E+01 -4.41597530E-01  1.22280715E+01
  30   30   30     Sn   50  --   1.39963842E+02  4.77814202E+01  3.83588543E-01  1.23007101E+01
------------------------------------------------------------------------------------------------
  Sum                            3.70338158E+03  6.60172615E+02 -6.15996143E-12  2.83999997E+02
```

critic2 took 5.8 s, reading the grids included, with 16 threads (AMD EPYC).

The basins hold 284.000 of the cell's 284 valence electrons, and fill 548.78 of its 548.78 Å³. An atom's charge is the valence count that the calculation gives it, less the electrons N in its basin. Its radius is that of a sphere of the basin's volume.

| Site | Atoms | Fractional position | Valence | N | Charge (e) | Volume (Å³) | Radius (Å) |
| --- | --- | --- | --- | --- | --- | --- | --- |
| K1 | 1 | 0.650 0.053 0.215 | 9 | 8.097 | +0.903 | 19.21 | 1.66 |
| K2 | 1 | 0.156 0.959 0.401 | 9 | 8.098 | +0.902 | 18.94 | 1.65 |
| Rb1 | 1 | 0.146 0.557 0.196 | 9 | 8.087 | +0.913 | 24.58 | 1.80 |
| Rb2 | 1 | 0.659 0.460 0.407 | 9 | 8.085 | +0.915 | 24.85 | 1.81 |
| Ag1 | 1 | 0.190 0.228 0.806 | 19 | 18.854 | +0.146 | 24.64 | 1.81 |
| Ag2 | 1 | 0.538 0.875 0.804 | 19 | 19.018 | -0.018 | 24.57 | 1.80 |
| Sn1 | 1 | 0.214 0.779 0.799 | 14 | 12.278 | +1.722 | 19.48 | 1.67 |
| Sn2 | 1 | 0.655 0.621 0.041 | 14 | 12.298 | +1.702 | 20.55 | 1.70 |
| Sn3 | 1 | 0.159 0.395 0.559 | 14 | 12.227 | +1.773 | 18.83 | 1.65 |
| Sn4 | 1 | 0.638 0.195 0.810 | 14 | 12.273 | +1.727 | 19.46 | 1.67 |
| Sn5 | 1 | 0.135 0.131 0.051 | 14 | 12.228 | +1.772 | 18.92 | 1.65 |
| Sn6 | 1 | 0.673 0.872 0.567 | 14 | 12.301 | +1.699 | 20.74 | 1.70 |
| F1 | 1 | 0.390 0.458 0.831 | 7 | 7.806 | -0.806 | 15.61 | 1.55 |
| F2 | 1 | 0.893 0.648 0.497 | 7 | 7.787 | -0.787 | 14.68 | 1.52 |
| F3 | 1 | 0.112 0.752 0.650 | 7 | 7.781 | -0.781 | 17.64 | 1.61 |
| F4 | 1 | 0.062 0.310 0.434 | 7 | 7.782 | -0.782 | 16.65 | 1.58 |
| F5 | 1 | 0.261 0.580 0.425 | 7 | 7.772 | -0.772 | 15.75 | 1.55 |
| F6 | 1 | 0.740 0.711 0.171 | 7 | 7.785 | -0.785 | 16.62 | 1.58 |
| F7 | 1 | 0.914 0.368 0.113 | 7 | 7.788 | -0.788 | 14.66 | 1.52 |
| F8 | 1 | 0.066 0.656 0.936 | 7 | 7.770 | -0.770 | 17.97 | 1.62 |
| F9 | 1 | 0.545 0.437 0.173 | 7 | 7.778 | -0.778 | 16.15 | 1.57 |
| F10 | 1 | 0.942 0.038 0.778 | 7 | 7.806 | -0.806 | 15.64 | 1.55 |
| F11 | 1 | 0.433 0.183 0.520 | 7 | 7.820 | -0.820 | 16.03 | 1.56 |
| F12 | 1 | 0.690 0.410 0.671 | 7 | 7.769 | -0.769 | 18.12 | 1.63 |
| F13 | 1 | 0.523 0.849 0.437 | 7 | 7.782 | -0.782 | 16.49 | 1.58 |
| F14 | 1 | 0.789 0.048 0.434 | 7 | 7.776 | -0.776 | 15.90 | 1.56 |
| F15 | 1 | 0.283 0.159 0.180 | 7 | 7.781 | -0.781 | 16.78 | 1.59 |
| F16 | 1 | 0.364 0.835 0.088 | 7 | 7.820 | -0.820 | 15.95 | 1.56 |
| F17 | 1 | 0.738 0.224 0.960 | 7 | 7.780 | -0.780 | 17.80 | 1.62 |
| F18 | 1 | 0.016 0.964 0.185 | 7 | 7.770 | -0.770 | 15.57 | 1.55 |

For an error bar the charges were found again in r²SCAN with lighter settings: 500 eV, a 2×2×1 mesh, a grid of 90×90×144 points and no rVV10.

```
* Integrated atomic properties
# Integrable properties 1 to 4
# Id   cp   ncp   Name  Z   mult     Volume            Pop             Lap          electrons
  1    1    1      F    9   --   1.04584293E+02  9.89155140E+00 -1.76843225E+00  7.80470929E+00
  2    2    2      F    9   --   9.85359148E+01  9.67529357E+00 -8.01470152E-01  7.78618237E+00
  3    3    3      F    9   --   1.19786926E+02  9.73650832E+00  4.24935359E-01  7.78341861E+00
  4    4    4      F    9   --   1.12316961E+02  9.68745039E+00 -1.71384569E+00  7.78244267E+00
  5    5    5      F    9   --   1.06114952E+02  9.68793009E+00 -1.26645131E+00  7.77164485E+00
  6    6    6      F    9   --   1.12182168E+02  9.69526062E+00  2.80500092E+00  7.78540607E+00
  7    7    7      F    9   --   9.84376876E+01  9.80388806E+00 -5.19122478E-01  7.78675411E+00
  8    8    8      F    9   --   1.21443833E+02  9.97662337E+00 -2.59145746E+00  7.77124129E+00
  9    9    9      F    9   --   1.08898737E+02  9.83323880E+00  1.85640570E+00  7.77711436E+00
  10   10   10     F    9   --   1.04843789E+02  9.81530637E+00  1.83309133E+00  7.80472718E+00
  11   11   11     F    9   --   1.07575832E+02  9.81727334E+00  1.68989950E-01  7.81815161E+00
  12   12   12     F    9   --   1.22417335E+02  9.80970256E+00  9.37341667E-02  7.77005589E+00
  13   13   13     F    9   --   1.11123255E+02  9.76171249E+00 -3.11401714E-01  7.78216847E+00
  14   14   14     F    9   --   1.07034450E+02  9.72524339E+00 -5.04501367E-01  7.77561411E+00
  15   15   15     F    9   --   1.13091825E+02  9.71456112E+00 -1.64329450E-01  7.78085919E+00
  16   16   16     F    9   --   1.07193762E+02  9.83667425E+00 -1.31515134E+00  7.81914818E+00
  17   17   17     F    9   --   1.20745793E+02  9.72704890E+00 -2.91078080E+00  7.78214486E+00
  18   18   18     F    9   --   1.04937038E+02  9.68263702E+00 -5.88436090E-01  7.76929255E+00
  19   19   19     K    19  --   1.30220224E+02  1.77217052E+01 -2.08266955E-01  8.09840270E+00
  20   20   20     K    19  --   1.28252502E+02  1.92157483E+01  3.27407050E+00  8.10003511E+00
  21   21   21     Rb   37  --   1.66021871E+02  3.54044748E+01  1.20914948E+00  8.08823307E+00
  22   22   22     Rb   37  --   1.67844128E+02  3.44483139E+01 -1.27791091E+00  8.08699265E+00
  23   23   23     Ag   47  --   1.66838241E+02  4.55219539E+01 -1.55104232E+00  1.88534907E+01
  24   24   24     Ag   47  --   1.66282435E+02  4.50854038E+01  6.26636405E+00  1.90179600E+01
  25   25   25     Sn   50  --   1.31049661E+02  4.80513791E+01  2.85046487E+00  1.22765356E+01
  26   26   26     Sn   50  --   1.38680380E+02  5.86242625E+01  3.42239976E+00  1.22974763E+01
  27   27   27     Sn   50  --   1.27620597E+02  4.58555315E+01 -2.31930607E-01  1.22285041E+01
  28   28   28     Sn   50  --   1.30957321E+02  4.57495038E+01 -6.56909922E+00  1.22711761E+01
  29   29   29     Sn   50  --   1.28334914E+02  4.77122677E+01 -3.25349272E-01  1.22297980E+01
  30   30   30     Sn   50  --   1.40014755E+02  4.58400785E+01  4.14373309E-01  1.23003176E+01
------------------------------------------------------------------------------------------------
  Sum                            3.70338158E+03  6.65108527E+02 -1.11322618E-11  2.83999998E+02
```

critic2 took 3.4 s, reading the grids included, with 16 threads (AMD EPYC).

Then they were found with those settings in the hybrid HSE06.

```
       N       E                     dE             d eps       ncg     rms          rms(c)
DAV:   1    -0.169186533819E+03   -0.16919E+03   -0.55559E+00  2192   0.127E+01    0.401E+00
DAV:   2    -0.169261898817E+03   -0.75365E-01   -0.48065E-01  2432   0.680E+00    0.520E+00
DAV:   3    -0.169271889480E+03   -0.99907E-02   -0.68145E-02  2108   0.207E+00    0.432E+00
DAV:   4    -0.169275066232E+03   -0.31768E-02   -0.20313E-02  1804   0.143E+00    0.395E+00
DAV:   5    -0.169276445154E+03   -0.13789E-02   -0.74521E-03  1028   0.660E-01    0.319E+00
DAV:   6    -0.169277195740E+03   -0.75059E-03   -0.42959E-03   888   0.694E-01    0.273E+00
DAV:   7    -0.169277633873E+03   -0.43813E-03   -0.27823E-03   820   0.525E-01    0.215E+00
DAV:   8    -0.169277903902E+03   -0.27003E-03   -0.19007E-03   748   0.599E-01    0.176E+00
DAV:   9    -0.169278160762E+03   -0.25686E-03   -0.21712E-03   804   0.488E-01    0.138E+00
DAV:  10    -0.169278306994E+03   -0.14623E-03   -0.98527E-04   708   0.544E-01    0.110E+00
DAV:  11    -0.169278407097E+03   -0.10010E-03   -0.78890E-04   708   0.420E-01    0.850E-01
DAV:  12    -0.169278476232E+03   -0.69136E-04   -0.56054E-04   640   0.485E-01    0.643E-01
DAV:  13    -0.169278534207E+03   -0.57975E-04   -0.49666E-04   632   0.380E-01    0.484E-01
DAV:  14    -0.169278584601E+03   -0.50394E-04   -0.43567E-04   620   0.435E-01
   1 F= -.16927858E+03 E0= -.16927858E+03  d E =-.275610E-22
```

```
* Integrated atomic properties
# Integrable properties 1 to 4
# Id   cp   ncp   Name  Z   mult     Volume            Pop             Lap          electrons
  1    1    1      F    9   --   1.04960580E+02  9.90303727E+00 -1.88377712E+00  7.81644604E+00
  2    2    2      F    9   --   9.87259381E+01  9.68441396E+00 -7.95176248E-01  7.79496666E+00
  3    3    3      F    9   --   1.20165221E+02  9.74557280E+00  3.67302365E-01  7.79274454E+00
  4    4    4      F    9   --   1.12415788E+02  9.69373769E+00 -1.67420860E+00  7.78829589E+00
  5    5    5      F    9   --   1.06189729E+02  9.69408407E+00 -1.16604279E+00  7.77733518E+00
  6    6    6      F    9   --   1.12261382E+02  9.70185840E+00  2.86227673E+00  7.79161142E+00
  7    7    7      F    9   --   9.86275069E+01  9.81298240E+00 -7.68905253E-01  7.79556689E+00
  8    8    8      F    9   --   1.21962088E+02  9.98540958E+00 -1.97791776E+00  7.78043627E+00
  9    9    9      F    9   --   1.09022226E+02  9.83973917E+00  2.41509806E+00  7.78326438E+00
  10   10   10     F    9   --   1.05219807E+02  9.82668219E+00  1.94303851E+00  7.81633153E+00
  11   11   11     F    9   --   1.07835894E+02  9.82878168E+00  1.71140154E-01  7.82931203E+00
  12   12   12     F    9   --   1.22947537E+02  9.81860663E+00  1.72870842E-01  7.77929644E+00
  13   13   13     F    9   --   1.11191933E+02  9.76817877E+00 -2.97313320E-01  7.78823510E+00
  14   14   14     F    9   --   1.07126368E+02  9.73170835E+00 -4.66025373E-01  7.78166868E+00
  15   15   15     F    9   --   1.13207879E+02  9.72084856E+00 -1.67383516E-01  7.78667623E+00
  16   16   16     F    9   --   1.07446824E+02  9.84823451E+00 -1.40715395E+00  7.83037131E+00
  17   17   17     F    9   --   1.21230018E+02  9.73633049E+00 -2.21558397E+00  7.79167470E+00
  18   18   18     F    9   --   1.04987710E+02  9.68868851E+00 -5.95136759E-01  7.77485737E+00
  19   19   19     K    19  --   1.30248958E+02  1.77170062E+01 -1.37923491E-01  8.09349424E+00
  20   20   20     K    19  --   1.28253506E+02  1.92110539E+01  3.13897618E+00  8.09502088E+00
  21   21   21     Rb   37  --   1.65997014E+02  3.53991486E+01  1.37275604E+00  8.08246664E+00
  22   22   22     Rb   37  --   1.67824497E+02  3.44431454E+01 -1.37008169E+00  8.08129682E+00
  23   23   23     Ag   47  --   1.66427962E+02  4.55174955E+01 -1.60216842E+00  1.88494116E+01
  24   24   24     Ag   47  --   1.66558693E+02  4.50915988E+01  6.11666179E+00  1.90244953E+01
  25   25   25     Sn   50  --   1.30269614E+02  4.80281129E+01  2.78452189E+00  1.22537749E+01
  26   26   26     Sn   50  --   1.38044402E+02  5.86021488E+01  1.68443904E+00  1.22758404E+01
  27   27   27     Sn   50  --   1.26961828E+02  4.58350824E+01 -9.72178834E-02  1.22084988E+01
  28   28   28     Sn   50  --   1.30164088E+02  4.57258985E+01 -6.40692795E+00  1.22483211E+01
  29   29   29     Sn   50  --   1.27650361E+02  4.76917341E+01 -2.85369518E-01  1.22096623E+01
  30   30   30     Sn   50  --   1.39357621E+02  4.58176766E+01  3.02159749E-01  1.22785418E+01
  31    --   --    ??   --  --   9.86071033E-02  8.06641984E-05 -1.69277307E-02  8.21787981E-05
------------------------------------------------------------------------------------------------
  Sum                            3.70338158E+03  6.65109077E+02  6.86217749E-12  2.83999998E+02
```

The error bar is the root of the sum of the squares of the two changes in each element's mean. It covers the settings and the choice between these two functionals, and not the choice of how to divide space.

| Element | First run (e) | Lighter settings (e) | HSE06 (e) | ± |
| --- | --- | --- | --- | --- |
| Rb | +0.914 | +0.912 | +0.918 | 0.006 |
| K | +0.903 | +0.901 | +0.906 | 0.005 |
| Ag | +0.064 | +0.064 | +0.063 | 0.001 |
| Sn | +1.733 | +1.733 | +1.754 | 0.022 |
| F | -0.786 | -0.786 | -0.794 | 0.008 |

Hirshfeld's rule divides space otherwise. It shares the density at each point among the atoms in proportion to their free, neutral densities, and usually gives smaller charges. Here it was applied to the smooth valence density of the first run.

```
* Integrated atomic properties
# Integrable properties 1 to 4
# Id   cp   ncp   Name  Z   mult     Volume            Pop             Lap          electrons
  1    1    1      F    9   --   6.56885468E+01  9.24930800E+00 -2.24896531E+00  7.24472804E+00
  2    2    2      F    9   --   6.26855349E+01  9.14565307E+00 -2.36750644E+00  7.20375550E+00
  3    3    3      F    9   --   7.22664496E+01  9.39670607E+00 -2.05393539E+00  7.25315896E+00
  4    4    4      F    9   --   6.96101377E+01  9.20058282E+00 -2.09000742E+00  7.25530434E+00
  5    5    5      F    9   --   6.81217063E+01  9.31048762E+00 -2.09857345E+00  7.24986364E+00
  6    6    6      F    9   --   6.98886015E+01  9.29245868E+00 -2.08800043E+00  7.26004530E+00
  7    7    7      F    9   --   6.26350162E+01  9.19830384E+00 -2.36883794E+00  7.20515488E+00
  8    8    8      F    9   --   7.53402962E+01  9.31362034E+00 -1.94615071E+00  7.26630548E+00
  9    9    9      F    9   --   6.90296127E+01  9.27372924E+00 -2.08075485E+00  7.25813387E+00
  10   10   10     F    9   --   6.58499712E+01  9.20200198E+00 -2.24912720E+00  7.24431427E+00
  11   11   11     F    9   --   6.56994782E+01  9.25655294E+00 -2.29604261E+00  7.24860494E+00
  12   12   12     F    9   --   7.57014251E+01  9.20554995E+00 -1.93626195E+00  7.26590335E+00
  13   13   13     F    9   --   6.95642443E+01  9.22961491E+00 -2.08257018E+00  7.25719537E+00
  14   14   14     F    9   --   6.84572839E+01  9.21642128E+00 -2.07983596E+00  7.25575160E+00
  15   15   15     F    9   --   6.97335480E+01  9.22778341E+00 -2.09265123E+00  7.25328014E+00
  16   16   16     F    9   --   6.55780393E+01  9.24331053E+00 -2.29207440E+00  7.24991021E+00
  17   17   17     F    9   --   7.26205495E+01  9.21027062E+00 -2.04519071E+00  7.25162574E+00
  18   18   18     F    9   --   6.78101299E+01  9.24175210E+00 -2.09548115E+00  7.24665088E+00
  19   19   19     K    19  --   2.06327906E+02  1.83731599E+01  2.69257399E+00  8.71483141E+00
  20   20   20     K    19  --   2.03951084E+02  1.83339712E+01  2.71105509E+00  8.71994324E+00
  21   21   21     Rb   37  --   2.36875800E+02  3.55267120E+01  2.80232694E+00  8.69686947E+00
  22   22   22     Rb   37  --   2.38734469E+02  3.72111961E+01  2.78271294E+00  8.69185713E+00
  23   23   23     Ag   47  --   1.65806996E+02  4.52541670E+01 -3.70379370E-01  1.88244521E+01
  24   24   24     Ag   47  --   1.58307410E+02  4.52275784E+01 -8.66760410E-01  1.88689929E+01
  25   25   25     Sn   50  --   2.11713829E+02  5.26445437E+01  4.78830135E+00  1.35218251E+01
  26   26   26     Sn   50  --   2.12628368E+02  4.77696579E+01  4.68478581E+00  1.35002906E+01
  27   27   27     Sn   50  --   2.03795670E+02  4.77556659E+01  4.91281297E+00  1.34871606E+01
  28   28   28     Sn   50  --   2.12539784E+02  4.86569491E+01  4.79272776E+00  1.35209842E+01
  29   29   29     Sn   50  --   2.03807066E+02  4.80386454E+01  4.91007376E+00  1.34850980E+01
  30   30   30     Sn   50  --   2.12612628E+02  4.89662605E+01  4.67173646E+00  1.34980056E+01
------------------------------------------------------------------------------------------------
  Sum                            3.70338158E+03  6.60172615E+02 -1.48388857E-10  2.83999997E+02
```

critic2 took 18.4 s, reading the grids included, with 16 threads (AMD EPYC).

| Element | Valence | Mean N | Hirshfeld charge (e) | Bader charge (e) |
| --- | --- | --- | --- | --- |
| Rb | 9 | 8.694 | +0.306 | +0.914 |
| K | 9 | 8.717 | +0.283 | +0.903 |
| Ag | 19 | 18.847 | +0.153 | +0.064 |
| Sn | 14 | 13.502 | +0.498 | +1.733 |
| F | 7 | 7.248 | -0.248 | -0.786 |

The nominal charges are oxidation states that were assumed with the composition, and not calculated, so they need not be this structure's. Against them the mean Bader charges are Rb +0.91 for +1 (91%), K +0.90 for +1 (90%), Ag +0.06 for +1 (6%), Sn +1.73 for +2 (87%) and F -0.79 for -1 (79%).

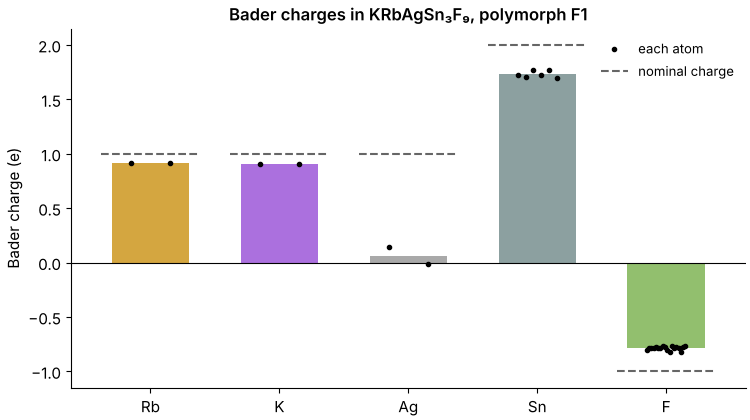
Ordering F1-1 (P1). The Bader charge of each atom (dots) and each element's mean (bars), with the assumed nominal charges (dashed).

Neighbours are pairs with no third atom in the sphere that they span, and within 1.2 times either atom's nearest distance, with each distance scaled by the two covalent radii. A contact with under a fifth of the density of the densest one between the same elements is left out, as is one whose line dips twice. Along each pair's straight line the density of all electrons was interpolated, and its least value found. That lies close to the bond critical point of an unbent bond. It is low where closed shells touch, and higher where electrons are shared. Its place divides the distance into two radii.

| Pair | Distance (Å) | In the cell | Least density (e/Å³) | First radius (Å) | Second radius (Å) |
| --- | --- | --- | --- | --- | --- |
| Sn1–F8 | 1.980 | 1 | 0.730 | 1.03 | 0.95 |
| Sn4–F12 | 1.980 | 1 | 0.729 | 1.03 | 0.95 |
| Sn5–F18 | 1.990 | 1 | 0.707 | 1.03 | 0.96 |
| Sn3–F5 | 1.991 | 1 | 0.706 | 1.04 | 0.96 |
| Sn1–F3 | 1.995 | 1 | 0.701 | 1.04 | 0.96 |
| Sn4–F17 | 1.995 | 1 | 0.701 | 1.04 | 0.96 |
| Sn3–F4 | 2.002 | 1 | 0.687 | 1.04 | 0.96 |
| Sn5–F15 | 2.003 | 1 | 0.685 | 1.04 | 0.96 |
| Sn2–F9 | 2.006 | 1 | 0.682 | 1.04 | 0.96 |
| Sn6–F14 | 2.007 | 1 | 0.680 | 1.04 | 0.96 |
| Sn6–F13 | 2.010 | 1 | 0.675 | 1.05 | 0.96 |
| Sn2–F6 | 2.011 | 1 | 0.673 | 1.05 | 0.97 |
| Sn6–F2 | 2.152 | 1 | 0.468 | 1.10 | 1.05 |
| Sn2–F7 | 2.155 | 1 | 0.465 | 1.10 | 1.06 |
| Sn3–F2 | 2.167 | 1 | 0.452 | 1.11 | 1.06 |
| Sn5–F7 | 2.169 | 1 | 0.449 | 1.13 | 1.04 |
| Sn3–F11 | 2.184 | 1 | 0.438 | 1.11 | 1.07 |
| Sn4–F10 | 2.187 | 1 | 0.430 | 1.14 | 1.05 |
| Sn5–F16 | 2.187 | 1 | 0.435 | 1.12 | 1.07 |
| Sn1–F1 | 2.196 | 1 | 0.421 | 1.14 | 1.05 |
| Sn1–F10 | 2.204 | 1 | 0.413 | 1.15 | 1.06 |
| Sn4–F1 | 2.207 | 1 | 0.411 | 1.15 | 1.06 |
| Sn6–F11 | 2.293 | 1 | 0.337 | 1.19 | 1.10 |
| Sn2–F16 | 2.294 | 1 | 0.336 | 1.19 | 1.10 |
| Ag1–Sn3 | 2.643 | 1 | 0.403 | 1.30 | 1.35 |
| Ag1–Sn5 | 2.644 | 1 | 0.403 | 1.30 | 1.35 |
| Ag2–Sn6 | 2.743 | 1 | 0.331 | 1.34 | 1.40 |
| Ag2–Sn2 | 2.744 | 1 | 0.331 | 1.34 | 1.40 |
| Ag2–Sn4 | 2.763 | 1 | 0.326 | 1.35 | 1.41 |
| Ag2–Sn1 | 2.763 | 1 | 0.325 | 1.35 | 1.41 |
| Ag1–Sn4 | 3.258 | 1 | 0.128 | 1.56 | 1.69 |
| Ag1–Sn1 | 3.307 | 1 | 0.120 | 1.59 | 1.72 |
| Ag1–Ag2 | 2.953 | 1 | 0.177 | 1.48 | 1.48 |
| K2–F5 | 2.566 | 1 | 0.138 | 1.33 | 1.23 |
| K1–F9 | 2.569 | 1 | 0.137 | 1.34 | 1.23 |
| K1–F18 | 2.570 | 1 | 0.136 | 1.34 | 1.23 |
| K2–F14 | 2.578 | 1 | 0.134 | 1.34 | 1.24 |
| K2–F4 | 2.579 | 1 | 0.133 | 1.34 | 1.24 |
| K1–F6 | 2.588 | 1 | 0.130 | 1.35 | 1.24 |
| K2–F13 | 2.590 | 1 | 0.130 | 1.35 | 1.24 |
| K1–F15 | 2.591 | 1 | 0.129 | 1.35 | 1.24 |
| K2–F18 | 2.710 | 1 | 0.099 | 1.41 | 1.30 |
| K1–F14 | 2.732 | 1 | 0.094 | 1.42 | 1.31 |
| K2–F15 | 2.742 | 1 | 0.092 | 1.43 | 1.32 |
| K1–F13 | 2.748 | 1 | 0.091 | 1.43 | 1.32 |
| K2–F3 | 2.781 | 1 | 0.082 | 1.45 | 1.33 |
| K1–F17 | 2.863 | 1 | 0.067 | 1.49 | 1.37 |
| Rb2–F5 | 2.772 | 1 | 0.114 | 1.50 | 1.28 |
| Rb1–F9 | 2.779 | 1 | 0.112 | 1.50 | 1.28 |
| Rb2–F14 | 2.781 | 1 | 0.111 | 1.50 | 1.28 |
| Rb1–F18 | 2.788 | 1 | 0.110 | 1.51 | 1.28 |
| Rb2–F4 | 2.804 | 1 | 0.106 | 1.51 | 1.29 |
| Rb2–F13 | 2.818 | 1 | 0.103 | 1.52 | 1.30 |
| Rb1–F15 | 2.819 | 1 | 0.103 | 1.52 | 1.30 |
| Rb1–F6 | 2.824 | 1 | 0.102 | 1.52 | 1.30 |
| Rb1–F8 | 2.845 | 1 | 0.096 | 1.54 | 1.31 |
| Rb1–F5 | 2.858 | 1 | 0.095 | 1.54 | 1.31 |
| Rb2–F6 | 2.878 | 1 | 0.091 | 1.55 | 1.32 |
| Rb1–F4 | 2.882 | 1 | 0.090 | 1.56 | 1.33 |
| Rb2–F12 | 2.885 | 1 | 0.087 | 1.56 | 1.33 |
| Rb2–F9 | 2.908 | 1 | 0.085 | 1.57 | 1.34 |
| Rb1–F7 | 2.959 | 1 | 0.075 | 1.60 | 1.36 |
| Rb1–F16 | 2.978 | 1 | 0.073 | 1.61 | 1.37 |
| Rb2–F2 | 3.006 | 1 | 0.067 | 1.62 | 1.38 |
| Rb2–F11 | 3.022 | 1 | 0.066 | 1.63 | 1.39 |

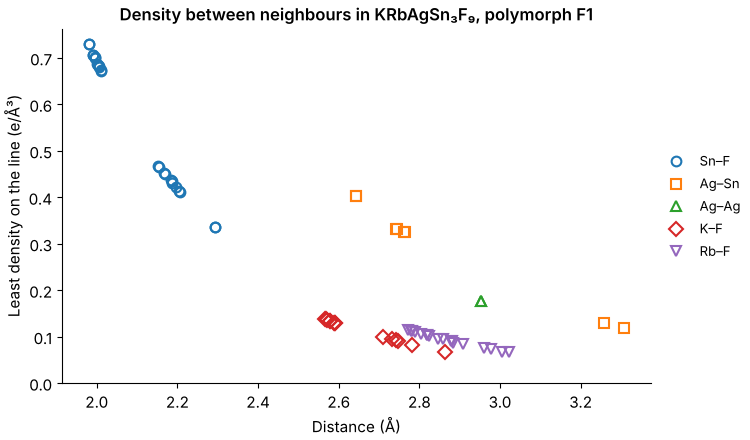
Ordering F1-1 (P1). The least electron density on the straight line between each pair of neighbours, against their distance.

This is the density in e/Å³ along the densest contact of each pair of elements, against the share of the way from the first atom to the second.

| Share | Sn–F, 1.98 Å | Ag–Sn, 2.64 Å | Ag–Ag, 2.95 Å | K–F, 2.57 Å | Rb–F, 2.77 Å |
| --- | --- | --- | --- | --- | --- |
| 0.15 | 34.9 | 17.2 | 14.3 | 5.31 | 10.9 |
| 0.20 | 22.7 | 9.63 | 6.73 | 3.71 | 3.51 |
| 0.25 | 13 | 4.32 | 2.7 | 2.43 | 2.07 |
| 0.30 | 6.38 | 1.89 | 1.13 | 1.37 | 1.25 |
| 0.35 | 3.04 | 0.923 | 0.532 | 0.726 | 0.699 |
| 0.40 | 1.55 | 0.552 | 0.295 | 0.378 | 0.377 |
| 0.45 | 0.936 | 0.424 | 0.202 | 0.208 | 0.207 |
| 0.50 | 0.74 | 0.405 | 0.177 | 0.144 | 0.13 |
| 0.55 | 0.771 | 0.452 | 0.204 | 0.149 | 0.115 |
| 0.60 | 0.991 | 0.573 | 0.296 | 0.222 | 0.157 |
| 0.65 | 1.45 | 0.854 | 0.529 | 0.397 | 0.278 |
| 0.70 | 2.26 | 1.61 | 1.12 | 0.78 | 0.555 |
| 0.75 | 3.65 | 3.84 | 2.67 | 1.6 | 1.2 |
| 0.80 | 5.91 | 10.2 | 6.67 | 3.29 | 2.61 |
| 0.85 | 9.11 | 22.7 | 14.3 | 6.56 | 5.6 |

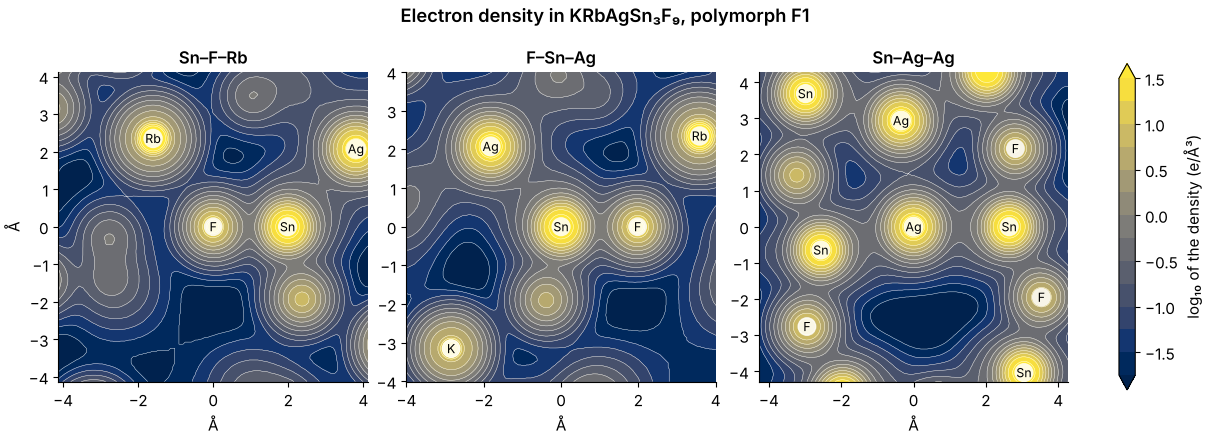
Ordering F1-1 (P1). The density of all electrons in planes through Sn–F–Rb, F–Sn–Ag and Sn–Ag–Ag, with contours a quarter of a decade apart. Atoms within 0.35 Å of a plane are labelled.

The electron localisation function, ELF, is near 1 where electrons pair, 0.5 in a uniform gas, and near 0 between closed shells. It was found from the smooth valence orbitals on a grid of 48×48×70 points, so it is only qualitative near a nucleus, and means nothing inside the cores. These are its values along the same lines.

| Share | Sn–F | Ag–Sn | Ag–Ag | K–F | Rb–F |
| --- | --- | --- | --- | --- | --- |
| 0.25 | 0.03 | 0.56 | 0.53 | 0.87 | 0.89 |
| 0.30 | 0.07 | 0.42 | 0.39 | 0.86 | 0.89 |
| 0.35 | 0.15 | 0.27 | 0.26 | 0.78 | 0.84 |
| 0.40 | 0.20 | 0.19 | 0.18 | 0.52 | 0.67 |
| 0.45 | 0.22 | 0.25 | 0.13 | 0.15 | 0.29 |
| 0.50 | 0.24 | 0.39 | 0.11 | 0.04 | 0.06 |
| 0.55 | 0.34 | 0.49 | 0.14 | 0.05 | 0.03 |
| 0.60 | 0.54 | 0.50 | 0.19 | 0.22 | 0.12 |
| 0.65 | 0.72 | 0.47 | 0.26 | 0.56 | 0.43 |
| 0.70 | 0.79 | 0.38 | 0.38 | 0.77 | 0.70 |
| 0.75 | 0.79 | 0.22 | 0.52 | 0.84 | 0.82 |

| Pair | Mean ELF where the density is least |
| --- | --- |
| Sn–F | 0.20 |
| Ag–Sn | 0.29 |
| Ag–Ag | 0.11 |
| K–F | 0.02 |
| Rb–F | 0.03 |

Its maxima above 0.6 that lie over 0.45 Å from every nucleus mark bonding pairs, lone pairs, or the closed outer shell of an anion or a cation. One this close to a heavy atom can lie inside its core. In a void with almost no density the function is unreliable. Those over 0.5 Å beyond the nearest atom's covalent radius aren't listed. This is the highest beside each site.

| Nearest site | ELF | Fractional position | Distance (Å) | Next nearest | Its distance (Å) |
| --- | --- | --- | --- | --- | --- |
| Rb2 | 0.90 | 0.583 0.562 0.371 | 0.78 | F13 | 2.34 |
| Rb1 | 0.90 | 0.229 0.479 0.243 | 0.78 | F9 | 2.34 |
| K1 | 0.88 | 0.708 0.958 0.243 | 0.67 | F6 | 2.16 |
| K2 | 0.88 | 0.083 0.042 0.371 | 0.67 | F14 | 2.22 |
| F12 | 0.85 | 0.750 0.375 0.643 | 0.55 | Sn4 | 2.22 |
| F18 | 0.85 | 0.938 0.000 0.186 | 0.55 | K1 | 2.04 |
| F2 | 0.85 | 0.854 0.625 0.471 | 0.53 | Sn6 | 2.34 |
| F7 | 0.85 | 0.938 0.375 0.157 | 0.57 | Sn2 | 2.40 |
| F8 | 0.85 | 0.104 0.583 0.971 | 0.56 | Sn1 | 2.31 |
| F10 | 0.85 | 0.938 0.083 0.729 | 0.55 | Sn4 | 2.28 |
| F14 | 0.85 | 0.854 0.000 0.414 | 0.56 | K2 | 2.14 |
| F5 | 0.85 | 0.333 0.542 0.414 | 0.53 | Sn3 | 2.24 |
| F17 | 0.85 | 0.688 0.292 0.971 | 0.55 | Sn4 | 2.24 |
| F15 | 0.85 | 0.354 0.104 0.186 | 0.54 | K1 | 2.14 |
| F4 | 0.85 | 0.104 0.229 0.443 | 0.55 | K2 | 2.10 |
| F11 | 0.85 | 0.458 0.208 0.471 | 0.55 | F14 | 2.37 |
| F9 | 0.85 | 0.583 0.354 0.186 | 0.56 | K1 | 2.03 |
| F1 | 0.85 | 0.354 0.417 0.871 | 0.56 | Sn4 | 2.35 |
| F13 | 0.85 | 0.458 0.917 0.429 | 0.55 | K2 | 2.20 |
| F3 | 0.85 | 0.042 0.812 0.629 | 0.56 | Sn1 | 2.30 |
| F6 | 0.85 | 0.708 0.792 0.157 | 0.54 | K1 | 2.13 |
| F16 | 0.85 | 0.333 0.792 0.129 | 0.56 | Sn5 | 2.35 |
| Sn2 | 0.73 | 0.729 0.583 0.914 | 1.54 | Ag2 | 2.17 |
| Sn6 | 0.73 | 0.771 0.750 0.686 | 1.44 | Ag2 | 2.18 |
| Sn1 | 0.65 | 0.292 0.917 0.714 | 1.41 | Ag2 | 2.06 |
| Sn4 | 0.64 | 0.542 0.062 0.900 | 1.50 | Ag2 | 2.02 |
| Sn5 | 0.63 | 0.167 0.292 0.957 | 1.40 | Ag1 | 1.87 |
| Sn3 | 0.63 | 0.250 0.417 0.657 | 1.42 | Ag1 | 1.95 |
| Ag2 | 0.62 | 0.542 0.938 0.814 | 0.52 | Sn4 | 2.26 |
| Ag1 | 0.62 | 0.229 0.271 0.814 | 0.54 | F1 | 2.20 |

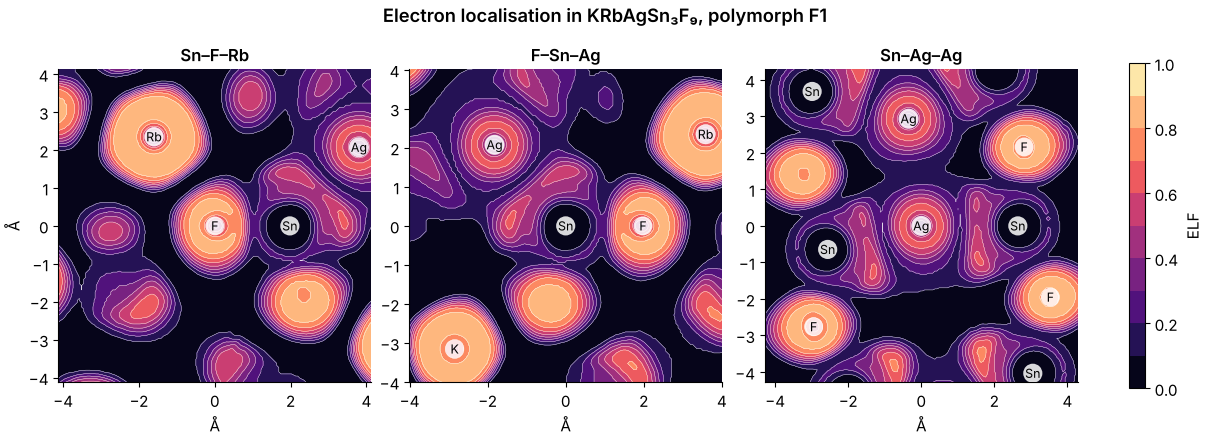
Ordering F1-1 (P1). The electron localisation function of the valence electrons in planes through Sn–F–Rb, F–Sn–Ag and Sn–Ag–Ag. Atoms within 0.35 Å of a plane are labelled, and values inside their cores mean nothing. Any specks or ragged edges where the density is low are numerical noise.

VASP averages an electron's electrostatic energy in the smooth density over a small sphere round each nucleus. Between atoms of one element, a lower energy tends to bind the core electrons more tightly. It isn't a core level, which also feels exchange and correlation, and the true shape of the atom's own shells inside its sphere. So calculated core levels can split by more or less. These are VASP's values in eV, with the atoms in order of atomic number.

```
 average (electrostatic) potential at core
       1-120.3398       2-120.4341       3-120.2043       4-120.1583       5-120.1904
       6-120.0565       7-120.4314       8-120.0207       9-120.0477      10-120.3426
      11-119.8984      12-120.0038      13-120.0606      14-120.0669      15-120.1444
      16-119.8926      17-120.1909      18-120.2110      19 -82.7248      20 -82.6911
      21 -57.4824      22 -57.5093      23 -97.1606      24 -97.6766      25 -84.0521
      26 -83.8548      27 -83.9102      28 -84.0592      29 -83.9175      30 -83.8674
```

| Site | Energy at the core (eV) | Below the element's mean (eV) | Madelung potential of the Bader charges (V) | Of the nominal charges (V) |
| --- | --- | --- | --- | --- |
| K1 | -82.725 | +0.02 | -11.98 | -16.22 |
| K2 | -82.691 | -0.02 | -11.92 | -16.19 |
| Rb1 | -57.482 | -0.01 | -11.26 | -15.17 |
| Rb2 | -57.509 | +0.01 | -11.31 | -15.21 |
| Ag1 | -97.161 | -0.26 | +4.35 | +3.08 |
| Ag2 | -97.677 | +0.26 | +7.65 | +6.23 |
| Sn1 | -84.052 | +0.11 | -13.06 | -12.52 |
| Sn2 | -83.855 | -0.09 | -15.39 | -17.62 |
| Sn3 | -83.910 | -0.03 | -16.26 | -18.38 |
| Sn4 | -84.059 | +0.12 | -13.12 | -12.54 |
| Sn5 | -83.918 | -0.03 | -16.26 | -18.43 |
| Sn6 | -83.867 | -0.08 | -15.37 | -17.66 |
| F1 | -120.340 | +0.19 | +11.00 | +15.77 |
| F2 | -120.434 | +0.28 | +6.53 | +6.58 |
| F3 | -120.204 | +0.05 | +8.95 | +11.80 |
| F4 | -120.158 | +0.01 | +5.81 | +5.17 |
| F5 | -120.190 | +0.04 | +5.47 | +4.70 |
| F6 | -120.056 | -0.09 | +5.73 | +5.36 |
| F7 | -120.431 | +0.28 | +6.56 | +6.62 |
| F8 | -120.021 | -0.13 | +8.88 | +12.16 |
| F9 | -120.048 | -0.10 | +5.47 | +5.03 |
| F10 | -120.343 | +0.19 | +11.03 | +15.73 |
| F11 | -119.898 | -0.25 | +8.39 | +9.94 |
| F12 | -120.004 | -0.15 | +8.83 | +12.04 |
| F13 | -120.061 | -0.09 | +5.67 | +5.32 |
| F14 | -120.067 | -0.08 | +5.36 | +4.82 |
| F15 | -120.144 | -0.01 | +5.76 | +5.15 |
| F16 | -119.893 | -0.26 | +8.42 | +9.99 |
| F17 | -120.191 | +0.04 | +8.91 | +11.74 |
| F18 | -120.211 | +0.06 | +5.33 | +4.47 |

The Madelung potentials are Ewald sums over point charges at the other nuclei. A higher one binds electrons more tightly, but it leaves out the atom's own charge and the shapes of its neighbours, so it need not follow small shifts. Their energy, E = ½ Σ qV, is -5.02 eV per atom with the Bader charges and -6.67 with the nominal ones.

### Ordering F1-3 (P1)

The cell has 30 atoms, and these vectors in Å, which fix the axes x, y and z and all fractional coordinates: a₁ = (7.4313, -0.0276, -0.0001); a₂ = (2.6881, 6.9373, 0.0101); a₃ = (1.3725, 3.4417, 10.6114). The density is that of r²SCAN+rVV10 in VASP at 600 eV, on a 3×3×2 mesh of k-points, and is tabulated on a grid of 108×108×162 points.

```
       N       E                     dE             d eps       ncg     rms          rms(c)
DAV:   1    -0.357791470925E+03   -0.35779E+03   -0.14948E+01  6456   0.411E+01    0.706E+01
DAV:   2    -0.357396726198E+03    0.39474E+00   -0.25498E+00  6664   0.268E+01    0.473E+01
DAV:   3    -0.357476379801E+03   -0.79654E-01   -0.11920E+00  6800   0.115E+01    0.959E+00
DAV:   4    -0.357423913413E+03    0.52466E-01   -0.44455E-01  6720   0.109E+01    0.883E+00
DAV:   5    -0.357430313165E+03   -0.63998E-02   -0.91224E-02  6800   0.245E+00    0.229E+00
DAV:   6    -0.357431085894E+03   -0.77273E-03   -0.21350E-02  6800   0.199E+00    0.380E+00
DAV:   7    -0.357431153215E+03   -0.67321E-04   -0.83558E-03  6800   0.708E-01    0.803E-01
DAV:   8    -0.357431050516E+03    0.10270E-03   -0.31733E-03  6800   0.646E-01    0.338E-01
DAV:   9    -0.357431204337E+03   -0.15382E-03   -0.19269E-03  6800   0.339E-01    0.719E-01
DAV:  10    -0.357431209785E+03   -0.54482E-05   -0.10461E-03  6792   0.248E-01    0.292E-02
DAV:  11    -0.357431276080E+03   -0.66295E-04   -0.57060E-04  5712   0.152E-01    0.345E-02
DAV:  12    -0.357431323647E+03   -0.47566E-04   -0.35249E-04  4712   0.127E-01    0.899E-03
DAV:  13    -0.357431350268E+03   -0.26622E-04   -0.23126E-04  4592   0.992E-02    0.221E-02
DAV:  14    -0.357431367795E+03   -0.17527E-04   -0.16239E-04  4232   0.839E-02    0.246E-02
DAV:  15    -0.357431377352E+03   -0.95570E-05   -0.10235E-04  3920   0.724E-02    0.168E-02
DAV:  16    -0.357431384908E+03   -0.75560E-05   -0.64001E-05  3424   0.615E-02
   1 F= -.35743138E+03 E0= -.35743138E+03  d E =-.622434E-61
```

This is critic2's table, with the atoms in order of atomic number. Volumes are in bohr³, each of 0.14818 Å³. The last column has the valence electrons in each basin, and the columns cp, ncp and mult, which label the sites, aren't used. Nor are Pop and Lap, the sums of the whole density and its Laplacian, which the cusps spoil.

```
* Integrated atomic properties
# Integrable properties 1 to 4
# Id   cp   ncp   Name  Z   mult     Volume            Pop             Lap          electrons
  1    1    1      F    9   --   1.05832962E+02  9.77706263E+00 -9.54372827E-01  7.80720819E+00
  2    2    2      F    9   --   9.84074137E+01  9.89588635E+00 -2.36699841E-01  7.78622621E+00
  3    3    3      F    9   --   1.19381878E+02  9.80219667E+00  8.05402911E-02  7.77579322E+00
  4    4    4      F    9   --   1.10436919E+02  9.75981652E+00 -3.28874858E-01  7.77853850E+00
  5    5    5      F    9   --   1.06728996E+02  9.75059965E+00  1.72687880E-01  7.77237734E+00
  6    6    6      F    9   --   1.06269667E+02  9.74287876E+00 -5.24779245E-01  7.77726701E+00
  7    7    7      F    9   --   9.85937511E+01  9.74844843E+00 -1.18343348E+00  7.78677427E+00
  8    8    8      F    9   --   1.21415816E+02  9.84163220E+00  1.06100569E+00  7.77718654E+00
  9    9    9      F    9   --   1.12545573E+02  9.86984635E+00  1.22680106E-01  7.78543464E+00
  10   10   10     F    9   --   1.04243499E+02  9.79456800E+00  3.91650140E-01  7.80469034E+00
  11   11   11     F    9   --   1.08986130E+02  9.78666759E+00  1.75402561E-01  7.82018058E+00
  12   12   12     F    9   --   1.20774584E+02  9.74566927E+00 -1.21883579E+00  7.77646590E+00
  13   13   13     F    9   --   1.10869048E+02  9.81048513E+00  1.43093895E-01  7.78221843E+00
  14   14   14     F    9   --   1.08064505E+02  9.89706204E+00 -5.79462046E-01  7.78078726E+00
  15   15   15     F    9   --   1.07684041E+02  9.72492793E+00  1.01234408E+00  7.77188340E+00
  16   16   16     F    9   --   1.09038097E+02  9.81754710E+00 -1.12376429E+00  7.81965191E+00
  17   17   17     F    9   --   1.18531380E+02  9.81517877E+00  4.85832084E-01  7.77367996E+00
  18   18   18     F    9   --   1.09862809E+02  9.75285496E+00 -3.01547043E+00  7.77957881E+00
  19   19   19     K    19  --   1.28426136E+02  1.77533107E+01  4.12610231E-01  8.09734370E+00
  20   20   20     K    19  --   1.28885598E+02  1.75678431E+01  1.56862935E+00  8.09755644E+00
  21   21   21     Rb   37  --   1.66264160E+02  3.46469524E+01  7.40379115E-01  8.08583749E+00
  22   22   22     Rb   37  --   1.66586819E+02  3.48857217E+01  1.89738047E+00  8.08595840E+00
  23   23   23     Ag   47  --   1.66052892E+02  4.52433911E+01  1.36234665E+00  1.88385161E+01
  24   24   24     Ag   47  --   1.65323680E+02  4.56255423E+01 -4.25902191E+00  1.90283165E+01
  25   25   25     Sn   50  --   1.32269578E+02  4.64820337E+01  8.01937420E-01  1.22561828E+01
  26   26   26     Sn   50  --   1.40242402E+02  4.66263154E+01 -6.63528828E-01  1.23027347E+01
  27   27   27     Sn   50  --   1.27978688E+02  4.63543893E+01 -7.08649548E-01  1.22330605E+01
  28   28   28     Sn   50  --   1.29181558E+02  4.66173999E+01  3.15002412E+00  1.22870093E+01
  29   29   29     Sn   50  --   1.27021351E+02  5.44923962E+01 -2.16268731E-01  1.22302537E+01
  30   30   30     Sn   50  --   1.39379368E+02  4.70279614E+01  1.43461773E+00  1.23012919E+01
------------------------------------------------------------------------------------------------
  Sum                            3.69527930E+03  6.59656586E+02 -9.95070693E-12  2.84000004E+02
```

critic2 took 5.2 s, reading the grids included, with 16 threads (AMD EPYC).

The basins hold 284.000 of the cell's 284 valence electrons, and fill 547.58 of its 547.58 Å³. An atom's charge is the valence count that the calculation gives it, less the electrons N in its basin. Its radius is that of a sphere of the basin's volume.

| Site | Atoms | Fractional position | Valence | N | Charge (e) | Volume (Å³) | Radius (Å) |
| --- | --- | --- | --- | --- | --- | --- | --- |
| K1 | 1 | 0.850 0.236 0.205 | 9 | 8.097 | +0.903 | 19.03 | 1.66 |
| K2 | 1 | 0.847 0.637 0.403 | 9 | 8.098 | +0.902 | 19.10 | 1.66 |
| Rb1 | 1 | 0.344 0.134 0.404 | 9 | 8.086 | +0.914 | 24.64 | 1.81 |
| Rb2 | 1 | 0.346 0.731 0.206 | 9 | 8.086 | +0.914 | 24.69 | 1.81 |
| Ag1 | 1 | 0.844 0.985 0.804 | 19 | 18.838 | +0.162 | 24.61 | 1.80 |
| Ag2 | 1 | 0.475 0.324 0.804 | 19 | 19.028 | -0.028 | 24.50 | 1.80 |
| Sn1 | 1 | 0.791 0.432 0.804 | 14 | 12.256 | +1.744 | 19.60 | 1.67 |
| Sn2 | 1 | 0.333 0.327 0.040 | 14 | 12.303 | +1.697 | 20.78 | 1.71 |
| Sn3 | 1 | 0.848 0.051 0.557 | 14 | 12.233 | +1.767 | 18.96 | 1.65 |
| Sn4 | 1 | 0.372 0.004 0.804 | 14 | 12.287 | +1.713 | 19.14 | 1.66 |
| Sn5 | 1 | 0.853 0.805 0.051 | 14 | 12.230 | +1.770 | 18.82 | 1.65 |
| Sn6 | 1 | 0.330 0.566 0.569 | 14 | 12.301 | +1.699 | 20.65 | 1.70 |
| F1 | 1 | 0.617 0.723 0.825 | 7 | 7.807 | -0.807 | 15.68 | 1.55 |
| F2 | 1 | 0.109 0.853 0.494 | 7 | 7.786 | -0.786 | 14.58 | 1.52 |
| F3 | 1 | 0.896 0.600 0.656 | 7 | 7.776 | -0.776 | 17.69 | 1.62 |
| F4 | 1 | 0.942 0.256 0.426 | 7 | 7.779 | -0.779 | 16.37 | 1.57 |
| F5 | 1 | 0.741 0.996 0.424 | 7 | 7.772 | -0.772 | 15.82 | 1.56 |
| F6 | 1 | 0.217 0.142 0.172 | 7 | 7.777 | -0.777 | 15.75 | 1.55 |
| F7 | 1 | 0.111 0.541 0.114 | 7 | 7.787 | -0.787 | 14.61 | 1.52 |
| F8 | 1 | 0.926 0.419 0.951 | 7 | 7.777 | -0.777 | 17.99 | 1.63 |
| F9 | 1 | 0.483 0.351 0.168 | 7 | 7.785 | -0.785 | 16.68 | 1.58 |
| F10 | 1 | 0.063 0.199 0.784 | 7 | 7.805 | -0.805 | 15.45 | 1.54 |
| F11 | 1 | 0.575 0.301 0.521 | 7 | 7.820 | -0.820 | 16.15 | 1.57 |
| F12 | 1 | 0.305 0.933 0.664 | 7 | 7.777 | -0.777 | 17.90 | 1.62 |
| F13 | 1 | 0.481 0.715 0.440 | 7 | 7.782 | -0.782 | 16.43 | 1.58 |
| F14 | 1 | 0.214 0.511 0.439 | 7 | 7.781 | -0.781 | 16.01 | 1.56 |
| F15 | 1 | 0.743 0.616 0.182 | 7 | 7.772 | -0.772 | 15.96 | 1.56 |
| F16 | 1 | 0.578 0.016 0.088 | 7 | 7.820 | -0.820 | 16.16 | 1.57 |
| F17 | 1 | 0.268 0.826 0.946 | 7 | 7.774 | -0.774 | 17.56 | 1.61 |
| F18 | 1 | 0.943 0.876 0.184 | 7 | 7.780 | -0.780 | 16.28 | 1.57 |

For an error bar the charges were found again in r²SCAN with lighter settings: 500 eV, a 2×2×1 mesh, a grid of 90×90×144 points and no rVV10.

```
* Integrated atomic properties
# Integrable properties 1 to 4
# Id   cp   ncp   Name  Z   mult     Volume            Pop             Lap          electrons
  1    1    1      F    9   --   1.05326552E+02  9.76757184E+00 -2.75708105E+00  7.80649757E+00
  2    2    2      F    9   --   9.80438261E+01  9.86847258E+00 -2.29729556E+00  7.78548902E+00
  3    3    3      F    9   --   1.19916248E+02  9.71149579E+00 -1.52824124E+00  7.77712486E+00
  4    4    4      F    9   --   1.10128259E+02  9.78395224E+00 -2.39849218E+00  7.77751745E+00
  5    5    5      F    9   --   1.06654277E+02  9.71312346E+00 -3.79490824E+00  7.77232517E+00
  6    6    6      F    9   --   1.06093915E+02  9.69640779E+00 -7.26205380E+00  7.77647397E+00
  7    7    7      F    9   --   9.82490285E+01  9.76350439E+00 -2.75757753E-01  7.78617515E+00
  8    8    8      F    9   --   1.21743137E+02  9.77025386E+00 -1.22337314E+00  7.77856866E+00
  9    9    9      F    9   --   1.12379844E+02  9.70094472E+00  1.35699953E+00  7.78513336E+00
  10   10   10     F    9   --   1.03598961E+02  9.85017031E+00  4.59702129E-01  7.80298436E+00
  11   11   11     F    9   --   1.08644997E+02  9.99986714E+00  2.06572048E+00  7.81994518E+00
  12   12   12     F    9   --   1.21205488E+02  9.71344486E+00  7.39340284E-04  7.77873683E+00
  13   13   13     F    9   --   1.10627578E+02  9.69222657E+00 -1.26456701E+00  7.78150997E+00
  14   14   14     F    9   --   1.08065089E+02  9.88584775E+00 -3.24741621E+00  7.78074850E+00
  15   15   15     F    9   --   1.07453822E+02  9.74008535E+00 -9.06725603E-01  7.77094112E+00
  16   16   16     F    9   --   1.08517047E+02  9.76926681E+00 -7.73978631E-01  7.81863206E+00
  17   17   17     F    9   --   1.18923312E+02  9.74128402E+00 -1.67619485E-01  7.77517521E+00
  18   18   18     F    9   --   1.09855685E+02  9.79519870E+00 -8.43728040E-01  7.77964165E+00
  19   19   19     K    19  --   1.28824865E+02  1.71906094E+01 -2.94186038E-01  8.09935574E+00
  20   20   20     K    19  --   1.29228068E+02  1.75227558E+01  2.95180415E+00  8.09928749E+00
  21   21   21     Rb   37  --   1.66673369E+02  5.41624322E+01  1.67670296E+01  8.08748556E+00
  22   22   22     Rb   37  --   1.66649103E+02  3.46692241E+01  3.53184969E+00  8.08730943E+00
  23   23   23     Ag   47  --   1.66339403E+02  4.53503362E+01  5.44042538E+00  1.88371163E+01
  24   24   24     Ag   47  --   1.65811905E+02  4.68121461E+01  7.41568512E+00  1.90273128E+01
  25   25   25     Sn   50  --   1.32042486E+02  5.19725410E+01 -6.72622137E+00  1.22554277E+01
  26   26   26     Sn   50  --   1.40411376E+02  4.69072918E+01 -2.56571364E-01  1.23028606E+01
  27   27   27     Sn   50  --   1.28523541E+02  4.63579479E+01 -1.03342967E+00  1.22338188E+01
  28   28   28     Sn   50  --   1.28828592E+02  4.60584784E+01 -2.17512620E+00  1.22859029E+01
  29   29   29     Sn   50  --   1.27310718E+02  4.60699454E+01  7.44835368E-01  1.22304564E+01
  30   30   30     Sn   50  --   1.39208805E+02  4.84444749E+01 -1.50801825E+00  1.23000499E+01
------------------------------------------------------------------------------------------------
  Sum                            3.69527930E+03  6.77481301E+02  5.40678613E-13  2.84000004E+02
```

critic2 took 3.7 s, reading the grids included, with 16 threads (AMD EPYC).

Then they were found with those settings in the hybrid HSE06.

```
       N       E                     dE             d eps       ncg     rms          rms(c)
DAV:   1    -0.169137544809E+03   -0.16914E+03   -0.54878E+00  2252   0.124E+01    0.402E+00
DAV:   2    -0.169210324697E+03   -0.72780E-01   -0.45690E-01  2496   0.651E+00    0.512E+00
DAV:   3    -0.169219521767E+03   -0.91971E-02   -0.61594E-02  2180   0.192E+00    0.427E+00
DAV:   4    -0.169222602715E+03   -0.30809E-02   -0.18234E-02  1856   0.131E+00    0.388E+00
DAV:   5    -0.169223952624E+03   -0.13499E-02   -0.65031E-03   992   0.633E-01    0.314E+00
DAV:   6    -0.169224686278E+03   -0.73365E-03   -0.39351E-03   924   0.642E-01    0.268E+00
DAV:   7    -0.169225119517E+03   -0.43324E-03   -0.26527E-03   820   0.490E-01    0.212E+00
DAV:   8    -0.169225380246E+03   -0.26073E-03   -0.17284E-03   756   0.571E-01    0.173E+00
DAV:   9    -0.169225594010E+03   -0.21376E-03   -0.17281E-03   804   0.465E-01    0.136E+00
DAV:  10    -0.169225737539E+03   -0.14353E-03   -0.10744E-03   748   0.531E-01    0.108E+00
DAV:  11    -0.169225837762E+03   -0.10022E-03   -0.79658E-04   724   0.413E-01    0.832E-01
DAV:  12    -0.169225911522E+03   -0.73760E-04   -0.59566E-04   688   0.469E-01    0.626E-01
DAV:  13    -0.169225970063E+03   -0.58542E-04   -0.48081E-04   684   0.381E-01    0.470E-01
DAV:  14    -0.169226021375E+03   -0.51312E-04   -0.42554E-04   660   0.409E-01
   1 F= -.16922602E+03 E0= -.16922602E+03  d E =-.729107E-39
```

```
* Integrated atomic properties
# Integrable properties 1 to 4
# Id   cp   ncp   Name  Z   mult     Volume            Pop             Lap          electrons
  1    1    1      F    9   --   1.05689843E+02  9.77828598E+00 -3.67458067E+00  7.81746152E+00
  2    2    2      F    9   --   9.82322132E+01  9.87755841E+00 -2.44415278E+00  7.79432068E+00
  3    3    3      F    9   --   1.20401725E+02  9.72072195E+00 -1.50330009E+00  7.78664810E+00
  4    4    4      F    9   --   1.10226300E+02  9.79016881E+00 -2.33092339E+00  7.78335546E+00
  5    5    5      F    9   --   1.06705511E+02  9.71902308E+00 -3.64879251E+00  7.77780730E+00
  6    6    6      F    9   --   1.06177788E+02  9.70290100E+00 -6.91492710E+00  7.78260837E+00
  7    7    7      F    9   --   9.84360400E+01  9.77265551E+00 -3.01122800E-01  7.79502993E+00
  8    8    8      F    9   --   1.22235052E+02  9.77930350E+00 -1.36251801E+00  7.78795144E+00
  9    9    9      F    9   --   1.12517761E+02  9.70747426E+00  1.26538858E+00  7.79132287E+00
  10   10   10     F    9   --   1.03972552E+02  9.86184882E+00 -2.11626361E-02  7.81490025E+00
  11   11   11     F    9   --   1.08919031E+02  1.00113374E+01  2.09862590E+00  7.83116972E+00
  12   12   12     F    9   --   1.21697689E+02  9.72222117E+00  6.40234759E-01  7.78780119E+00
  13   13   13     F    9   --   1.10727502E+02  9.69881809E+00 -1.20869235E+00  7.78774763E+00
  14   14   14     F    9   --   1.08154962E+02  9.89215677E+00 -3.33302427E+00  7.78679234E+00
  15   15   15     F    9   --   1.07544962E+02  9.74621051E+00 -8.94590121E-01  7.77667617E+00
  16   16   16     F    9   --   1.08792875E+02  9.78084014E+00 -9.10895322E-01  7.82987980E+00
  17   17   17     F    9   --   1.19406968E+02  9.75027332E+00 -8.37850695E-02  7.78443362E+00
  18   18   18     F    9   --   1.09920134E+02  9.80115915E+00 -7.90523503E-01  7.78522813E+00
  19   19   19     K    19  --   1.28830862E+02  1.71858291E+01 -2.33017173E-01  8.09444224E+00
  20   20   20     K    19  --   1.29241822E+02  1.75179962E+01  2.95114105E+00  8.09436636E+00
  21   21   21     Rb   37  --   1.66643384E+02  5.41575676E+01  1.63081078E+01  8.08177521E+00
  22   22   22     Rb   37  --   1.66620678E+02  3.46640668E+01  3.48493571E+00  8.08163356E+00
  23   23   23     Ag   47  --   1.65895402E+02  4.53452522E+01  6.86940054E+00  1.88323899E+01
  24   24   24     Ag   47  --   1.66117217E+02  4.68189188E+01  7.28388996E+00  1.90343748E+01
  25   25   25     Sn   50  --   1.31241077E+02  5.19497021E+01 -6.67967802E+00  1.22330647E+01
  26   26   26     Sn   50  --   1.39774531E+02  4.68850110E+01 -1.15893070E-01  1.22810995E+01
  27   27   27     Sn   50  --   1.27852286E+02  4.63374061E+01 -9.65144345E-01  1.22136205E+01
  28   28   28     Sn   50  --   1.28068685E+02  4.60353449E+01 -2.05543549E+00  1.22634222E+01
  29   29   29     Sn   50  --   1.26647229E+02  4.60494001E+01  6.99596897E-01  1.22102939E+01
  30   30   30     Sn   50  --   1.38587215E+02  4.84224187E+01 -2.12916252E+00  1.22783864E+01
------------------------------------------------------------------------------------------------
  Sum                            3.69527930E+03  6.77481872E+02 -3.66373598E-13  2.84000004E+02
```

The error bar is the root of the sum of the squares of the two changes in each element's mean. It covers the settings and the choice between these two functionals, and not the choice of how to divide space.

| Element | First run (e) | Lighter settings (e) | HSE06 (e) | ± |
| --- | --- | --- | --- | --- |
| Rb | +0.914 | +0.913 | +0.918 | 0.006 |
| K | +0.903 | +0.901 | +0.906 | 0.005 |
| Ag | +0.067 | +0.068 | +0.067 | 0.002 |
| Sn | +1.732 | +1.732 | +1.753 | 0.021 |
| F | -0.786 | -0.786 | -0.795 | 0.008 |

Hirshfeld's rule divides space otherwise. It shares the density at each point among the atoms in proportion to their free, neutral densities, and usually gives smaller charges. Here it was applied to the smooth valence density of the first run.

```
* Integrated atomic properties
# Integrable properties 1 to 4
# Id   cp   ncp   Name  Z   mult     Volume            Pop             Lap          electrons
  1    1    1      F    9   --   6.57462406E+01  9.21251252E+00 -2.27275744E+00  7.23988547E+00
  2    2    2      F    9   --   6.26226321E+01  9.31608603E+00 -2.38032158E+00  7.20361496E+00
  3    3    3      F    9   --   7.29184014E+01  9.28315632E+00 -2.02799264E+00  7.25413931E+00
  4    4    4      F    9   --   6.91442804E+01  9.23619543E+00 -2.09533134E+00  7.25243597E+00
  5    5    5      F    9   --   6.81535927E+01  9.22789003E+00 -2.09012219E+00  7.24706816E+00
  6    6    6      F    9   --   6.82789632E+01  9.22603079E+00 -2.08101811E+00  7.25786228E+00
  7    7    7      F    9   --   6.26599297E+01  9.16847719E+00 -2.36583244E+00  7.20400504E+00
  8    8    8      F    9   --   7.35094440E+01  9.32238619E+00 -2.01914297E+00  7.25532925E+00
  9    9    9      F    9   --   6.99168239E+01  9.34828863E+00 -2.09058995E+00  7.26141220E+00
  10   10   10     F    9   --   6.49906815E+01  9.23488573E+00 -2.26020608E+00  7.24256314E+00
  11   11   11     F    9   --   6.60895532E+01  9.21970413E+00 -2.28062392E+00  7.25117488E+00
  12   12   12     F    9   --   7.42603863E+01  9.23572991E+00 -1.96985422E+00  7.26377701E+00
  13   13   13     F    9   --   6.96231569E+01  9.29067557E+00 -2.08547033E+00  7.25991831E+00
  14   14   14     F    9   --   6.86434113E+01  9.37814513E+00 -2.09006378E+00  7.25934058E+00
  15   15   15     F    9   --   6.84560854E+01  9.20410143E+00 -2.08629054E+00  7.24848416E+00
  16   16   16     F    9   --   6.61053982E+01  9.25039412E+00 -2.28588237E+00  7.25044711E+00
  17   17   17     F    9   --   7.36010642E+01  9.30712617E+00 -1.98275809E+00  7.26287836E+00
  18   18   18     F    9   --   6.89035693E+01  9.22664836E+00 -2.09306520E+00  7.25086154E+00
  19   19   19     K    19  --   2.04321238E+02  1.83802713E+01  2.70665653E+00  8.71891764E+00
  20   20   20     K    19  --   2.04451444E+02  1.81941888E+01  2.70747969E+00  8.71852355E+00
  21   21   21     Rb   37  --   2.36857649E+02  3.52584514E+01  2.79793031E+00  8.69488579E+00
  22   22   22     Rb   37  --   2.37035726E+02  3.54967310E+01  2.79988437E+00  8.69453285E+00
  23   23   23     Ag   47  --   1.66098739E+02  4.52293690E+01 -3.23391820E-01  1.88190616E+01
  24   24   24     Ag   47  --   1.57138476E+02  4.54753172E+01 -8.86927393E-01  1.88708888E+01
  25   25   25     Sn   50  --   2.13680753E+02  4.77294438E+01  4.83470723E+00  1.35150812E+01
  26   26   26     Sn   50  --   2.12655427E+02  4.78127601E+01  4.67603093E+00  1.35013780E+01
  27   27   27     Sn   50  --   2.03495850E+02  4.75940610E+01  4.89565615E+00  1.34863912E+01
  28   28   28     Sn   50  --   2.09938076E+02  4.78487502E+01  4.78292651E+00  1.35293602E+01
  29   29   29     Sn   50  --   2.03442982E+02  5.57337164E+01  4.88446212E+00  1.34852048E+01
  30   30   30     Sn   50  --   2.12539322E+02  4.82150916E+01  4.68190858E+00  1.35005806E+01
------------------------------------------------------------------------------------------------
  Sum                            3.69527930E+03  6.59656586E+02 -7.17532700E-11  2.84000004E+02
```

critic2 took 11.5 s, reading the grids included, with 16 threads (AMD EPYC).

| Element | Valence | Mean N | Hirshfeld charge (e) | Bader charge (e) |
| --- | --- | --- | --- | --- |
| Rb | 9 | 8.695 | +0.305 | +0.914 |
| K | 9 | 8.719 | +0.281 | +0.903 |
| Ag | 19 | 18.845 | +0.155 | +0.067 |
| Sn | 14 | 13.503 | +0.497 | +1.732 |
| F | 7 | 7.248 | -0.248 | -0.786 |

The nominal charges are oxidation states that were assumed with the composition, and not calculated, so they need not be this structure's. Against them the mean Bader charges are Rb +0.91 for +1 (91%), K +0.90 for +1 (90%), Ag +0.07 for +1 (7%), Sn +1.73 for +2 (87%) and F -0.79 for -1 (79%).

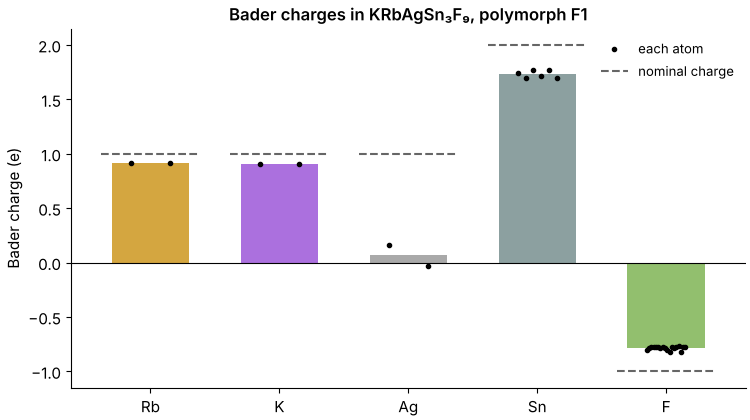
Ordering F1-3 (P1). The Bader charge of each atom (dots) and each element's mean (bars), with the assumed nominal charges (dashed).

Neighbours are pairs with no third atom in the sphere that they span, and within 1.2 times either atom's nearest distance, with each distance scaled by the two covalent radii. A contact with under a fifth of the density of the densest one between the same elements is left out, as is one whose line dips twice. Along each pair's straight line the density of all electrons was interpolated, and its least value found. That lies close to the bond critical point of an unbent bond. It is low where closed shells touch, and higher where electrons are shared. Its place divides the distance into two radii.

| Pair | Distance (Å) | In the cell | Least density (e/Å³) | First radius (Å) | Second radius (Å) |
| --- | --- | --- | --- | --- | --- |
| Sn4–F17 | 1.982 | 1 | 0.725 | 1.03 | 0.95 |
| Sn4–F12 | 1.983 | 1 | 0.723 | 1.03 | 0.95 |
| Sn3–F5 | 1.991 | 1 | 0.706 | 1.04 | 0.96 |
| Sn1–F8 | 1.992 | 1 | 0.708 | 1.04 | 0.96 |
| Sn1–F3 | 1.992 | 1 | 0.707 | 1.04 | 0.96 |
| Sn5–F15 | 1.994 | 1 | 0.702 | 1.04 | 0.96 |
| Sn5–F18 | 2.000 | 1 | 0.691 | 1.04 | 0.96 |
| Sn3–F4 | 2.002 | 1 | 0.686 | 1.04 | 0.96 |
| Sn2–F6 | 2.005 | 1 | 0.683 | 1.04 | 0.96 |
| Sn6–F14 | 2.008 | 1 | 0.678 | 1.04 | 0.96 |
| Sn6–F13 | 2.009 | 1 | 0.676 | 1.04 | 0.96 |
| Sn2–F9 | 2.012 | 1 | 0.671 | 1.05 | 0.97 |
| Sn6–F2 | 2.144 | 1 | 0.477 | 1.11 | 1.03 |
| Sn2–F7 | 2.148 | 1 | 0.472 | 1.10 | 1.05 |
| Sn1–F1 | 2.157 | 1 | 0.460 | 1.12 | 1.04 |
| Sn3–F11 | 2.175 | 1 | 0.448 | 1.13 | 1.04 |
| Sn5–F7 | 2.178 | 1 | 0.440 | 1.13 | 1.05 |
| Sn3–F2 | 2.180 | 1 | 0.438 | 1.11 | 1.07 |
| Sn5–F16 | 2.181 | 1 | 0.441 | 1.13 | 1.05 |
| Sn1–F10 | 2.188 | 1 | 0.429 | 1.14 | 1.05 |
| Sn4–F1 | 2.193 | 1 | 0.421 | 1.14 | 1.05 |
| Sn4–F10 | 2.225 | 1 | 0.392 | 1.16 | 1.07 |
| Sn2–F16 | 2.312 | 1 | 0.322 | 1.20 | 1.11 |
| Sn6–F11 | 2.325 | 1 | 0.312 | 1.21 | 1.12 |
| Ag1–Sn5 | 2.647 | 1 | 0.400 | 1.30 | 1.35 |
| Ag1–Sn3 | 2.649 | 1 | 0.399 | 1.30 | 1.35 |
| Ag2–Sn1 | 2.737 | 1 | 0.339 | 1.34 | 1.40 |
| Ag2–Sn2 | 2.740 | 1 | 0.332 | 1.34 | 1.40 |
| Ag2–Sn6 | 2.741 | 1 | 0.331 | 1.34 | 1.40 |
| Ag2–Sn4 | 2.753 | 1 | 0.331 | 1.35 | 1.40 |
| Ag1–Sn1 | 3.208 | 1 | 0.136 | 1.57 | 1.64 |
| Ag1–F10 | 2.606 | 1 | 0.171 | 1.38 | 1.22 |
| Ag1–Ag2 | 2.988 | 1 | 0.167 | 1.49 | 1.49 |
| K1–F6 | 2.575 | 1 | 0.136 | 1.34 | 1.24 |
| K2–F14 | 2.576 | 1 | 0.135 | 1.34 | 1.24 |
| K1–F15 | 2.579 | 1 | 0.134 | 1.34 | 1.24 |
| K2–F13 | 2.582 | 1 | 0.132 | 1.34 | 1.24 |
| K2–F5 | 2.583 | 1 | 0.132 | 1.34 | 1.24 |
| K1–F9 | 2.589 | 1 | 0.130 | 1.35 | 1.24 |
| K1–F18 | 2.596 | 1 | 0.128 | 1.35 | 1.25 |
| K2–F4 | 2.596 | 1 | 0.128 | 1.35 | 1.25 |
| K2–F18 | 2.711 | 1 | 0.099 | 1.41 | 1.30 |
| K1–F4 | 2.722 | 1 | 0.096 | 1.42 | 1.31 |
| K1–F5 | 2.748 | 1 | 0.090 | 1.43 | 1.32 |
| K2–F15 | 2.767 | 1 | 0.087 | 1.44 | 1.33 |
| K1–F8 | 2.813 | 1 | 0.075 | 1.46 | 1.35 |
| K2–F3 | 2.813 | 1 | 0.075 | 1.46 | 1.35 |
| Rb2–F6 | 2.764 | 1 | 0.116 | 1.49 | 1.27 |
| Rb1–F5 | 2.765 | 1 | 0.115 | 1.49 | 1.27 |
| Rb1–F14 | 2.766 | 1 | 0.115 | 1.49 | 1.27 |
| Rb2–F15 | 2.766 | 1 | 0.115 | 1.49 | 1.27 |
| Rb2–F9 | 2.802 | 1 | 0.107 | 1.51 | 1.29 |
| Rb1–F4 | 2.803 | 1 | 0.107 | 1.51 | 1.29 |
| Rb2–F18 | 2.803 | 1 | 0.106 | 1.51 | 1.29 |
| Rb1–F13 | 2.810 | 1 | 0.105 | 1.52 | 1.29 |
| Rb2–F17 | 2.846 | 1 | 0.095 | 1.54 | 1.31 |
| Rb1–F12 | 2.850 | 1 | 0.095 | 1.54 | 1.31 |
| Rb1–F6 | 2.851 | 1 | 0.097 | 1.54 | 1.31 |
| Rb2–F14 | 2.868 | 1 | 0.093 | 1.55 | 1.32 |
| Rb2–F13 | 2.880 | 1 | 0.091 | 1.56 | 1.32 |
| Rb1–F9 | 2.894 | 1 | 0.088 | 1.56 | 1.33 |
| Rb1–F2 | 3.036 | 1 | 0.063 | 1.64 | 1.40 |
| Rb2–F7 | 3.046 | 1 | 0.062 | 1.64 | 1.40 |
| Rb1–F11 | 3.060 | 1 | 0.061 | 1.65 | 1.41 |
| Rb2–F16 | 3.071 | 1 | 0.059 | 1.66 | 1.41 |

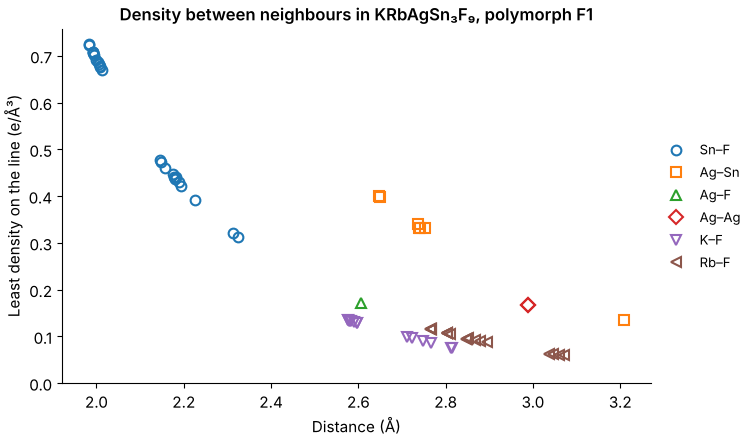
Ordering F1-3 (P1). The least electron density on the straight line between each pair of neighbours, against their distance.

This is the density in e/Å³ along the densest contact of each pair of elements, against the share of the way from the first atom to the second.

| Share | Sn–F, 1.98 Å | Ag–Sn, 2.65 Å | Ag–F, 2.61 Å | Ag–Ag, 2.99 Å | K–F, 2.58 Å | Rb–F, 2.76 Å |
| --- | --- | --- | --- | --- | --- | --- |
| 0.15 | 35 | 17.2 | 17.4 | 14 | 5.27 | 11.1 |
| 0.20 | 22.7 | 9.58 | 10.1 | 6.46 | 3.69 | 3.54 |
| 0.25 | 13 | 4.28 | 4.67 | 2.57 | 2.4 | 2.09 |
| 0.30 | 6.35 | 1.88 | 2.06 | 1.07 | 1.35 | 1.26 |
| 0.35 | 3.02 | 0.916 | 0.95 | 0.502 | 0.713 | 0.708 |
| 0.40 | 1.54 | 0.546 | 0.471 | 0.279 | 0.37 | 0.383 |
| 0.45 | 0.931 | 0.42 | 0.265 | 0.191 | 0.204 | 0.211 |
| 0.50 | 0.735 | 0.402 | 0.184 | 0.167 | 0.141 | 0.133 |
| 0.55 | 0.766 | 0.449 | 0.175 | 0.192 | 0.146 | 0.117 |
| 0.60 | 0.985 | 0.569 | 0.235 | 0.28 | 0.219 | 0.159 |
| 0.65 | 1.44 | 0.849 | 0.392 | 0.498 | 0.392 | 0.282 |
| 0.70 | 2.25 | 1.6 | 0.746 | 1.05 | 0.769 | 0.562 |
| 0.75 | 3.65 | 3.81 | 1.52 | 2.53 | 1.58 | 1.21 |
| 0.80 | 5.91 | 10.1 | 3.13 | 6.4 | 3.25 | 2.63 |
| 0.85 | 9.13 | 22.6 | 6.32 | 14 | 6.51 | 5.62 |

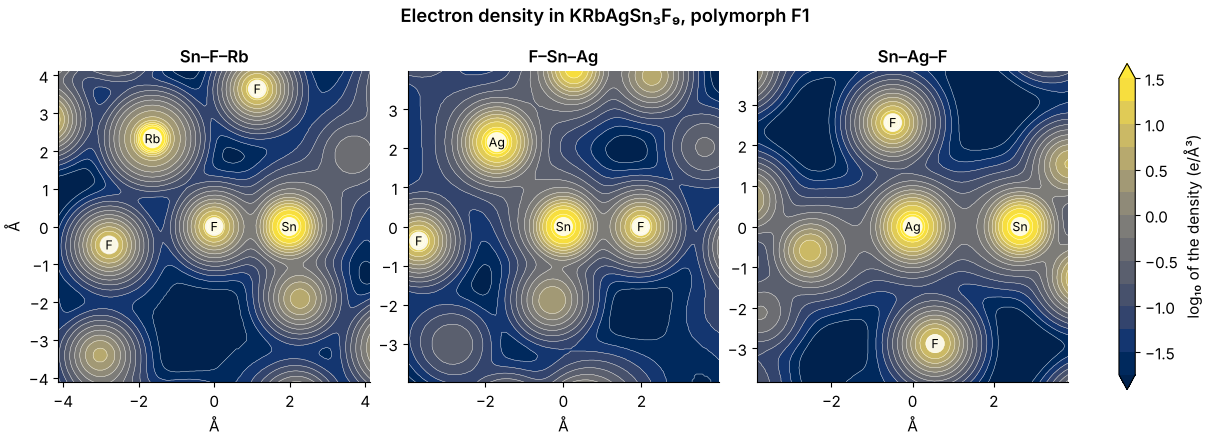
Ordering F1-3 (P1). The density of all electrons in planes through Sn–F–Rb, F–Sn–Ag and Sn–Ag–F, with contours a quarter of a decade apart. Atoms within 0.35 Å of a plane are labelled.

The electron localisation function, ELF, is near 1 where electrons pair, 0.5 in a uniform gas, and near 0 between closed shells. It was found from the smooth valence orbitals on a grid of 48×48×70 points, so it is only qualitative near a nucleus, and means nothing inside the cores. These are its values along the same lines.

| Share | Sn–F | Ag–Sn | Ag–F | Ag–Ag | K–F | Rb–F |
| --- | --- | --- | --- | --- | --- | --- |
| 0.25 | 0.03 | 0.56 | 0.59 | 0.52 | 0.87 | 0.89 |
| 0.30 | 0.08 | 0.42 | 0.50 | 0.38 | 0.86 | 0.89 |
| 0.35 | 0.15 | 0.26 | 0.36 | 0.26 | 0.78 | 0.84 |
| 0.40 | 0.20 | 0.19 | 0.22 | 0.18 | 0.51 | 0.68 |
| 0.45 | 0.22 | 0.25 | 0.12 | 0.13 | 0.16 | 0.29 |
| 0.50 | 0.23 | 0.39 | 0.06 | 0.11 | 0.03 | 0.06 |
| 0.55 | 0.33 | 0.49 | 0.06 | 0.14 | 0.04 | 0.03 |
| 0.60 | 0.54 | 0.50 | 0.18 | 0.19 | 0.22 | 0.11 |
| 0.65 | 0.72 | 0.47 | 0.46 | 0.25 | 0.56 | 0.43 |
| 0.70 | 0.80 | 0.38 | 0.72 | 0.37 | 0.77 | 0.70 |
| 0.75 | 0.79 | 0.22 | 0.82 | 0.51 | 0.84 | 0.82 |

| Pair | Mean ELF where the density is least |
| --- | --- |
| Sn–F | 0.20 |
| Ag–Sn | 0.31 |
| Ag–F | 0.05 |
| Ag–Ag | 0.11 |
| K–F | 0.02 |
| Rb–F | 0.03 |

Its maxima above 0.6 that lie over 0.45 Å from every nucleus mark bonding pairs, lone pairs, or the closed outer shell of an anion or a cation. One this close to a heavy atom can lie inside its core. In a void with almost no density the function is unreliable. Those over 0.5 Å beyond the nearest atom's covalent radius aren't listed. This is the highest beside each site.

| Nearest site | ELF | Fractional position | Distance (Å) | Next nearest | Its distance (Å) |
| --- | --- | --- | --- | --- | --- |
| Rb2 | 0.90 | 0.417 0.625 0.243 | 0.78 | F9 | 2.33 |
| Rb1 | 0.90 | 0.417 0.062 0.371 | 0.76 | F13 | 2.32 |
| K2 | 0.88 | 0.917 0.583 0.371 | 0.68 | F14 | 2.24 |
| K1 | 0.88 | 0.771 0.271 0.243 | 0.71 | F9 | 2.20 |
| F2 | 0.85 | 0.104 0.875 0.443 | 0.55 | Sn3 | 2.40 |
| F7 | 0.85 | 0.083 0.500 0.157 | 0.54 | Sn5 | 2.33 |
| F15 | 0.85 | 0.792 0.542 0.186 | 0.53 | K1 | 2.10 |
| F5 | 0.85 | 0.771 0.917 0.429 | 0.54 | K2 | 2.06 |
| F8 | 0.85 | 0.875 0.479 0.971 | 0.57 | Sn1 | 2.22 |
| F6 | 0.85 | 0.146 0.188 0.186 | 0.55 | K1 | 2.09 |
| F4 | 0.85 | 0.896 0.333 0.429 | 0.56 | K2 | 2.08 |
| F3 | 0.85 | 0.958 0.542 0.643 | 0.55 | Sn1 | 2.17 |
| F11 | 0.85 | 0.562 0.312 0.471 | 0.55 | Sn3 | 2.35 |
| F12 | 0.85 | 0.229 0.979 0.643 | 0.58 | Sn4 | 2.30 |
| F17 | 0.85 | 0.292 0.750 0.943 | 0.54 | Sn4 | 2.23 |
| F18 | 0.85 | 0.021 0.833 0.186 | 0.55 | Sn5 | 2.19 |
| F1 | 0.85 | 0.646 0.708 0.871 | 0.55 | Sn1 | 2.28 |
| F14 | 0.85 | 0.250 0.438 0.429 | 0.56 | Rb1 | 2.22 |
| F13 | 0.85 | 0.458 0.792 0.443 | 0.54 | Sn6 | 2.23 |
| F9 | 0.85 | 0.438 0.417 0.186 | 0.57 | Sn2 | 2.27 |
| F16 | 0.85 | 0.542 0.979 0.129 | 0.55 | F6 | 2.35 |
| F10 | 0.85 | 0.062 0.229 0.729 | 0.59 | Sn1 | 2.31 |
| Sn2 | 0.74 | 0.250 0.479 0.914 | 1.52 | Ag2 | 2.17 |
| Sn6 | 0.73 | 0.229 0.542 0.700 | 1.55 | Ag2 | 2.11 |
| Sn5 | 0.65 | 0.854 0.750 0.943 | 1.40 | Ag1 | 1.90 |
| Sn4 | 0.63 | 0.479 0.125 0.729 | 1.42 | Ag2 | 1.93 |
| Sn3 | 0.63 | 0.812 0.917 0.671 | 1.40 | Ag1 | 1.79 |
| Sn1 | 0.63 | 0.708 0.292 0.886 | 1.41 | Ag2 | 1.96 |
| Ag1 | 0.63 | 0.896 0.021 0.800 | 0.53 | F10 | 2.08 |
| Ag2 | 0.62 | 0.479 0.250 0.814 | 0.52 | Sn4 | 2.28 |

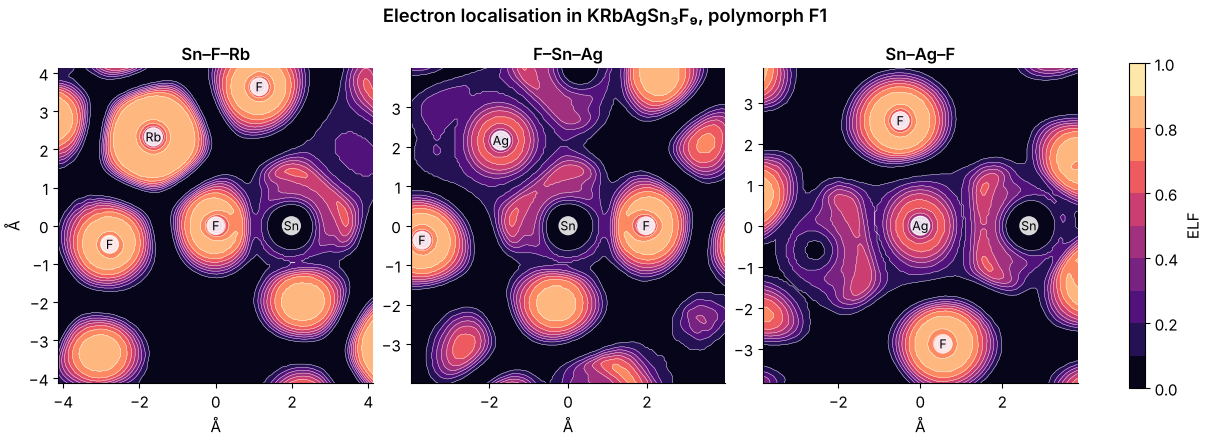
Ordering F1-3 (P1). The electron localisation function of the valence electrons in planes through Sn–F–Rb, F–Sn–Ag and Sn–Ag–F. Atoms within 0.35 Å of a plane are labelled, and values inside their cores mean nothing. Any specks or ragged edges where the density is low are numerical noise.

VASP averages an electron's electrostatic energy in the smooth density over a small sphere round each nucleus. Between atoms of one element, a lower energy tends to bind the core electrons more tightly. It isn't a core level, which also feels exchange and correlation, and the true shape of the atom's own shells inside its sphere. So calculated core levels can split by more or less. These are VASP's values in eV, with the atoms in order of atomic number.

```
 average (electrostatic) potential at core
       1-120.4144       2-120.3928       3-120.1923       4-120.1250       5-120.1743
       6-120.0543       7-120.3853       8-120.1787       9-120.0122      10-120.3909
      11-119.8274      12-120.0283      13-120.0269      14-120.0392      15-120.1585
      16-119.8318      17-120.0312      18-120.1430      19 -82.7030      20 -82.7053
      21 -57.4563      22 -57.4544      23 -97.1151      24 -97.6788      25 -84.1384
      26 -83.8393      27 -83.8891      28 -83.9495      29 -83.8867      30 -83.8434
```

| Site | Energy at the core (eV) | Below the element's mean (eV) | Madelung potential of the Bader charges (V) | Of the nominal charges (V) |
| --- | --- | --- | --- | --- |
| K1 | -82.703 | 0.00 | -11.86 | -16.07 |
| K2 | -82.705 | 0.00 | -11.86 | -16.07 |
| Rb1 | -57.456 | 0.00 | -11.37 | -15.27 |
| Rb2 | -57.454 | 0.00 | -11.38 | -15.30 |
| Ag1 | -97.115 | -0.28 | +4.03 | +2.73 |
| Ag2 | -97.679 | +0.28 | +7.78 | +6.25 |
| Sn1 | -84.138 | +0.21 | -13.23 | -12.54 |
| Sn2 | -83.839 | -0.09 | -15.31 | -17.55 |
| Sn3 | -83.889 | -0.04 | -16.21 | -18.43 |
| Sn4 | -83.950 | +0.03 | -13.06 | -12.63 |
| Sn5 | -83.887 | -0.04 | -16.26 | -18.48 |
| Sn6 | -83.843 | -0.08 | -15.34 | -17.56 |
| F1 | -120.414 | +0.28 | +11.23 | +15.77 |
| F2 | -120.393 | +0.26 | +6.42 | +6.47 |
| F3 | -120.192 | +0.06 | +9.01 | +11.90 |
| F4 | -120.125 | -0.01 | +5.60 | +4.92 |
| F5 | -120.174 | +0.04 | +5.43 | +4.66 |
| F6 | -120.054 | -0.08 | +5.48 | +5.04 |
| F7 | -120.385 | +0.25 | +6.44 | +6.47 |
| F8 | -120.179 | +0.05 | +9.03 | +11.93 |
| F9 | -120.012 | -0.12 | +5.80 | +5.52 |
| F10 | -120.391 | +0.26 | +10.99 | +15.92 |
| F11 | -119.827 | -0.31 | +8.37 | +9.98 |
| F12 | -120.028 | -0.11 | +8.80 | +11.94 |
| F13 | -120.027 | -0.11 | +5.73 | +5.45 |
| F14 | -120.039 | -0.09 | +5.55 | +5.14 |
| F15 | -120.159 | +0.02 | +5.46 | +4.73 |
| F16 | -119.832 | -0.30 | +8.35 | +9.95 |
| F17 | -120.031 | -0.10 | +8.75 | +11.90 |
| F18 | -120.143 | +0.01 | +5.58 | +4.84 |

The Madelung potentials are Ewald sums over point charges at the other nuclei. A higher one binds electrons more tightly, but it leaves out the atom's own charge and the shapes of its neighbours, so it need not follow small shifts. Their energy, E = ½ Σ qV, is -5.01 eV per atom with the Bader charges and -6.68 with the nominal ones.

### Means over the orderings

The weights are scaled to add to one: 0.771 and 0.229. The spread is the weighted standard deviation.

| Element | Bader charge (e) | Spread between orderings (e) | Volume (Å³) |
| --- | --- | --- | --- |
| Rb | +0.914 | 0.000 | 24.70 |
| K | +0.903 | 0.000 | 19.07 |
| Ag | +0.064 | 0.001 | 24.59 |
| Sn | +1.732 | 0.000 | 19.66 |
| F | -0.786 | 0.000 | 16.32 |

| Pair | Distance (Å) | Least density (e/Å³) | Orderings that have it |
| --- | --- | --- | --- |
| Sn–F | 2.099 | 0.559 | F1-1 (P1) and F1-3 (P1) |
| Ag–Sn | 2.841 | 0.302 | F1-1 (P1) and F1-3 (P1) |
| Ag–Ag | 2.961 | 0.175 | F1-1 (P1) and F1-3 (P1) |
| K–F | 2.658 | 0.113 | F1-1 (P1) and F1-3 (P1) |
| Rb–F | 2.868 | 0.094 | F1-1 (P1) and F1-3 (P1) |
| Ag–F | 2.606 | 0.171 | F1-3 (P1) |

## Elastic constants of KRbAgSn3F9, polymorph F1

The elastic tensor says how hard the crystal is to deform in each way, and so whether it is mechanically stable, how stiff a polycrystal or a film of it would be, and how fast sound travels in it. It is found here by straining the cell a little, relaxing the atoms and reading the stress.

### Ordering 1 of polymorph F1, which stands for 66% of the weight at 300 K

The calculations are in VASP, with the projector augmented-wave method, plane waves up to 600 eV and r²SCAN+rVV10. The cell has 30 atoms, and its k-mesh is 3×3×2, centred on Γ. There is no spin polarisation or spin–orbit coupling. Every distorted cell keeps that mesh and the same Fourier grids, of which the finer is 108×108×160, so that the errors of the grids cancel between cells. VASP calculates one fixed geometry at a time, which is called a point, and a quasi-Newton optimiser outside it moves the atoms between points, with a first guess at the curvatures that it corrects as it goes. The first point of a run starts from rough orbitals in PBE.

These settings move the minimum a little, so the cell was relaxed again, from where an earlier relaxation had ended, and then the atoms alone. The points' volumes were 548.78, 537.87, 546.73, 544.37, 545.79, 542.98, 544.53, 545.17, 545.96, 546.19, 546.19, 546.19, 546.19, 546.19, 546.19, 546.19, 546.19, 546.19, 546.19, 546.19, 546.19, 546.19, 546.19, 546.19, 546.19, 546.19, 546.19, 546.19 and 546.19 Å³. The second is a deliberate change, which tests the stress against the energy. A soft crystal's stress depends strongly on where its atoms sit, so the limit on forces is 3 meV/Å, or 6 after eight points. A relaxation that never meets its limits ends by calculating its best geometry again. VASP's input for the last of these points was:

```
ENCUT = 600
PREC = Normal
LASPH = True
GGA_COMPAT = False
LMAXMIX = 6
LREAL = False
ISIF = 2
ALGO = Normal
EDIFF = 1.5e-06
NELM = 100
NELMIN = 14
NBANDS = 169
ISMEAR = 0
SIGMA = 0.03
NGXF = 108
NGYF = 108
NGZF = 160
NGX = 48
NGY = 48
NGZ = 72
AMIX = 0.4
AMIX_MAG = 0.6
BMIX_MAG = 0.3
AMIN = 0.1
METAGGA = R2SCAN
LUSE_VDW = True
IVDW_NL = 2
BPARAM = 11.95
CPARAM = 0.0093
```

At the first point the electrons settled in these cycles, whose columns are the step, the energy in eV, its change, the change of the band energy, the number of evaluations, and the residuals of the orbitals and of the density:

```
DAV:   1    -0.359165492438E+03   -0.35917E+03   -0.31986E+01  6192   0.768E+01    0.810E+01
DAV:   2    -0.357402969084E+03    0.17625E+01   -0.74953E+00  6408   0.550E+01    0.518E+01
DAV:   3    -0.357600289507E+03   -0.19732E+00   -0.32383E+00  6688   0.204E+01    0.347E+00
DAV:   4    -0.357433709973E+03    0.16658E+00   -0.13073E+00  6424   0.196E+01    0.387E+00
DAV:   5    -0.357442494996E+03   -0.87850E-02   -0.15237E-01  6448   0.482E+00    0.706E-01
DAV:   6    -0.357445456374E+03   -0.29614E-02   -0.33240E-02  6800   0.154E+00    0.216E+00
DAV:   7    -0.357445972864E+03   -0.51649E-03   -0.11706E-02  6800   0.103E+00    0.516E-01
DAV:   8    -0.357446452746E+03   -0.47988E-03   -0.50418E-03  6800   0.486E-01    0.308E-01
DAV:   9    -0.357446753100E+03   -0.30035E-03   -0.26531E-03  6800   0.453E-01    0.109E-01
DAV:  10    -0.357446900922E+03   -0.14782E-03   -0.14691E-03  6800   0.252E-01    0.138E-01
DAV:  11    -0.357446995269E+03   -0.94347E-04   -0.88308E-04  6800   0.208E-01    0.187E-01
DAV:  12    -0.357447048951E+03   -0.53681E-04   -0.55342E-04  6800   0.139E-01    0.420E-02
DAV:  13    -0.357447123219E+03   -0.74268E-04   -0.36127E-04  6728   0.129E-01    0.173E-01
DAV:  14    -0.357447144217E+03   -0.20998E-04   -0.23088E-04  5576   0.828E-02    0.397E-02
DAV:  15    -0.357447162769E+03   -0.18553E-04   -0.14442E-04  5024   0.784E-02    0.309E-02
DAV:  16    -0.357447177081E+03   -0.14312E-04   -0.90744E-05  4640   0.506E-02    0.987E-03
DAV:  17    -0.357447182950E+03   -0.58692E-05   -0.57415E-05  4448   0.514E-02    0.601E-03
DAV:  18    -0.357447186805E+03   -0.38550E-05   -0.35357E-05  4040   0.325E-02    0.991E-03
DAV:  19    -0.357447187706E+03   -0.90112E-06   -0.24185E-05  3944   0.326E-02    0.332E-03
DAV:  20    -0.357447189263E+03   -0.15565E-05   -0.15894E-05  3608   0.242E-02    0.172E-02
DAV:  21    -0.357447190022E+03   -0.75896E-06   -0.90892E-06  3080   0.230E-02
```

For each point the next listing has VASP's last cycle, its energy in eV and its stress, and then the largest force. The stress is in kbar, in the order xx, yy, zz, xy, yz, zx, and is positive in compression. Below, stresses are multiplied by −0.1, to be in GPa and positive in tension, and are put in the order xx, yy, zz, yz, xz, xy.

```
point 1
DAV:  21    -0.357447190022E+03   -0.75896E-06   -0.90892E-06  3080   0.230E-02
   1 F= -.35744719E+03 E0= -.35744719E+03  d E =-.761218E-28
  in kB      -3.30947    -3.20745    -3.05135    -0.07576     0.03308     0.02508
  largest force 23.4 meV/Å
point 2
DAV:  19    -0.357427191653E+03    0.10830E-05   -0.25220E-06  2680   0.225E-02
   1 F= -.35742719E+03 E0= -.35742719E+03  d E =-.967814E-47
  in kB       4.74055     4.78315     4.85543    -0.06365     0.05168     0.12945
  largest force 29.7 meV/Å
point 3
DAV:  16    -0.357449349705E+03    0.66650E-06   -0.33623E-06  2984   0.278E-02
   1 F= -.35744935E+03 E0= -.35744935E+03  d E =-.790655E-28
  in kB      -2.54477    -2.71254    -2.73553     0.13063    -0.14381    -0.18639
  largest force 18.7 meV/Å
point 4
DAV:  16    -0.357447429297E+03   -0.12032E-05   -0.10212E-05  3336   0.347E-02
   1 F= -.35744743E+03 E0= -.35744743E+03  d E =-.108830E-32
  in kB      -1.19068    -1.47502    -1.79282     0.27456    -0.04958    -0.07435
  largest force 54.2 meV/Å
point 5
DAV:  18    -0.357450313811E+03    0.48397E-06   -0.14949E-06  2432   0.163E-02
   1 F= -.35745031E+03 E0= -.35745031E+03  d E =-.970305E-24
  in kB      -2.08457    -2.11616    -2.09816     0.04076     0.00330    -0.01916
  largest force 119.1 meV/Å
point 6
DAV:  19    -0.357436083599E+03   -0.10231E-05   -0.66767E-06  2856   0.266E-02
   1 F= -.35743608E+03 E0= -.35743608E+03  d E =-.230044E-26
  in kB      -1.14828    -0.69915    -0.96991    -0.21985     0.63506     0.72118
  largest force 73.0 meV/Å
point 7
DAV:  51    -0.357447948034E+03    0.12211E-05   -0.34745E-06  2368   0.181E-02
   1 F= -.35744795E+03 E0= -.35744795E+03  d E =-.152691E-17
  in kB      -1.53161    -1.36970    -1.28710    -0.08284     0.10345     0.13229
  largest force 30.6 meV/Å
point 8
DAV:  13    -0.357449114400E+03   -0.37051E-06   -0.59184E-06  3048   0.271E-02
   1 F= -.35744911E+03 E0= -.35744911E+03  d E =-.343409E-18
  in kB      -2.06788    -2.04711    -2.00595     0.00388     0.07529     0.09018
  largest force 21.4 meV/Å
point 9
DAV:  14    -0.357450369556E+03    0.54493E-06   -0.35906E-06  2816   0.245E-02
   1 F= -.35745037E+03 E0= -.35745037E+03  d E =-.490223E-18
  in kB      -2.57229    -2.62744    -2.70738     0.01220    -0.03314    -0.04742
  largest force 39.1 meV/Å
point 10
DAV:  15    -0.357450233779E+03   -0.26357E-06   -0.31729E-06  2888   0.196E-02
   1 F= -.35745023E+03 E0= -.35745023E+03  d E =-.148774E-17
  in kB      -2.29859    -2.28445    -2.30776    -0.07642     0.01872    -0.00433
  largest force 13.5 meV/Å
point 11
DAV:   5    -0.357450232497E+03   -0.63592E-07   -0.75217E-07  2056   0.126E-02
   1 F= -.35745023E+03 E0= -.35745023E+03  d E =-.180313E-17
  in kB      -2.28546    -2.27061    -2.29012    -0.07074     0.01634    -0.00724
  largest force 12.0 meV/Å
point 12
DAV:  15    -0.357450070320E+03    0.40026E-06   -0.10232E-05  3168   0.292E-02
   1 F= -.35745007E+03 E0= -.35745007E+03  d E =-.921549E-15
  in kB      -2.22451    -2.22378    -2.34491    -0.02245     0.04052     0.08274
  largest force 77.9 meV/Å
point 13
DAV:  25    -0.357450306044E+03   -0.96028E-07   -0.75606E-07  2160   0.173E-02
   1 F= -.35745031E+03 E0= -.35745031E+03  d E =-.764546E-16
  in kB      -2.25815    -2.19775    -2.21847    -0.03341     0.04956     0.06535
  largest force 23.4 meV/Å
point 14
DAV:  16    -0.357450365132E+03    0.34664E-06   -0.36022E-06  2560   0.205E-02
   1 F= -.35745037E+03 E0= -.35745037E+03  d E =-.242209E-14
  in kB      -2.51088    -2.49241    -2.48986     0.09584     0.06053     0.12982
  largest force 138.3 meV/Å
point 15
DAV:  14    -0.357449878054E+03    0.14990E-06   -0.84437E-07  2128   0.226E-02
   1 F= -.35744988E+03 E0= -.35744988E+03  d E =-.473246E-13
  in kB      -2.12822    -2.17845    -2.28070     0.20901     0.06041     0.13804
  largest force 41.0 meV/Å
point 16
DAV:  23    -0.357450262983E+03    0.95130E-06   -0.10952E-06  2040   0.318E-02
   1 F= -.35745026E+03 E0= -.35745026E+03  d E =-.964881E-14
  in kB      -2.59372    -2.59909    -2.60861     0.12434     0.03712     0.08583
  largest force 18.6 meV/Å
point 17
DAV:  14    -0.357450286511E+03    0.44827E-07   -0.72772E-07  1952   0.181E-02
   1 F= -.35745029E+03 E0= -.35745029E+03  d E =-.709754E-14
  in kB      -2.26787    -2.27965    -2.23685     0.12871     0.04548     0.10736
  largest force 12.4 meV/Å
point 18
DAV:  14    -0.357450445628E+03    0.48705E-07   -0.99807E-07  2048   0.151E-02
   1 F= -.35745045E+03 E0= -.35745045E+03  d E =-.390246E-14
  in kB      -2.19001    -2.23149    -2.27668     0.08190     0.03560     0.03334
  largest force 12.6 meV/Å
point 19
DAV:  14    -0.357450478320E+03   -0.75146E-07   -0.68043E-07  2000   0.152E-02
   1 F= -.35745048E+03 E0= -.35745048E+03  d E =-.313038E-14
  in kB      -2.19749    -2.25166    -2.32071     0.05845     0.05058     0.01438
  largest force 9.7 meV/Å
point 20
DAV:  14    -0.357450430924E+03   -0.95766E-07   -0.82136E-07  2096   0.172E-02
   1 F= -.35745043E+03 E0= -.35745043E+03  d E =-.168639E-14
  in kB      -2.29494    -2.35556    -2.43632     0.03435     0.08555     0.02780
  largest force 13.4 meV/Å
point 21
DAV:  14    -0.357450329722E+03    0.13952E-06   -0.80670E-07  2096   0.175E-02
   1 F= -.35745033E+03 E0= -.35745033E+03  d E =-.841532E-15
  in kB      -2.41435    -2.48306    -2.52092     0.05471     0.10369     0.03405
  largest force 22.1 meV/Å
point 22
DAV:  14    -0.357450473656E+03   -0.16633E-07   -0.76998E-07  2048   0.156E-02
   1 F= -.35745047E+03 E0= -.35745047E+03  d E =-.167200E-14
  in kB      -2.35479    -2.40297    -2.45096     0.05527     0.08174     0.03493
  largest force 21.8 meV/Å
point 23
DAV:  14    -0.357450507223E+03   -0.12066E-06   -0.93202E-07  2088   0.132E-02
   1 F= -.35745051E+03 E0= -.35745051E+03  d E =-.118008E-14
  in kB      -2.47163    -2.47040    -2.45606     0.09628     0.05429     0.09390
  largest force 20.3 meV/Å
point 24
DAV:  14    -0.357450538657E+03   -0.13864E-06   -0.73050E-07  2024   0.155E-02
   1 F= -.35745054E+03 E0= -.35745054E+03  d E =-.430513E-14
  in kB      -2.36641    -2.51106    -2.40990     0.19906     0.02941     0.01159
  largest force 33.4 meV/Å
point 25
DAV:  14    -0.357450483509E+03    0.55773E-06   -0.18559E-06  2336   0.302E-02
   1 F= -.35745048E+03 E0= -.35745048E+03  d E =-.226146E-14
  in kB      -2.22964    -2.36912    -2.32497     0.07879     0.05810     0.03550
  largest force 23.2 meV/Å
point 26
DAV:  14    -0.357450465369E+03   -0.26007E-06   -0.31776E-06  2720   0.264E-02
   1 F= -.35745047E+03 E0= -.35745047E+03  d E =-.432269E-14
  in kB      -2.37292    -2.49110    -2.39779     0.15216     0.02112     0.00288
  largest force 29.0 meV/Å
point 27
DAV:  14    -0.357450567599E+03    0.10285E-05   -0.16332E-06  2536   0.290E-02
   1 F= -.35745057E+03 E0= -.35745057E+03  d E =-.299314E-14
  in kB      -2.40253    -2.50235    -2.40526     0.18465     0.02618     0.03047
  largest force 13.3 meV/Å
point 28
DAV:  14    -0.357450582722E+03   -0.10234E-06   -0.87882E-07  2000   0.149E-02
   1 F= -.35745058E+03 E0= -.35745058E+03  d E =-.402972E-14
  in kB      -2.34274    -2.51565    -2.38151     0.18034     0.01733     0.01307
  largest force 9.5 meV/Å
point 29
DAV:  14    -0.357450583208E+03   -0.14290E-07   -0.12538E-07  1856   0.669E-03
   1 F= -.35745058E+03 E0= -.35745058E+03  d E =-.432382E-14
  in kB      -2.35498    -2.52981    -2.39042     0.18068     0.01661     0.01273
  largest force 7.9 meV/Å
```

The last point's cell, and its atoms' positions in Å and forces in eV/Å, follow. The atoms are in the order 18 F, 2 K, 2 Rb, 2 Ag and 6 Sn.

```
  volume of cell :      546.19
      direct lattice vectors                 reciprocal lattice vectors
     7.425159050  0.002472633 -0.014319790     0.134698515 -0.052513644  0.001958758
     2.697492431  6.918620329 -0.013405484    -0.000133759  0.144503599 -0.044405669
     1.119073883  3.266852578 10.627523065     0.000181327  0.000111518  0.094041929

 POSITION                                       TOTAL-FORCE (eV/Angst)
 -----------------------------------------------------------------------------------
      5.04446      5.93368      8.91825         0.001894      0.001985      0.001055
      8.93631      6.09533      5.26306        -0.001080      0.001965      0.000428
      3.56939      7.29626      6.90220         0.000481      0.001092     -0.001890
      1.79886      3.54616      4.60363        -0.000282      0.001726     -0.001754
      3.98515      5.40019      4.50518        -0.000319      0.001251     -0.002639
      7.59647      5.46743      1.78861         0.000115      0.000149      0.000852
      7.92249      2.90793      1.17432        -0.001716     -0.000242      0.001347
      3.26937      7.70325      9.92945        -0.000906      0.000742     -0.000065
      5.42993      3.56911      1.82706        -0.001564      0.000145      0.001679
      7.92931      2.83966      8.15998        -0.003359     -0.000363     -0.002103
      4.31752      2.96494      5.51799         0.001171     -0.000945     -0.001356
      6.89621      5.10594      7.11837        -0.000609      0.000048      0.000778
      6.67607      7.30438      4.62361        -0.001451     -0.000413      0.001463
      6.49118      1.73865      4.60938         0.001010      0.001377      0.000330
      2.73639      1.65971      1.89711        -0.001866     -0.000186      0.000296
      5.03448      6.03089      0.90743         0.001509     -0.001599      0.000298
      7.19025      4.68878     10.17665         0.001174      0.001083      0.000332
      2.92496      7.26352      1.95708        -0.001308     -0.000701     -0.000042
      5.21552      1.06021      2.29401        -0.000080      0.000822     -0.000986
      4.20371      7.93551      4.24506        -0.001005      0.000117      0.001550
      2.81170      4.47769      2.06871        -0.001129      0.000467      0.000683
      6.59946      4.50253      4.31373         0.002184     -0.001276     -0.000861
      2.95377      4.17562      8.55277         0.001529     -0.001339      0.000086
      7.26990      8.66395      8.53013         0.003875     -0.004032      0.001294
      4.56426      8.03258      8.46904         0.001106      0.000235     -0.000800
      6.57865      4.40946      0.41585         0.001173     -0.000534     -0.000092
      2.88989      4.56292      5.93914        -0.000465     -0.001445      0.007729
      6.14844      4.03247      8.60511        -0.002657     -0.000355     -0.001727
      1.40367      1.05066      0.53030         0.002331      0.002041     -0.005446
      8.00416      7.88117      6.01628         0.000245     -0.001815     -0.000442
 -----------------------------------------------------------------------------------
    total drift:                                0.009600     -0.013198      0.010650
```

This is the unstrained structure of ordering 1 of polymorph F1. Reduced by its symmetry, with the conventional cell in Å and degrees and one atom of each site, it is:

```
P1; a 7.425, b 7.426, c 11.174, α 72.1, β 84.4, γ 68.7
K 0.651 0.051 0.217
K 0.158 0.958 0.401
Rb 0.148 0.555 0.196
Rb 0.661 0.458 0.407
Ag 0.195 0.223 0.805
Ag 0.541 0.872 0.804
Sn 0.210 0.784 0.798
Sn 0.655 0.618 0.041
Sn 0.161 0.395 0.560
Sn 0.633 0.200 0.811
Sn 0.135 0.128 0.050
Sn 0.676 0.871 0.568
F 0.385 0.461 0.840
F 0.894 0.646 0.497
F 0.111 0.747 0.651
F 0.065 0.308 0.434
F 0.262 0.580 0.425
F 0.740 0.710 0.170
F 0.917 0.367 0.112
F 0.055 0.672 0.935
F 0.548 0.434 0.173
F 0.935 0.047 0.769
F 0.437 0.183 0.520
F 0.675 0.421 0.671
F 0.525 0.849 0.437
F 0.792 0.046 0.435
F 0.285 0.155 0.179
F 0.363 0.831 0.087
F 0.742 0.225 0.959
F 0.016 0.962 0.185
Rb has 9 F at 2.77–3.00 Å; K has 7 F at 2.56–2.90 Å; Ag has 0 or 2 F at 2.76–2.82 Å; Sn has 4 F at 1.98–2.29 Å; Ag–Sn contacts of 2.64 Å.
```

Tensors and directions refer to the frame that has x along a and y in the plane of a and b. In it the conventional cell's vectors, in Å, are:

```
a = 7.4252 0.0025 -0.0143
b = 2.6975 6.9186 -0.0134
c = 1.1191 3.2669 10.6275
```

### The strained cells

Hooke's law in Voigt's notation is σ = C ε, where the indices 1 to 6 stand for xx, yy, zz, yz, xz and xy, and a shear is the engineering strain, twice the tensor's entry. The symmetry of this cell leaves 21 independent constants. Each strain gives six stresses, and 6 strains fix them all. Each is taken with both signs, and half the difference of the two stresses is used, which cancels the stress at rest and the term of second order. In each run the first point has the atoms carried along by the strain, and the later ones relax them at a fixed cell. The last geometry is calculated again, from its own orbitals, since the stress settles later than the energy. The forces' change between such repeats is their noise, and can take them a little over the limit.

Strain 1 is ε₁ = 1%.

```
point 1
DAV:  20    -0.357435419434E+03   -0.11916E-05   -0.12122E-05  3248   0.242E-02
   1 F= -.35743542E+03 E0= -.35743542E+03  d E =-.764176E-37
  in kB     -12.55118    -6.55336    -7.00196     0.76101    -0.07208     0.09021
  largest force 184.5 meV/Å
point 2
DAV:  14    -0.357441828683E+03    0.99455E-07   -0.95732E-06  3552   0.279E-02
   1 F= -.35744183E+03 E0= -.35744183E+03  d E =-.154558E-16
  in kB      -8.72664    -4.68092    -3.90548     1.07859     0.00827     0.02572
  largest force 13.1 meV/Å
point 3
DAV:  15    -0.357441242829E+03   -0.27928E-06   -0.15716E-06  2360   0.239E-02
   1 F= -.35744124E+03 E0= -.35744124E+03  d E =-.670270E-13
  in kB      -8.76147    -4.78298    -3.84067     1.40316     0.06824     0.04136
  largest force 21.6 meV/Å
point 4
DAV:  13    -0.357441932968E+03   -0.34532E-07   -0.70575E-06  3112   0.278E-02
   1 F= -.35744193E+03 E0= -.35744193E+03  d E =-.404511E-12
  in kB      -8.92069    -4.74676    -3.96336     1.19626     0.02963     0.04857
  largest force 6.9 meV/Å
point 5
DAV:  16    -0.357441963610E+03    0.29120E-06   -0.16914E-06  2232   0.198E-02
   1 F= -.35744196E+03 E0= -.35744196E+03  d E =-.651626E-28
  in kB      -8.80400    -4.62160    -3.97501     1.19318     0.05330     0.08272
  largest force 33.4 meV/Å
point 6
DAV:  14    -0.357442023831E+03    0.63662E-06   -0.88973E-07  2224   0.197E-02
   1 F= -.35744202E+03 E0= -.35744202E+03  d E =-.368173E-28
  in kB      -8.75892    -4.54295    -3.92363     1.12290     0.06829     0.08295
  largest force 7.4 meV/Å
point 7
DAV:  15    -0.357442022340E+03    0.49308E-06   -0.11079E-06  2000   0.242E-02
   1 F= -.35744202E+03 E0= -.35744202E+03  d E =-.200120E-27
  in kB      -8.78823    -4.67351    -3.90733     1.17187     0.04355     0.04607
  largest force 5.4 meV/Å
point 8
DAV:  14    -0.357439658259E+03   -0.10667E-05   -0.58389E-06  2984   0.289E-02
   1 F= -.35743966E+03 E0= -.35743966E+03  d E =-.279308E-25
  in kB      -8.84197    -5.14868    -3.73930     1.36177    -0.07451    -0.09344
  largest force 42.4 meV/Å
point 9
DAV:  14    -0.357441965314E+03   -0.12148E-05   -0.39098E-06  2592   0.303E-02
   1 F= -.35744197E+03 E0= -.35744197E+03  d E =-.269093E-26
  in kB      -8.77120    -4.69000    -3.87019     1.17615     0.02611     0.03712
  largest force 16.8 meV/Å
point 10
DAV:  14    -0.357441982233E+03    0.84277E-07   -0.45794E-07  2000   0.133E-02
   1 F= -.35744198E+03 E0= -.35744198E+03  d E =-.566972E-26
  in kB      -8.76085    -4.63438    -3.87853     1.12309     0.03101     0.07031
  largest force 10.8 meV/Å
point 11
DAV:  14    -0.357442047199E+03   -0.30894E-06   -0.14853E-06  2192   0.181E-02
   1 F= -.35744205E+03 E0= -.35744205E+03  d E =-.195482E-26
  in kB      -8.74160    -4.56223    -3.92697     1.13497     0.06271     0.05624
  largest force 34.0 meV/Å
point 12
DAV:  18    -0.357439605029E+03   -0.93797E-06   -0.14919E-05  3224   0.237E-02
   1 F= -.35743961E+03 E0= -.35743961E+03  d E =-.870634E-12
  in kB      -8.70336    -4.25223    -4.28878     1.11838     0.22944     0.02596
  largest force 57.2 meV/Å
point 13
DAV:  17    -0.357441896426E+03   -0.12112E-05   -0.38212E-06  2752   0.234E-02
   1 F= -.35744190E+03 E0= -.35744190E+03  d E =-.102560E-26
  in kB      -8.65668    -4.40814    -3.93222     1.09807     0.09045     0.04974
  largest force 43.9 meV/Å
point 14
DAV:  14    -0.357442029830E+03    0.17848E-06   -0.11623E-06  2024   0.380E-02
   1 F= -.35744203E+03 E0= -.35744203E+03  d E =-.383144E-26
  in kB      -8.70311    -4.51233    -3.89996     1.11516     0.05813     0.04361
  largest force 22.2 meV/Å
point 15
DAV:  14    -0.357442007555E+03    0.92841E-08   -0.67472E-07  2000   0.184E-02
   1 F= -.35744201E+03 E0= -.35744201E+03  d E =-.228389E-26
  in kB      -8.79896    -4.63578    -3.93654     1.14234     0.04070     0.04134
  largest force 27.9 meV/Å
point 16
DAV:  14    -0.357441931054E+03   -0.66553E-07   -0.84967E-07  2000   0.191E-02
   1 F= -.35744193E+03 E0= -.35744193E+03  d E =-.116847E-26
  in kB      -8.80309    -4.64929    -3.84746     1.17808     0.02328     0.05451
  largest force 16.0 meV/Å
point 17
DAV:  14    -0.357442004789E+03    0.75299E-07   -0.55030E-07  2000   0.145E-02
   1 F= -.35744200E+03 E0= -.35744200E+03  d E =-.317298E-26
  in kB      -8.78230    -4.62206    -3.87751     1.15142     0.03635     0.05336
  largest force 7.0 meV/Å
point 18
DAV:  14    -0.357441987918E+03   -0.19408E-06   -0.84306E-07  2000   0.167E-02
   1 F= -.35744199E+03 E0= -.35744199E+03  d E =-.521844E-26
  in kB      -8.79500    -4.62048    -3.83272     1.15955     0.04758     0.07962
  largest force 20.2 meV/Å
point 19
DAV:  14    -0.357442022193E+03    0.35398E-06   -0.11775E-05  3664   0.288E-02
   1 F= -.35744202E+03 E0= -.35744202E+03  d E =-.245088E-25
  in kB      -8.78486    -4.66187    -3.89575     1.16888     0.04211     0.04546
  largest force 15.3 meV/Å
point 20
DAV:  14    -0.357442022758E+03   -0.18903E-07   -0.20166E-07  1904   0.856E-03
   1 F= -.35744202E+03 E0= -.35744202E+03  d E =-.289064E-25
  in kB      -8.77381    -4.65060    -3.88811     1.16953     0.04327     0.04660
  largest force 7.2 meV/Å
```

The last point's cell, positions and forces are:

```
  volume of cell :      551.66
      direct lattice vectors                 reciprocal lattice vectors
     7.499410600  0.002472600 -0.014319800     0.133364867 -0.052513643  0.001958758
     2.724467300  6.918620300 -0.013405500    -0.000132434  0.144503599 -0.044405669
     1.130264600  3.266852600 10.627523100     0.000179532  0.000111518  0.094041929

 POSITION                                       TOTAL-FORCE (eV/Angst)
 -----------------------------------------------------------------------------------
      5.10597      5.92000      8.88908         0.001103     -0.001127     -0.001845
      9.02529      6.09727      5.27343         0.000615      0.000601     -0.000434
      3.61983      7.30081      6.90068         0.001306      0.000750     -0.000016
      1.81860      3.55271      4.60174         0.000258      0.000446      0.001280
      4.01467      5.40151      4.50484         0.000622     -0.001013      0.000620
      7.66422      5.46857      1.78816        -0.000360     -0.000487      0.000611
      7.99557      2.91129      1.17334        -0.000448      0.000040     -0.000682
      3.33071      7.66839      9.92997         0.000636     -0.000373     -0.000211
      5.48614      3.57566      1.83183         0.000681      0.000145      0.000633
      8.01403      2.82788      8.19111        -0.000751     -0.000453      0.001165
      4.35059      2.96616      5.51597        -0.000347     -0.000768     -0.000126
      6.97912      5.08233      7.11523         0.002916     -0.000171      0.000846
      6.74529      7.30485      4.61736         0.001220     -0.000092      0.000422
      6.54452      1.73854      4.60909        -0.000356     -0.000098      0.000400
      2.75524      1.66361      1.90223         0.000238      0.000231     -0.000191
      5.08449      6.03768      0.90485        -0.000307     -0.000218      0.000695
      7.25400      4.69759     10.17556        -0.000207     -0.000509     -0.000023
      2.95732      7.26921      1.95347         0.000624      0.000359     -0.000523
      5.26749      1.06256      2.28181        -0.000027      0.000064      0.000850
      4.23947      7.93902      4.25404         0.000648      0.000061     -0.000066
      2.83763      4.48165      2.06357        -0.001344     -0.000070     -0.000111
      6.66170      4.50376      4.31965        -0.000028      0.001219      0.002730
      2.98247      4.19189      8.55490        -0.004188     -0.001282     -0.002085
      7.33127      8.67560      8.52955        -0.004357      0.002799     -0.004996
      4.61706      8.02796      8.46973         0.000562     -0.000793      0.002059
      6.63932      4.40940      0.41989         0.000749      0.000151      0.000308
      2.91648      4.56351      5.93676        -0.000349      0.001480     -0.001490
      6.22226      4.02158      8.60604        -0.001776      0.001717     -0.001499
      1.42132      1.05659      0.53517         0.001211     -0.000588      0.001289
      8.07380      7.88304      6.01038         0.001457     -0.002021      0.000387
 -----------------------------------------------------------------------------------
    total drift:                               -0.013869     -0.011962     -0.004632
```

Strain 1 reversed is ε₁ = −1%.

```
point 1
DAV:  20    -0.357429889775E+03    0.70159E-06   -0.67181E-06  2984   0.237E-02
   1 F= -.35742989E+03 E0= -.35742989E+03  d E =-.702808E-49
  in kB       8.52464     1.78589     2.54489    -0.48522     0.11424    -0.06125
  largest force 203.4 meV/Å
point 2
DAV:  16    -0.357436566454E+03   -0.13186E-05   -0.56833E-06  2544   0.321E-02
   1 F= -.35743657E+03 E0= -.35743657E+03  d E =-.786994E-37
  in kB       4.42899    -0.37991    -0.73894    -0.83266     0.03694    -0.00150
  largest force 16.8 meV/Å
point 3
DAV:  17    -0.357434604533E+03   -0.39986E-06   -0.10099E-05  3912   0.306E-02
   1 F= -.35743460E+03 E0= -.35743460E+03  d E =-.496786E-31
  in kB       3.57545    -0.74387    -1.29755    -1.23482    -0.02266    -0.11295
  largest force 54.2 meV/Å
point 4
DAV:  17    -0.357436759096E+03   -0.49585E-06   -0.51309E-06  3080   0.291E-02
   1 F= -.35743676E+03 E0= -.35743676E+03  d E =-.471379E-25
  in kB       4.26121    -0.50299    -0.86452    -1.02859     0.00427    -0.04605
  largest force 34.2 meV/Å
point 5
DAV:  27    -0.357436235164E+03    0.52994E-06   -0.36140E-06  2480   0.216E-02
   1 F= -.35743624E+03 E0= -.35743624E+03  d E =-.133686E-24
  in kB       4.30539    -0.44290    -0.71459    -1.22879    -0.03470    -0.11799
  largest force 72.7 meV/Å
point 6
DAV:  15    -0.357436774939E+03   -0.94988E-06   -0.12104E-05  3920   0.314E-02
   1 F= -.35743677E+03 E0= -.35743677E+03  d E =-.136198E-22
  in kB       4.34624    -0.45573    -0.69236    -1.01178    -0.01366    -0.08499
  largest force 12.9 meV/Å
point 7
DAV:  14    -0.357436668042E+03    0.45288E-06   -0.11769E-06  2240   0.227E-02
   1 F= -.35743667E+03 E0= -.35743667E+03  d E =-.381287E-21
  in kB       4.78269    -0.14252    -0.22017    -0.90123    -0.01474    -0.12740
  largest force 23.5 meV/Å
point 8
DAV:  14    -0.357436789497E+03   -0.77242E-07   -0.11177E-06  2080   0.153E-02
   1 F= -.35743679E+03 E0= -.35743679E+03  d E =-.401779E-21
  in kB       4.39093    -0.44144    -0.63119    -0.96680    -0.01468    -0.10410
  largest force 22.6 meV/Å
point 9
DAV:  14    -0.357436814904E+03   -0.10373E-06   -0.61249E-07  1976   0.156E-02
   1 F= -.35743681E+03 E0= -.35743681E+03  d E =-.150413E-20
  in kB       4.37369    -0.49354    -0.59260    -0.89655    -0.01886    -0.10974
  largest force 15.0 meV/Å
point 10
DAV:  14    -0.357436796426E+03   -0.74513E-07   -0.11015E-06  2072   0.182E-02
   1 F= -.35743680E+03 E0= -.35743680E+03  d E =-.664541E-20
  in kB       4.32810    -0.60775    -0.63716    -0.78058    -0.02347    -0.11843
  largest force 22.1 meV/Å
point 11
DAV:  14    -0.357436666889E+03    0.34688E-06   -0.87578E-07  2112   0.206E-02
   1 F= -.35743667E+03 E0= -.35743667E+03  d E =-.318371E-19
  in kB       4.37668    -0.58921    -0.69361    -0.71124    -0.01497    -0.08734
  largest force 9.9 meV/Å
point 12
DAV:  14    -0.357436824875E+03   -0.26787E-06   -0.29863E-06  2440   0.224E-02
   1 F= -.35743682E+03 E0= -.35743682E+03  d E =-.134013E-19
  in kB       4.33473    -0.60188    -0.72691    -0.80630    -0.01654    -0.10152
  largest force 18.9 meV/Å
point 13
DAV:  14    -0.357436809620E+03   -0.70228E-07   -0.64185E-07  2000   0.139E-02
   1 F= -.35743681E+03 E0= -.35743681E+03  d E =-.117403E-19
  in kB       4.40094    -0.48161    -0.76133    -0.89936    -0.01216    -0.05356
  largest force 12.7 meV/Å
point 14
DAV:  14    -0.357436821986E+03   -0.18925E-06   -0.25591E-06  2224   0.201E-02
   1 F= -.35743682E+03 E0= -.35743682E+03  d E =-.933472E-20
  in kB       4.22438    -0.62609    -0.76293    -0.86653    -0.01816    -0.10487
  largest force 38.9 meV/Å
point 15
DAV:  14    -0.357436855470E+03   -0.97316E-07   -0.16057E-06  2064   0.198E-02
   1 F= -.35743686E+03 E0= -.35743686E+03  d E =-.869017E-20
  in kB       4.39737    -0.41793    -0.67785    -0.90472    -0.01531    -0.07340
  largest force 37.3 meV/Å
point 16
DAV:  14    -0.357436606177E+03   -0.58458E-06   -0.49383E-06  3048   0.219E-02
   1 F= -.35743661E+03 E0= -.35743661E+03  d E =-.734525E-19
  in kB       4.32437    -0.69397    -0.79684    -0.81268    -0.03812    -0.09903
  largest force 44.0 meV/Å
point 17
DAV:  14    -0.357436863356E+03    0.27692E-06   -0.96867E-07  2288   0.213E-02
   1 F= -.35743686E+03 E0= -.35743686E+03  d E =-.199854E-19
  in kB       4.38188    -0.44940    -0.69122    -0.88716    -0.00461    -0.06806
  largest force 12.8 meV/Å
point 18
DAV:  14    -0.357436842210E+03   -0.60558E-07   -0.15876E-06  2096   0.152E-02
   1 F= -.35743684E+03 E0= -.35743684E+03  d E =-.254123E-19
  in kB       4.24906    -0.63031    -0.81450    -0.88333    -0.02000    -0.09597
  largest force 35.3 meV/Å
point 19
DAV:  14    -0.357436809272E+03   -0.48873E-07   -0.63893E-07  2000   0.222E-02
   1 F= -.35743681E+03 E0= -.35743681E+03  d E =-.223047E-19
  in kB       4.38243    -0.49850    -0.77743    -0.89823    -0.01122    -0.05291
  largest force 20.9 meV/Å
point 20
DAV:  14    -0.357436809770E+03   -0.11030E-07   -0.11922E-07  1808   0.632E-03
   1 F= -.35743681E+03 E0= -.35743681E+03  d E =-.237795E-19
  in kB       4.38871    -0.49356    -0.77270    -0.89999    -0.01162    -0.05333
  largest force 12.7 meV/Å
```

The last point's cell, positions and forces are:

```
  volume of cell :      540.73
      direct lattice vectors                 reciprocal lattice vectors
     7.350907400  0.002472600 -0.014319800     0.136059107 -0.052513645  0.001958757
     2.670517500  6.918620300 -0.013405500    -0.000135110  0.144503599 -0.044405669
     1.107883200  3.266852600 10.627523100     0.000183159  0.000111518  0.094041929

 POSITION                                       TOTAL-FORCE (eV/Angst)
 -----------------------------------------------------------------------------------
      4.98696      5.95347      8.95727        -0.002719     -0.001627     -0.001872
      8.84650      6.09329      5.25818         0.002475     -0.002571     -0.001886
      3.51664      7.28328      6.90575        -0.001043      0.000604     -0.000759
      1.78270      3.54235      4.60828         0.001462     -0.003944     -0.004463
      3.95522      5.40366      4.50917         0.002243     -0.001340     -0.002419
      7.53077      5.46816      1.79040         0.002263     -0.003781     -0.002658
      7.84672      2.90513      1.17500         0.004675     -0.005086     -0.000628
      3.20901      7.74352      9.93274        -0.000685      0.000783      0.001254
      5.37358      3.56613      1.82508         0.003378     -0.002210     -0.002573
      7.83108      2.84537      8.11654        -0.000691     -0.004905      0.003175
      4.28958      2.96643      5.51939        -0.000745      0.002646     -0.000309
      6.80040      5.12865      7.11892        -0.003967     -0.002834      0.004929
      6.60919      7.30630      4.62576         0.003684     -0.000697      0.003806
      6.43855      1.73887      4.60662         0.003337     -0.002099      0.000141
      2.71540      1.66226      1.89023         0.004984     -0.001496      0.002530
      4.99194      6.02887      0.91309        -0.001702      0.001898     -0.000311
      7.12937      4.67316     10.17420        -0.000737      0.000768      0.000549
      2.89420      7.25869      1.95748         0.002272     -0.001890      0.000270
      5.16433      1.05956      2.30079        -0.001374      0.003339      0.000783
      4.16903      7.93395      4.23367         0.000856      0.003724      0.000465
      2.78684      4.47660      2.07728         0.000987     -0.000197     -0.001107
      6.54060      4.50028      4.30928        -0.002876      0.002703     -0.002117
      2.92775      4.13794      8.55036         0.001436      0.004843      0.001224
      7.21028      8.63838      8.52989         0.007835      0.004666     -0.002195
      4.50696      8.03871      8.46723        -0.009330     -0.001043     -0.000304
      6.51853      4.41192      0.41419        -0.007378      0.003052      0.002002
      2.86642      4.56398      5.94561         0.000498     -0.002677      0.006337
      6.06643      4.04355      8.60491         0.007437      0.003705     -0.006262
      1.38736      1.04726      0.52269        -0.004462      0.002143      0.000701
      7.93568      7.88089      6.01945        -0.012114      0.003519      0.001695
 -----------------------------------------------------------------------------------
    total drift:                                0.002411     -0.009659      0.004637
```

Strain 2 is ε₂ = 1%.

```
point 1
DAV:  20    -0.357432729804E+03   -0.10581E-05   -0.76973E-06  3152   0.218E-02
   1 F= -.35743273E+03 E0= -.35743273E+03  d E =-.794605E-44
  in kB      -6.35351   -13.80339    -5.79921     1.06796     0.15468    -0.00569
  largest force 149.2 meV/Å
point 2
DAV:  15    -0.357439528221E+03   -0.13274E-05   -0.10531E-05  4400   0.327E-02
   1 F= -.35743953E+03 E0= -.35743953E+03  d E =-.738938E-23
  in kB      -4.61303    -9.72953    -3.88783     0.41810     0.20086     0.13351
  largest force 20.4 meV/Å
point 3
DAV:  16    -0.357439535588E+03   -0.56191E-06   -0.51844E-06  3200   0.174E-02
   1 F= -.35743954E+03 E0= -.35743954E+03  d E =-.829935E-18
  in kB      -4.34967    -9.77252    -3.49237     0.60950     0.08650     0.15807
  largest force 22.3 meV/Å
point 4
DAV:  26    -0.357434356661E+03    0.13075E-05   -0.23572E-06  2512   0.194E-02
   1 F= -.35743436E+03 E0= -.35743436E+03  d E =-.686218E-14
  in kB      -3.51295    -9.41397    -3.51283     0.84752    -0.01897     0.34994
  largest force 80.7 meV/Å
point 5
DAV:  19    -0.357439318477E+03   -0.16375E-06   -0.62842E-06  3144   0.274E-02
   1 F= -.35743932E+03 E0= -.35743932E+03  d E =-.601169E-13
  in kB      -4.41806   -10.04866    -3.70978     0.64240     0.11041     0.19415
  largest force 13.1 meV/Å
point 6
DAV:  20    -0.357439645606E+03    0.97887E-06   -0.92700E-07  2072   0.139E-02
   1 F= -.35743965E+03 E0= -.35743965E+03  d E =-.282934E-12
  in kB      -4.71389   -10.24037    -3.97515     0.59074     0.11713     0.18661
  largest force 193.4 meV/Å
point 7
DAV:  14    -0.357439283689E+03    0.31650E-08   -0.45310E-07  2120   0.135E-02
   1 F= -.35743928E+03 E0= -.35743928E+03  d E =-.367424E-12
  in kB      -4.52808   -10.19031    -3.97890     0.52292     0.15455     0.22639
  largest force 26.1 meV/Å
point 8
DAV:  14    -0.357439552340E+03    0.77987E-06   -0.85485E-06  3496   0.276E-02
   1 F= -.35743955E+03 E0= -.35743955E+03  d E =-.781067E-12
  in kB      -4.43466    -9.98880    -3.74392     0.56883     0.12718     0.19185
  largest force 12.8 meV/Å
point 9
DAV:  14    -0.357439582837E+03    0.13250E-07   -0.29957E-07  1928   0.927E-03
   1 F= -.35743958E+03 E0= -.35743958E+03  d E =-.652833E-29
  in kB      -4.43457    -9.97653    -3.72701     0.57995     0.12603     0.18854
  largest force 16.7 meV/Å
point 10
DAV:  14    -0.357439699735E+03   -0.45155E-07   -0.67508E-07  2000   0.134E-02
   1 F= -.35743970E+03 E0= -.35743970E+03  d E =-.138385E-28
  in kB      -4.38874    -9.89055    -3.69573     0.60079     0.12582     0.17373
  largest force 16.1 meV/Å
point 11
DAV:  14    -0.357439727381E+03   -0.13271E-06   -0.14749E-06  2088   0.149E-02
   1 F= -.35743973E+03 E0= -.35743973E+03  d E =-.374347E-28
  in kB      -4.31263    -9.77033    -3.68419     0.60798     0.12692     0.15925
  largest force 19.3 meV/Å
point 12
DAV:  22    -0.357439599564E+03    0.80477E-06   -0.88154E-06  3984   0.288E-02
   1 F= -.35743960E+03 E0= -.35743960E+03  d E =-.112107E-27
  in kB      -4.18324    -9.59320    -3.66953     0.59590     0.13291     0.14726
  largest force 44.6 meV/Å
point 13
DAV:  14    -0.357439773120E+03   -0.46603E-07   -0.37176E-07  2000   0.127E-02
   1 F= -.35743977E+03 E0= -.35743977E+03  d E =-.306011E-28
  in kB      -4.37537    -9.83240    -3.84932     0.52022     0.15499     0.18488
  largest force 20.3 meV/Å
point 14
DAV:  14    -0.357439822190E+03    0.91852E-07   -0.79668E-07  2000   0.181E-02
   1 F= -.35743982E+03 E0= -.35743982E+03  d E =-.841274E-28
  in kB      -4.34684    -9.75147    -3.77395     0.55842     0.15855     0.17714
  largest force 14.0 meV/Å
point 15
DAV:  14    -0.357439762169E+03   -0.44834E-07   -0.51937E-07  2000   0.163E-02
   1 F= -.35743976E+03 E0= -.35743976E+03  d E =-.283977E-27
  in kB      -4.37042    -9.74127    -3.73077     0.59684     0.18111     0.17523
  largest force 30.5 meV/Å
point 16
DAV:  14    -0.357439897976E+03    0.75418E-06   -0.16950E-06  2272   0.238E-02
   1 F= -.35743990E+03 E0= -.35743990E+03  d E =-.139701E-27
  in kB      -4.36532    -9.71665    -3.75064     0.48887     0.20072     0.21056
  largest force 11.1 meV/Å
point 17
DAV:  14    -0.357439804215E+03    0.72003E-07   -0.57066E-07  2000   0.154E-02
   1 F= -.35743980E+03 E0= -.35743980E+03  d E =-.597936E-27
  in kB      -4.34299    -9.75643    -3.73899     0.51777     0.17525     0.19265
  largest force 16.0 meV/Å
point 18
DAV:  14    -0.357439892220E+03   -0.49867E-06   -0.74733E-07  2000   0.258E-02
   1 F= -.35743989E+03 E0= -.35743989E+03  d E =-.362840E-27
  in kB      -4.33430    -9.69547    -3.72756     0.52558     0.18457     0.19912
  largest force 7.7 meV/Å
point 19
DAV:  14    -0.357439892577E+03   -0.12471E-07   -0.13267E-07  1802   0.713E-03
   1 F= -.35743989E+03 E0= -.35743989E+03  d E =-.441411E-27
  in kB      -4.35833    -9.71933    -3.75114     0.52649     0.18623     0.19767
  largest force 8.1 meV/Å
```

The last point's cell, positions and forces are:

```
  volume of cell :      551.66
      direct lattice vectors                 reciprocal lattice vectors
     7.425159000  0.002497300 -0.014319800     0.134698515 -0.051993707  0.001958757
     2.697492400  6.987806500 -0.013405500    -0.000133758  0.143072870 -0.044405669
     1.119073900  3.299521100 10.627523100     0.000181328  0.000110414  0.094041929

 POSITION                                       TOTAL-FORCE (eV/Angst)
 -----------------------------------------------------------------------------------
      5.05546      5.97218      8.85233         0.000974      0.001628     -0.001120
      8.93954      6.16713      5.26791        -0.000626      0.000061      0.001757
      3.55278      7.38527      6.90031         0.001729      0.002677      0.003003
      1.79393      3.59662      4.59199         0.000019      0.001383      0.002193
      3.98641      5.45973      4.51837        -0.000725      0.000269      0.000559
      7.61212      5.52139      1.79082        -0.000204      0.000895      0.001162
      7.91191      2.93715      1.16835        -0.000505      0.000287     -0.001293
      3.28347      7.70758      9.93452         0.003847      0.002677     -0.002627
      5.42831      3.62648      1.82206        -0.001202      0.000597      0.000734
      7.93023      2.83282      8.22611         0.001611     -0.001226      0.000556
      4.30311      2.99938      5.52657        -0.000767     -0.001774      0.000873
      6.94623      5.09348      7.11763         0.001172      0.000611     -0.001501
      6.67916      7.38183      4.61613        -0.001381     -0.000779     -0.001056
      6.48378      1.76317      4.60377        -0.000703     -0.001025     -0.001347
      2.73470      1.69948      1.90450        -0.001447      0.001046      0.001060
      5.06048      6.12419      0.90755        -0.000202     -0.000898     -0.000626
      7.16512      4.72871     10.18059         0.002035      0.000203      0.000781
      2.93447      7.34537      1.96056        -0.000226      0.001597     -0.000801
      5.21836      1.08331      2.27346        -0.000605      0.000563     -0.001156
      4.20258      8.02159      4.25748        -0.000411     -0.000192      0.000030
      2.81853      4.53842      2.06803        -0.000731     -0.001147      0.000149
      6.59637      4.55180      4.31585        -0.000111     -0.000481     -0.000294
      2.91242      4.21680      8.55177         0.000510     -0.001639      0.002073
      7.25039      8.77211      8.52629         0.005086     -0.002736     -0.005745
      4.56237      8.08553      8.47264        -0.006017      0.000024      0.002156
      6.58803      4.46827      0.41780         0.001148     -0.003090      0.000159
      2.88031      4.60727      5.93623        -0.001329      0.000191     -0.002565
      6.14463      4.05925      8.60232         0.000697      0.000837     -0.000231
      1.41121      1.07601      0.53733        -0.002642      0.000262      0.001243
      8.00549      7.96129      6.01019         0.001005     -0.000821      0.001874
 -----------------------------------------------------------------------------------
    total drift:                                0.006402      0.001077     -0.006071
```

Strain 2 reversed is ε₂ = −1%.

```
point 1
DAV:  20    -0.357428436467E+03   -0.13806E-05   -0.13848E-05  3560   0.235E-02
   1 F= -.35742844E+03 E0= -.35742844E+03  d E =-.401206E-34
  in kB       1.95332     9.66348     1.22277    -0.85280    -0.11935     0.02870
  largest force 167.8 meV/Å
point 2
DAV:  25    -0.357434798130E+03    0.27737E-06   -0.13917E-06  2072   0.197E-02
   1 F= -.35743480E+03 E0= -.35743480E+03  d E =-.130411E-27
  in kB      -0.40812     4.72137    -1.06301     0.20885    -0.09260    -0.06269
  largest force 29.9 meV/Å
point 3
DAV:  16    -0.357434762991E+03    0.33979E-06   -0.49175E-06  3248   0.262E-02
   1 F= -.35743476E+03 E0= -.35743476E+03  d E =-.677924E-21
  in kB      -0.84446     4.29535    -1.51223     0.20544    -0.09662    -0.24849
  largest force 43.2 meV/Å
point 4
DAV:  18    -0.357434923602E+03    0.87121E-06   -0.16526E-06  2336   0.173E-02
   1 F= -.35743492E+03 E0= -.35743492E+03  d E =-.298341E-20
  in kB      -0.51742     5.04125    -1.19487    -0.07208    -0.09809    -0.24156
  largest force 50.6 meV/Å
point 5
DAV:  17    -0.357434637731E+03   -0.12322E-06   -0.30888E-06  2808   0.176E-02
   1 F= -.35743464E+03 E0= -.35743464E+03  d E =-.426652E-19
  in kB       0.12485     5.99598    -0.37153    -0.26116    -0.20239    -0.10204
  largest force 43.8 meV/Å
point 6
DAV:  15    -0.357435427769E+03   -0.76974E-06   -0.11617E-05  3632   0.357E-02
   1 F= -.35743543E+03 E0= -.35743543E+03  d E =-.203422E-18
  in kB      -0.32885     5.20647    -0.94892    -0.06636    -0.10254    -0.21842
  largest force 16.2 meV/Å
point 7
DAV:  14    -0.357435298574E+03   -0.51888E-06   -0.34404E-06  2832   0.235E-02
   1 F= -.35743530E+03 E0= -.35743530E+03  d E =-.117346E-17
  in kB      -0.17420     5.54868    -0.75824    -0.27460    -0.15918    -0.13943
  largest force 13.5 meV/Å
point 8
DAV:  14    -0.357435584211E+03    0.11073E-06   -0.48088E-06  3128   0.229E-02
   1 F= -.35743558E+03 E0= -.35743558E+03  d E =-.837515E-18
  in kB      -0.32078     5.25232    -0.93762    -0.10391    -0.12300    -0.20090
  largest force 6.3 meV/Å
point 9
DAV:  14    -0.357435460759E+03    0.34539E-07   -0.56585E-07  2144   0.153E-02
   1 F= -.35743546E+03 E0= -.35743546E+03  d E =-.167603E-17
  in kB      -0.39189     5.10597    -1.05569    -0.04745    -0.13677    -0.16710
  largest force 17.3 meV/Å
point 10
DAV:  14    -0.357435577378E+03    0.63592E-07   -0.55772E-07  2024   0.164E-02
   1 F= -.35743558E+03 E0= -.35743558E+03  d E =-.273876E-17
  in kB      -0.30858     5.23074    -0.92493    -0.08588    -0.12546    -0.18205
  largest force 14.7 meV/Å
point 11
DAV:  14    -0.357435572252E+03   -0.17157E-07   -0.37502E-07  2000   0.113E-02
   1 F= -.35743557E+03 E0= -.35743557E+03  d E =-.455986E-17
  in kB      -0.34516     5.15714    -0.94989    -0.05867    -0.13962    -0.15957
  largest force 12.5 meV/Å
point 12
DAV:  14    -0.357435518223E+03    0.10552E-06   -0.60064E-07  2024   0.161E-02
   1 F= -.35743552E+03 E0= -.35743552E+03  d E =-.588346E-17
  in kB      -0.42346     5.03983    -0.98489    -0.01283    -0.16736    -0.13880
  largest force 10.6 meV/Å
point 13
DAV:  14    -0.357435619704E+03    0.13250E-05   -0.32135E-06  2600   0.240E-02
   1 F= -.35743562E+03 E0= -.35743562E+03  d E =-.980764E-17
  in kB      -0.41660     5.08953    -0.97594    -0.00367    -0.17312    -0.18841
  largest force 27.5 meV/Å
point 14
DAV:  14    -0.357435652039E+03   -0.58033E-07   -0.94143E-07  2000   0.172E-02
   1 F= -.35743565E+03 E0= -.35743565E+03  d E =-.158530E-16
  in kB      -0.36931     5.13819    -0.93913    -0.01510    -0.14671    -0.20751
  largest force 21.8 meV/Å
point 15
DAV:  14    -0.357435687790E+03    0.27700E-07   -0.76489E-07  2000   0.152E-02
   1 F= -.35743569E+03 E0= -.35743569E+03  d E =-.188005E-16
  in kB      -0.37738     5.13664    -0.91281    -0.01815    -0.15114    -0.19711
  largest force 9.6 meV/Å
point 16
DAV:  14    -0.357435608734E+03    0.15901E-06   -0.26880E-06  2440   0.211E-02
   1 F= -.35743561E+03 E0= -.35743561E+03  d E =-.169660E-16
  in kB      -0.34474     5.18182    -0.87125    -0.03953    -0.15123    -0.19896
  largest force 5.0 meV/Å
point 17
DAV:  14    -0.357435511297E+03   -0.11591E-06   -0.13282E-06  2216   0.152E-02
   1 F= -.35743551E+03 E0= -.35743551E+03  d E =-.629584E-16
  in kB      -0.38976     5.16223    -0.91736    -0.03144    -0.17280    -0.19930
  largest force 14.5 meV/Å
point 18
DAV:  14    -0.357435632230E+03   -0.10588E-06   -0.11284E-06  2192   0.143E-02
   1 F= -.35743563E+03 E0= -.35743563E+03  d E =-.402251E-16
  in kB      -0.35097     5.18388    -0.88871    -0.03236    -0.16682    -0.19732
  largest force 9.1 meV/Å
point 19
DAV:  14    -0.357435609397E+03   -0.73756E-07   -0.54292E-07  2000   0.150E-02
   1 F= -.35743561E+03 E0= -.35743561E+03  d E =-.282078E-16
  in kB      -0.36088     5.16706    -0.88766    -0.03875    -0.15298    -0.19689
  largest force 14.7 meV/Å
point 20
DAV:  14    -0.357435609647E+03   -0.66284E-08   -0.74840E-08  1784   0.546E-03
   1 F= -.35743561E+03 E0= -.35743561E+03  d E =-.320895E-16
  in kB      -0.36377     5.16418    -0.89037    -0.03891    -0.15299    -0.19723
  largest force 8.3 meV/Å
```

The last point's cell, positions and forces are:

```
  volume of cell :      540.73
      direct lattice vectors                 reciprocal lattice vectors
     7.425159000  0.002447900 -0.014319800     0.134698516 -0.053044085  0.001958758
     2.697492400  6.849434100 -0.013405500    -0.000133759  0.145963231 -0.044405669
     1.119073900  3.234184100 10.627523100     0.000181328  0.000112644  0.094041929

 POSITION                                       TOTAL-FORCE (eV/Angst)
 -----------------------------------------------------------------------------------
      5.03807      5.89569      8.97607         0.001257      0.000980      0.001655
      8.93645      6.01117      5.26217         0.000151      0.003290     -0.002292
      3.58616      7.20743      6.89877        -0.004053     -0.002238      0.002205
      1.81720      3.48691      4.61387         0.000650     -0.000486     -0.000934
      3.98900      5.33428      4.48946         0.001998     -0.002472      0.003382
      7.57476      5.42319      1.78935        -0.000195      0.001858     -0.000736
      7.92151      2.88621      1.18806         0.001937      0.000274     -0.001990
      3.25400      7.68509      9.91820         0.002513      0.002474      0.001576
      5.42294      3.52475      1.83662        -0.000182      0.000059      0.000634
      7.92058      2.83950      8.09741         0.001532      0.000308     -0.000781
      4.34949      2.92986      5.51377        -0.004062      0.000148     -0.000153
      6.84596      5.10935      7.11700         0.001240      0.001081     -0.000323
      6.67770      7.22294      4.63892         0.001251     -0.001312     -0.001483
      6.50679      1.70249      4.61837         0.000527      0.001058      0.002356
      2.73218      1.62893      1.88739        -0.001202      0.000479     -0.001803
      5.00457      5.95031      0.90243        -0.000070      0.000338     -0.000076
      7.21423      4.65208     10.16997         0.002259     -0.000575      0.001170
      2.90849      7.18824      1.94775        -0.000625      0.001805      0.001619
      5.20752      1.04745      2.32121         0.000625      0.001065     -0.000451
      4.21056      7.84164      4.22675         0.000818     -0.000579      0.001021
      2.79843      4.42590      2.06684         0.000459      0.001786      0.000425
      6.61198      4.44373      4.31465         0.001759     -0.002367     -0.000000
      2.98623      4.13697      8.55449        -0.006151     -0.005160     -0.002148
      7.28991      8.55947      8.53191        -0.005161     -0.002925     -0.000523
      4.56402      7.97880      8.46196         0.004119      0.000782     -0.001828
      6.55993      4.36309      0.41747         0.000406      0.000949     -0.000180
      2.91237      4.50751      5.94221        -0.002750      0.001323      0.000822
      6.14879      4.00598      8.60808         0.002298     -0.000219     -0.000597
      1.38754      1.04122      0.52035         0.003048     -0.004434      0.001177
      8.01457      7.78742      6.02796        -0.004397      0.002711     -0.001746
 -----------------------------------------------------------------------------------
    total drift:                               -0.004104     -0.008185      0.006838
```

Strain 3 is ε₃ = 1%.

```
point 1
DAV:  20    -0.357431346716E+03   -0.69664E-06   -0.59819E-06  2720   0.212E-02
   1 F= -.35743135E+03 E0= -.35743135E+03  d E =-.218426E-33
  in kB      -6.90448    -5.90067   -14.76344    -1.33821     0.17388     0.17589
  largest force 221.8 meV/Å
point 2
DAV:  17    -0.357442629233E+03   -0.68955E-06   -0.54239E-06  3160   0.417E-02
   1 F= -.35744263E+03 E0= -.35744263E+03  d E =-.910312E-18
  in kB      -3.96831    -3.98533    -8.06359    -0.01727    -0.02596    -0.11845
  largest force 18.5 meV/Å
point 3
DAV:  17    -0.357442224057E+03   -0.24497E-06   -0.10501E-05  3400   0.393E-02
   1 F= -.35744222E+03 E0= -.35744222E+03  d E =-.137881E-15
  in kB      -3.89361    -3.81145    -7.70341    -0.08951     0.00461    -0.01536
  largest force 28.3 meV/Å
point 4
DAV:  15    -0.357442756948E+03   -0.73886E-06   -0.58805E-06  3208   0.237E-02
   1 F= -.35744276E+03 E0= -.35744276E+03  d E =-.551798E-13
  in kB      -4.07934    -4.10539    -8.08729     0.01253    -0.02260    -0.10669
  largest force 13.2 meV/Å
point 5
DAV:  15    -0.357442756718E+03   -0.23082E-06   -0.31535E-06  2768   0.191E-02
   1 F= -.35744276E+03 E0= -.35744276E+03  d E =-.190321E-28
  in kB      -4.20292    -4.23227    -8.24871     0.01866     0.02337    -0.05195
  largest force 15.6 meV/Å
point 6
DAV:  14    -0.357443025415E+03   -0.29911E-06   -0.76289E-07  2024   0.221E-02
   1 F= -.35744303E+03 E0= -.35744303E+03  d E =-.399554E-25
  in kB      -4.04132    -4.04204    -8.17232    -0.01917     0.03229    -0.03885
  largest force 18.1 meV/Å
point 7
DAV:  15    -0.357442479798E+03    0.28880E-06   -0.43378E-06  3144   0.305E-02
   1 F= -.35744248E+03 E0= -.35744248E+03  d E =-.197651E-23
  in kB      -3.82862    -3.72587    -7.93414    -0.08118     0.03294    -0.08087
  largest force 41.5 meV/Å
point 8
DAV:  14    -0.357443016160E+03   -0.99439E-06   -0.11129E-05  3336   0.216E-02
   1 F= -.35744302E+03 E0= -.35744302E+03  d E =-.421765E-24
  in kB      -4.01362    -3.97094    -8.09798    -0.04414     0.03627    -0.03985
  largest force 23.1 meV/Å
point 9
DAV:  14    -0.357442573491E+03    0.73609E-06   -0.15537E-06  2472   0.228E-02
   1 F= -.35744257E+03 E0= -.35744257E+03  d E =-.658310E-25
  in kB      -4.14220    -4.09722    -8.15540    -0.03751     0.05147     0.02677
  largest force 21.5 meV/Å
point 10
DAV:  14    -0.357443040741E+03    0.85034E-07   -0.92034E-07  2256   0.196E-02
   1 F= -.35744304E+03 E0= -.35744304E+03  d E =-.946546E-24
  in kB      -3.97756    -3.98099    -8.11533    -0.02466     0.02005    -0.05225
  largest force 8.6 meV/Å
point 11
DAV:  14    -0.357442971713E+03   -0.29337E-07   -0.59539E-07  2000   0.162E-02
   1 F= -.35744297E+03 E0= -.35744297E+03  d E =-.546363E-24
  in kB      -3.96856    -4.01371    -8.15475    -0.02826     0.01060    -0.04742
  largest force 9.6 meV/Å
point 12
DAV:  14    -0.357443012549E+03    0.40229E-07   -0.62413E-07  2000   0.159E-02
   1 F= -.35744301E+03 E0= -.35744301E+03  d E =-.125348E-23
  in kB      -3.92698    -3.90190    -8.16648    -0.06995     0.04070    -0.01929
  largest force 9.8 meV/Å
point 13
DAV:  14    -0.357442870422E+03   -0.42543E-07   -0.71140E-07  2096   0.146E-02
   1 F= -.35744287E+03 E0= -.35744287E+03  d E =-.882490E-23
  in kB      -3.85119    -3.74498    -8.16923    -0.07312     0.08128     0.03633
  largest force 15.3 meV/Å
point 14
DAV:  14    -0.357443010239E+03   -0.14043E-08   -0.96959E-07  2000   0.178E-02
   1 F= -.35744301E+03 E0= -.35744301E+03  d E =-.331871E-23
  in kB      -3.89834    -3.87110    -8.13505    -0.04914     0.04739    -0.00437
  largest force 28.1 meV/Å
point 15
DAV:  14    -0.357443018789E+03    0.22646E-06   -0.81968E-07  2000   0.165E-02
   1 F= -.35744302E+03 E0= -.35744302E+03  d E =-.779218E-23
  in kB      -3.88846    -3.88823    -8.06313     0.00384     0.03240    -0.00998
  largest force 16.6 meV/Å
point 16
DAV:  14    -0.357443025566E+03    0.75173E-06   -0.12622E-06  2216   0.241E-02
   1 F= -.35744303E+03 E0= -.35744303E+03  d E =-.299861E-23
  in kB      -3.91330    -3.86022    -8.16852    -0.10510     0.05935    -0.03526
  largest force 4.8 meV/Å
point 17
DAV:  14    -0.357443024893E+03   -0.17069E-07   -0.17828E-07  1880   0.682E-03
   1 F= -.35744302E+03 E0= -.35744302E+03  d E =-.308929E-23
  in kB      -3.87440    -3.82208    -8.11481    -0.10281     0.05749    -0.03379
  largest force 17.8 meV/Å
```

The last point's cell, positions and forces are:

```
  volume of cell :      551.66
      direct lattice vectors                 reciprocal lattice vectors
     7.425159000  0.002472600 -0.014463000     0.134698515 -0.052513644  0.001939364
     2.697492400  6.918620300 -0.013539600    -0.000133759  0.144503599 -0.043966009
     1.119073900  3.266852600 10.733798300     0.000181328  0.000111518  0.093110821

 POSITION                                       TOTAL-FORCE (eV/Angst)
 -----------------------------------------------------------------------------------
      5.04739      5.91858      8.97567        -0.000091     -0.000355      0.000209
      8.92864      6.09823      5.33126        -0.000668      0.000704      0.002412
      3.57606      7.30242      6.97998         0.000244      0.001296      0.000827
      1.80361      3.54868      4.66489         0.000302      0.000714      0.000906
      3.97490      5.40297      4.56986         0.000401      0.001114      0.000256
      7.58888      5.47332      1.80073        -0.001066     -0.000642     -0.000074
      7.92358      2.91438      1.17096         0.000245     -0.000061     -0.002094
      3.29722      7.68057     10.03061         0.001405      0.003662      0.001342
      5.43166      3.57610      1.83863         0.001032     -0.001094     -0.000356
      7.93749      2.82614      8.26980        -0.002009      0.000443     -0.001046
      4.32646      2.97589      5.59467        -0.001795     -0.000106     -0.001642
      6.90262      5.07044      7.18770        -0.000736      0.001767     -0.000610
      6.67312      7.31986      4.67785         0.001333     -0.000269      0.000627
      6.48583      1.74155      4.66239         0.000046     -0.001735     -0.000242
      2.73423      1.65929      1.90135        -0.000490      0.000345     -0.001887
      5.02978      6.03116      0.90129         0.000326      0.000778      0.000755
      7.18378      4.68853     10.26163         0.000399      0.001073      0.000175
      2.92626      7.27221      1.95560        -0.001423      0.001211     -0.000345
      5.21600      1.06666      2.32523         0.001140     -0.000223     -0.000796
      4.19637      7.93760      4.27238        -0.000034     -0.000371      0.000158
      2.80743      4.48379      2.09853         0.002485     -0.001793     -0.000548
      6.59659      4.51133      4.35623         0.004611     -0.002397      0.000820
      2.94815      4.16390      8.63780        -0.006608      0.003329     -0.003514
      7.27267      8.65602      8.61566         0.011298     -0.011828      0.006891
      4.57173      8.02202      8.55493        -0.002830     -0.002552     -0.001607
      6.57301      4.41963      0.42023        -0.000745      0.000810      0.002426
      2.88360      4.56725      6.01189        -0.001978      0.001578     -0.001317
      6.15074      4.02054      8.68896        -0.002072      0.001194      0.001354
      1.40498      1.05866      0.52398        -0.001227      0.002325      0.000730
      7.99915      7.89285      6.07740        -0.001495      0.001084     -0.003807
 -----------------------------------------------------------------------------------
    total drift:                                0.008438     -0.013326      0.015990
```

Strain 3 reversed is ε₃ = −1%.

```
point 1
DAV:  20    -0.357426050458E+03   -0.43280E-06   -0.97974E-06  3368   0.243E-02
   1 F= -.35742605E+03 E0= -.35742605E+03  d E =-.134533E-16
  in kB       2.62821     1.14489    11.00009     1.86215    -0.16599    -0.17458
  largest force 227.6 meV/Å
point 2
DAV:  16    -0.357437685911E+03    0.60019E-06   -0.78439E-06  3400   0.333E-02
   1 F= -.35743769E+03 E0= -.35743769E+03  d E =-.504184E-25
  in kB      -0.78957    -1.09308     3.48333     0.41459     0.06838     0.15756
  largest force 30.0 meV/Å
point 3
DAV:  15    -0.357436833388E+03    0.11437E-05   -0.14964E-05  3576   0.310E-02
   1 F= -.35743683E+03 E0= -.35743683E+03  d E =-.336445E-21
  in kB      -0.76862    -1.10250     2.41151     0.46908     0.11948     0.15534
  largest force 27.1 meV/Å
point 4
DAV:  16    -0.357437986087E+03    0.74496E-06   -0.41350E-06  2832   0.272E-02
   1 F= -.35743799E+03 E0= -.35743799E+03  d E =-.660610E-20
  in kB      -0.83330    -1.06480     3.17735     0.30744     0.08323     0.14704
  largest force 18.1 meV/Å
point 5
DAV:  15    -0.357437381691E+03   -0.11051E-05   -0.85511E-06  3712   0.273E-02
   1 F= -.35743738E+03 E0= -.35743738E+03  d E =-.882844E-19
  in kB      -0.59687    -0.89758     3.53739     0.42335     0.02598     0.03590
  largest force 33.2 meV/Å
point 6
DAV:  15    -0.357438178693E+03   -0.47890E-06   -0.60449E-06  2928   0.246E-02
   1 F= -.35743818E+03 E0= -.35743818E+03  d E =-.555630E-19
  in kB      -0.61436    -0.85128     3.47692     0.31919     0.06365     0.12045
  largest force 36.2 meV/Å
point 7
DAV:  14    -0.357438166347E+03    0.11443E-06   -0.10332E-06  2024   0.170E-02
   1 F= -.35743817E+03 E0= -.35743817E+03  d E =-.331673E-18
  in kB      -0.66397    -0.96814     3.53797     0.33484     0.03487     0.11535
  largest force 16.5 meV/Å
point 8
DAV:  24    -0.357438074521E+03    0.50417E-06   -0.67644E-06  3184   0.419E-02
   1 F= -.35743807E+03 E0= -.35743807E+03  d E =-.828874E-18
  in kB      -0.62355    -0.95056     3.80096     0.34957    -0.00354     0.09772
  largest force 30.6 meV/Å
point 9
DAV:  14    -0.357438169106E+03    0.77140E-07   -0.66965E-06  3160   0.236E-02
   1 F= -.35743817E+03 E0= -.35743817E+03  d E =-.679115E-18
  in kB      -0.71525    -1.01011     3.57663     0.33903     0.02007     0.10291
  largest force 20.6 meV/Å
point 10
DAV:  14    -0.357437763196E+03    0.31995E-06   -0.31659E-06  2768   0.184E-02
   1 F= -.35743776E+03 E0= -.35743776E+03  d E =-.237501E-19
  in kB      -1.11435    -1.22410     3.38087     0.37571     0.00464     0.03426
  largest force 65.3 meV/Å
point 11
DAV:  14    -0.357438221973E+03    0.47643E-07   -0.74642E-07  2136   0.182E-02
   1 F= -.35743822E+03 E0= -.35743822E+03  d E =-.749247E-18
  in kB      -0.64958    -0.96047     3.60177     0.35405     0.02585     0.11165
  largest force 8.9 meV/Å
point 12
DAV:  14    -0.357438222206E+03    0.98662E-08   -0.62436E-07  2000   0.166E-02
   1 F= -.35743822E+03 E0= -.35743822E+03  d E =-.109621E-17
  in kB      -0.67593    -0.99736     3.60052     0.38863     0.01901     0.10097
  largest force 20.3 meV/Å
point 13
DAV:  14    -0.357438239923E+03   -0.48873E-07   -0.45648E-07  2000   0.132E-02
   1 F= -.35743824E+03 E0= -.35743824E+03  d E =-.858675E-18
  in kB      -0.70566    -0.99282     3.58021     0.35814     0.01383     0.09683
  largest force 7.3 meV/Å
point 14
DAV:  14    -0.357438251731E+03    0.32240E-07   -0.44548E-07  2000   0.131E-02
   1 F= -.35743825E+03 E0= -.35743825E+03  d E =-.475010E-18
  in kB      -0.70981    -0.98593     3.57484     0.35543     0.01748     0.09131
  largest force 9.8 meV/Å
point 15
DAV:  14    -0.357438255576E+03   -0.10001E-06   -0.20331E-06  2160   0.147E-02
   1 F= -.35743826E+03 E0= -.35743826E+03  d E =-.339126E-18
  in kB      -0.73732    -1.01293     3.54021     0.36673     0.01860     0.08996
  largest force 22.3 meV/Å
point 16
DAV:  14    -0.357437657424E+03   -0.50948E-06   -0.47326E-06  3048   0.321E-02
   1 F= -.35743766E+03 E0= -.35743766E+03  d E =-.903397E-20
  in kB      -0.97825    -1.19910     3.26709     0.42761     0.03205     0.05172
  largest force 39.6 meV/Å
point 17
DAV:  14    -0.357438260687E+03    0.26896E-06   -0.44558E-06  2936   0.255E-02
   1 F= -.35743826E+03 E0= -.35743826E+03  d E =-.271301E-18
  in kB      -0.75819    -1.02868     3.50868     0.35374     0.01991     0.07858
  largest force 14.4 meV/Å
point 18
DAV:  14    -0.357438238324E+03   -0.22657E-06   -0.78534E-07  2024   0.155E-02
   1 F= -.35743824E+03 E0= -.35743824E+03  d E =-.416281E-18
  in kB      -0.68508    -0.92965     3.60647     0.31476     0.01258     0.07853
  largest force 9.6 meV/Å
point 19
DAV:  14    -0.357438245876E+03   -0.10255E-05   -0.12864E-06  2320   0.193E-02
   1 F= -.35743825E+03 E0= -.35743825E+03  d E =-.112384E-17
  in kB      -0.62482    -0.90610     3.65580     0.34760     0.02134     0.08796
  largest force 63.3 meV/Å
point 20
DAV:  14    -0.357438240044E+03   -0.15178E-07   -0.19677E-07  1904   0.609E-03
   1 F= -.35743824E+03 E0= -.35743824E+03  d E =-.114955E-17
  in kB      -0.70150    -0.98507     3.58463     0.35398     0.01370     0.09444
  largest force 11.2 meV/Å
```

The last point's cell, positions and forces are:

```
  volume of cell :      540.73
      direct lattice vectors                 reciprocal lattice vectors
     7.425159000  0.002472600 -0.014176600     0.134698515 -0.052513644  0.001978543
     2.697492400  6.918620300 -0.013271400    -0.000133759  0.144503599 -0.044854211
     1.119073900  3.266852600 10.521247900     0.000181328  0.000111517  0.094991847

 POSITION                                       TOTAL-FORCE (eV/Angst)
 -----------------------------------------------------------------------------------
      5.05293      5.94678      8.85929        -0.000449      0.000008     -0.000012
      8.94431      6.09328      5.19012        -0.000363      0.000209     -0.000618
      3.56166      7.28052      6.82761        -0.000609      0.000656     -0.000332
      1.79197      3.54468      4.54312         0.000346     -0.000330      0.000418
      3.99513      5.39712      4.44544         0.000177     -0.000840      0.000024
      7.60551      5.46594      1.77046         0.000344     -0.000791      0.000721
      7.91796      2.90210      1.18447        -0.000484     -0.000050      0.000942
      3.24132      7.71027      9.82495        -0.000613      0.000500      0.000335
      5.42460      3.56600      1.80974        -0.000233     -0.000924      0.000588
      7.91843      2.84149      8.04868        -0.000345      0.000432      0.000007
      4.30450      2.95413      5.44587        -0.000160      0.000661      0.000299
      6.90115      5.13439      7.04768        -0.001628      0.000365     -0.000474
      6.67643      7.28912      4.57068        -0.000413     -0.000508      0.000647
      6.49416      1.73892      4.55925         0.000272     -0.000290     -0.000322
      2.73760      1.66243      1.90007        -0.000305     -0.000636     -0.000510
      5.04207      6.03517      0.90917        -0.000721      0.000256      0.000535
      7.20551      4.68298     10.08706        -0.001395      0.000855      0.000010
      2.92376      7.25388      1.95747        -0.000261     -0.000519     -0.000051
      5.21537      1.05710      2.26302        -0.000973      0.000378     -0.000342
      4.20808      7.93346      4.22160        -0.000708      0.000510     -0.000162
      2.81471      4.47361      2.03858        -0.001205      0.000877      0.000429
      6.60111      4.49342      4.26847        -0.001050      0.000684     -0.000068
      2.95674      4.20769      8.47186         0.010935     -0.002522     -0.000168
      7.25807      8.68361      8.44158         0.003484     -0.001090     -0.000736
      4.55576      8.04127      8.38243        -0.001943      0.001751      0.000992
      6.58634      4.39995      0.40694         0.000023     -0.000286      0.000851
      2.89373      4.55666      5.86919        -0.000030      0.000272     -0.002738
      6.14911      4.04289      8.51900        -0.001634      0.001325     -0.000277
      1.40514      1.04649      0.54024        -0.000773     -0.000828     -0.000114
      8.00878      7.86525      5.95680         0.000715     -0.000126      0.000128
 -----------------------------------------------------------------------------------
    total drift:                                0.009215     -0.017252      0.004239
```

Strain 4 is ε₄ = 1.5%.

```
point 1
DAV:  20    -0.357438905160E+03   -0.10485E-05   -0.13758E-05  3344   0.224E-02
   1 F= -.35743891E+03 E0= -.35743891E+03  d E =-.200834E-47
  in kB      -2.42050    -2.25200    -2.03904     0.21173    -4.62014    -2.57215
  largest force 212.8 meV/Å
point 2
DAV:  17    -0.357448368256E+03   -0.52532E-06   -0.67927E-06  2816   0.285E-02
   1 F= -.35744837E+03 E0= -.35744837E+03  d E =-.208922E-24
  in kB      -2.33443    -2.24364    -2.34646    -0.00077    -0.84591    -0.43646
  largest force 22.7 meV/Å
point 3
DAV:  17    -0.357448350482E+03   -0.36255E-06   -0.29787E-06  2784   0.197E-02
   1 F= -.35744835E+03 E0= -.35744835E+03  d E =-.461439E-18
  in kB      -2.32270    -2.23428    -2.40048    -0.01739    -0.54582     0.08998
  largest force 52.6 meV/Å
point 4
DAV:  37    -0.357439383528E+03   -0.38082E-07   -0.14372E-05  3112   0.305E-02
   1 F= -.35743938E+03 E0= -.35743938E+03  d E =-.204162E-14
  in kB      -1.79124    -1.87912    -2.96596     0.08811     0.02195     1.46339
  largest force 106.9 meV/Å
point 5
DAV:  21    -0.357447569985E+03    0.34708E-06   -0.14806E-06  2280   0.209E-02
   1 F= -.35744757E+03 E0= -.35744757E+03  d E =-.933684E-15
  in kB      -2.34311    -2.23922    -2.48805    -0.02528    -0.62742     0.26429
  largest force 27.9 meV/Å
point 6
DAV:  14    -0.357448271772E+03   -0.62706E-06   -0.10166E-05  3672   0.349E-02
   1 F= -.35744827E+03 E0= -.35744827E+03  d E =-.330905E-15
  in kB      -2.36755    -2.29534    -2.47155    -0.02500    -0.69557    -0.01393
  largest force 11.3 meV/Å
point 7
DAV:  14    -0.357448376336E+03   -0.85354E-07   -0.76285E-07  2048   0.173E-02
   1 F= -.35744838E+03 E0= -.35744838E+03  d E =-.307178E-15
  in kB      -2.39804    -2.32330    -2.49647    -0.02307    -0.67845    -0.06186
  largest force 9.9 meV/Å
point 8
DAV:  14    -0.357448464732E+03   -0.28143E-07   -0.74398E-07  2000   0.169E-02
   1 F= -.35744846E+03 E0= -.35744846E+03  d E =-.739621E-15
  in kB      -2.32344    -2.27838    -2.41500    -0.02704    -0.83129    -0.16138
  largest force 25.9 meV/Å
point 9
DAV:  14    -0.357448385939E+03   -0.66982E-07   -0.64027E-07  2000   0.169E-02
   1 F= -.35744839E+03 E0= -.35744839E+03  d E =-.138440E-14
  in kB      -2.34460    -2.31528    -2.37512    -0.02337    -0.92344    -0.22195
  largest force 12.3 meV/Å
point 10
DAV:  14    -0.357448306361E+03   -0.87253E-07   -0.64095E-07  2168   0.170E-02
   1 F= -.35744831E+03 E0= -.35744831E+03  d E =-.214985E-14
  in kB      -2.35354    -2.28063    -2.30510    -0.01097    -0.86165    -0.16206
  largest force 17.0 meV/Å
point 11
DAV:  14    -0.357448451517E+03   -0.19944E-06   -0.10203E-06  2104   0.174E-02
   1 F= -.35744845E+03 E0= -.35744845E+03  d E =-.166871E-14
  in kB      -2.37586    -2.30501    -2.36050    -0.00818    -0.81308    -0.12154
  largest force 15.7 meV/Å
point 12
DAV:  14    -0.357448425140E+03   -0.64239E-07   -0.53340E-07  2000   0.144E-02
   1 F= -.35744843E+03 E0= -.35744843E+03  d E =-.159432E-14
  in kB      -2.38310    -2.26717    -2.33061     0.00111    -0.68873    -0.00111
  largest force 16.2 meV/Å
point 13
DAV:  14    -0.357448309272E+03    0.12415E-06   -0.79724E-07  2096   0.222E-02
   1 F= -.35744831E+03 E0= -.35744831E+03  d E =-.179189E-14
  in kB      -2.44671    -2.19544    -2.33107     0.02115    -0.70772    -0.03008
  largest force 23.2 meV/Å
point 14
DAV:  14    -0.357448457855E+03   -0.75546E-07   -0.66524E-07  2000   0.153E-02
   1 F= -.35744846E+03 E0= -.35744846E+03  d E =-.119562E-14
  in kB      -2.41771    -2.26706    -2.36932    -0.01503    -0.74293    -0.03958
  largest force 19.2 meV/Å
point 15
DAV:  14    -0.357448502984E+03   -0.11347E-06   -0.16441E-06  2136   0.165E-02
   1 F= -.35744850E+03 E0= -.35744850E+03  d E =-.740464E-15
  in kB      -2.46188    -2.29950    -2.45261    -0.03865    -0.84737    -0.17804
  largest force 21.7 meV/Å
point 16
DAV:  14    -0.357448441540E+03    0.35155E-06   -0.14131E-06  2120   0.169E-02
   1 F= -.35744844E+03 E0= -.35744844E+03  d E =-.523870E-15
  in kB      -2.47714    -2.29268    -2.49431    -0.04894    -1.00952    -0.40773
  largest force 20.0 meV/Å
point 17
DAV:  14    -0.357448266199E+03    0.13350E-06   -0.90774E-07  2216   0.167E-02
   1 F= -.35744827E+03 E0= -.35744827E+03  d E =-.198828E-15
  in kB      -2.48195    -2.32254    -2.58032    -0.07886    -0.97375    -0.36162
  largest force 41.2 meV/Å
point 18
DAV:  14    -0.357448481862E+03    0.10515E-06   -0.87797E-07  2096   0.404E-02
   1 F= -.35744848E+03 E0= -.35744848E+03  d E =-.922782E-15
  in kB      -2.37220    -2.20351    -2.36953    -0.01474    -0.90297    -0.26700
  largest force 35.6 meV/Å
point 19
DAV:  14    -0.357448451555E+03    0.66868E-06   -0.17648E-06  2552   0.248E-02
   1 F= -.35744845E+03 E0= -.35744845E+03  d E =-.214405E-14
  in kB      -2.36016    -2.28997    -2.34394    -0.00889    -0.81286    -0.12294
  largest force 6.3 meV/Å
point 20
DAV:  14    -0.357448451527E+03   -0.10252E-07   -0.99170E-08  1928   0.570E-03
   1 F= -.35744845E+03 E0= -.35744845E+03  d E =-.221120E-14
  in kB      -2.36039    -2.28596    -2.34730    -0.00836    -0.81487    -0.12242
  largest force 15.3 meV/Å
point 21
DAV:  16    -0.357448439489E+03   -0.11246E-05   -0.96028E-06  4680   0.258E-02
   1 F= -.35744844E+03 E0= -.35744844E+03  d E =-.705887E-23
  in kB      -2.39271    -2.32025    -2.38472    -0.00717    -0.81447    -0.12203
  largest force 13.3 meV/Å
point 22
DAV:  18    -0.357448669285E+03    0.93855E-06   -0.74665E-06  3645   0.191E-02
   1 F= -.35744867E+03 E0= -.35744867E+03  d E =-.216449E-16
  in kB      -2.36846    -2.25420    -2.39991     0.00802    -0.75261    -0.18177
  largest force 13.1 meV/Å
point 23
DAV:  18    -0.357445034741E+03   -0.26044E-06   -0.72521E-06  4200   0.176E-02
   1 F= -.35744503E+03 E0= -.35744503E+03  d E =-.125668E-15
  in kB      -2.08159    -1.84654    -2.90221     0.11492    -0.58814    -0.29427
  largest force 75.9 meV/Å
point 24
DAV:  16    -0.357448612840E+03    0.80498E-06   -0.13768E-05  4725   0.263E-02
   1 F= -.35744861E+03 E0= -.35744861E+03  d E =-.380980E-14
  in kB      -2.40417    -2.26170    -2.45948     0.01151    -0.75761    -0.20542
  largest force 66.9 meV/Å
point 25
DAV:  14    -0.357448705134E+03    0.22633E-06   -0.34002E-07  2250   0.105E-02
   1 F= -.35744871E+03 E0= -.35744871E+03  d E =-.417999E-14
  in kB      -2.39580    -2.26149    -2.41314     0.00798    -0.78299    -0.18728
  largest force 22.5 meV/Å
point 26
DAV:  15    -0.357448456075E+03    0.32435E-06   -0.82545E-07  2430   0.162E-02
   1 F= -.35744846E+03 E0= -.35744846E+03  d E =-.458186E-15
  in kB      -2.55690    -2.40739    -2.43881    -0.05049    -0.78675    -0.21126
  largest force 17.7 meV/Å
point 27
DAV:  14    -0.357448706847E+03   -0.19005E-07   -0.69830E-07  2250   0.137E-02
   1 F= -.35744871E+03 E0= -.35744871E+03  d E =-.360564E-14
  in kB      -2.41983    -2.29755    -2.38886    -0.01101    -0.78896    -0.18712
  largest force 6.2 meV/Å
point 28
DAV:  14    -0.357448597141E+03   -0.79664E-07   -0.52169E-07  2250   0.126E-02
   1 F= -.35744860E+03 E0= -.35744860E+03  d E =-.155356E-13
  in kB      -2.43895    -2.38162    -2.46936    -0.00074    -0.79908    -0.16020
  largest force 9.2 meV/Å
point 29
DAV:  14    -0.357448712430E+03   -0.16589E-08   -0.34974E-07  2250   0.114E-02
   1 F= -.35744871E+03 E0= -.35744871E+03  d E =-.680458E-14
  in kB      -2.40688    -2.29547    -2.40310     0.00310    -0.79076    -0.17847
  largest force 4.3 meV/Å
point 30
DAV:  14    -0.357448694064E+03   -0.11583E-07   -0.20807E-07  2250   0.795E-03
   1 F= -.35744869E+03 E0= -.35744869E+03  d E =-.114852E-13
  in kB      -2.36303    -2.26522    -2.40924     0.01637    -0.78690    -0.16499
  largest force 9.1 meV/Å
point 31
DAV:  14    -0.357448712321E+03   -0.95461E-08   -0.20176E-07  2250   0.852E-03
   1 F= -.35744871E+03 E0= -.35744871E+03  d E =-.720549E-14
  in kB      -2.41577    -2.30527    -2.41064     0.00108    -0.78949    -0.17758
  largest force 4.8 meV/Å
point 32
DAV:  14    -0.357448712453E+03   -0.17841E-07   -0.36642E-08  2250   0.398E-03
   1 F= -.35744871E+03 E0= -.35744871E+03  d E =-.732054E-14
  in kB      -2.41815    -2.30764    -2.41312     0.00135    -0.79022    -0.17789
  largest force 2.4 meV/Å
```

The last point's cell, positions and forces are:

```
  volume of cell :      546.16
      direct lattice vectors                 reciprocal lattice vectors
     7.425159000  0.002365200 -0.014301300     0.134698515 -0.052531289  0.002352742
     2.697492400  6.918519800  0.038484200    -0.000133759  0.144844789 -0.045492004
     1.119073900  3.346559000 10.652024500     0.000181328 -0.000593831  0.094046383

 POSITION                                       TOTAL-FORCE (eV/Angst)
 -----------------------------------------------------------------------------------
      5.04711      5.99156      8.95752        -0.000069      0.000085      0.000108
      8.92818      6.15366      5.30445        -0.000260      0.000197      0.000341
      3.56459      7.36322      6.95934         0.000286      0.000178      0.000320
      1.78015      3.60086      4.63759         0.000208     -0.000356     -0.000094
      3.97147      5.45371      4.53858        -0.000009     -0.000117      0.000145
      7.61932      5.46517      1.82217         0.000045     -0.000282     -0.000227
      7.92675      2.89913      1.20043         0.000085      0.000175     -0.000036
      3.27451      7.75005      9.99108        -0.000074      0.000184      0.000187
      5.44382      3.57203      1.86690         0.000194     -0.000003     -0.000112
      7.92574      2.89770      8.18200         0.000315      0.000029      0.000117
      4.29914      3.01552      5.53892        -0.000508      0.000437      0.000576
      6.89810      5.17189      7.15168        -0.000039      0.000177     -0.000294
      6.66129      7.35731      4.68568        -0.000142      0.000058      0.000548
      6.47453      1.79548      4.61682        -0.000409     -0.000246      0.000332
      2.75017      1.66383      1.90331         0.000215      0.000031      0.000260
      5.06009      6.03702      0.95993        -0.000153      0.000663     -0.000088
      7.19016      4.73943     10.20800         0.000056     -0.000055     -0.000304
      2.94145      7.25745      2.01523        -0.000034     -0.000430     -0.000029
      5.23095      1.05811      2.30014        -0.000548     -0.000288     -0.000631
      4.18800      7.99068      4.30389         0.000088      0.000270     -0.000371
      2.82782      4.47606      2.10349         0.000396     -0.000573      0.000186
      6.58439      4.55707      4.34974        -0.000321     -0.001565     -0.001073
      2.94952      4.23698      8.58459         0.001642      0.001334     -0.000887
      7.26690      8.72683      8.58962        -0.000643     -0.001704      0.000055
      4.56251      8.09209      8.52719         0.000266      0.000458      0.000058
      6.59054      4.41245      0.45393        -0.000612      0.000455      0.002294
      2.87727      4.61311      5.97114         0.000438     -0.000821     -0.000530
      6.14742      4.09297      8.63371         0.000338      0.000704      0.000221
      1.41699      1.05352      0.53799        -0.000472     -0.000182      0.000684
      7.99307      7.92963      6.07663        -0.000280      0.001187     -0.001756
 -----------------------------------------------------------------------------------
    total drift:                                0.007800     -0.012055      0.004329
```

Strain 4 reversed is ε₄ = −1.5%.

```
point 1
DAV:  20    -0.357438738027E+03   -0.13058E-05   -0.12901E-05  3440   0.261E-02
   1 F= -.35743874E+03 E0= -.35743874E+03  d E =-.335348E-47
  in kB      -2.13108    -2.65890    -2.54597     0.20048     4.66236     2.59969
  largest force 207.2 meV/Å
point 2
DAV:  21    -0.357448133074E+03    0.73151E-06   -0.23200E-06  2408   0.284E-02
   1 F= -.35744813E+03 E0= -.35744813E+03  d E =-.685506E-28
  in kB      -2.31811    -2.71043    -2.29229     0.36151     0.96949     0.45111
  largest force 26.4 meV/Å
point 3
DAV:  24    -0.357445998222E+03    0.28709E-06   -0.30311E-06  2624   0.190E-02
   1 F= -.35744600E+03 E0= -.35744600E+03  d E =-.178686E-18
  in kB      -2.37107    -2.42422    -2.82028     0.22083     0.67655    -0.36617
  largest force 77.8 meV/Å
point 4
DAV:  16    -0.357448206735E+03   -0.36697E-06   -0.10125E-05  3208   0.290E-02
   1 F= -.35744821E+03 E0= -.35744821E+03  d E =-.183678E-16
  in kB      -2.32689    -2.68288    -2.41395     0.34621     1.07528     0.17278
  largest force 27.5 meV/Å
point 5
DAV:  14    -0.357447799919E+03   -0.12318E-05   -0.11796E-05  3752   0.270E-02
   1 F= -.35744780E+03 E0= -.35744780E+03  d E =-.217018E-16
  in kB      -2.40989    -2.71611    -2.47859     0.24932     1.45948     0.11899
  largest force 41.5 meV/Å
point 6
DAV:  14    -0.357448277383E+03    0.30737E-06   -0.14994E-06  2480   0.212E-02
   1 F= -.35744828E+03 E0= -.35744828E+03  d E =-.298739E-15
  in kB      -2.39599    -2.73794    -2.48334     0.29599     1.11356     0.21268
  largest force 20.1 meV/Å
point 7
DAV:  17    -0.357447729451E+03    0.53145E-06   -0.18257E-06  2296   0.192E-02
   1 F= -.35744773E+03 E0= -.35744773E+03  d E =-.125135E-14
  in kB      -2.55550    -2.87613    -2.72466     0.18993     0.78320     0.36864
  largest force 43.2 meV/Å
point 8
DAV:  15    -0.357448291137E+03   -0.99932E-06   -0.14681E-05  4344   0.329E-02
   1 F= -.35744829E+03 E0= -.35744829E+03  d E =-.406725E-14
  in kB      -2.44165    -2.75546    -2.52061     0.31505     1.00834     0.15200
  largest force 26.3 meV/Å
point 9
DAV:  14    -0.357448242436E+03   -0.16851E-07   -0.43916E-07  1976   0.118E-02
   1 F= -.35744824E+03 E0= -.35744824E+03  d E =-.132858E-13
  in kB      -2.38432    -2.68143    -2.46126     0.33145     0.87293     0.12705
  largest force 15.9 meV/Å
point 10
DAV:  14    -0.357448277448E+03    0.76852E-06   -0.28770E-06  2520   0.217E-02
   1 F= -.35744828E+03 E0= -.35744828E+03  d E =-.227365E-13
  in kB      -2.42100    -2.74972    -2.50011     0.33329     0.88060     0.20553
  largest force 19.4 meV/Å
point 11
DAV:  14    -0.357448245111E+03    0.37006E-07   -0.88559E-07  2176   0.172E-02
   1 F= -.35744825E+03 E0= -.35744825E+03  d E =-.285978E-13
  in kB      -2.42551    -2.83927    -2.53896     0.32375     1.00837     0.22278
  largest force 9.4 meV/Å
point 12
DAV:  15    -0.357448085000E+03    0.13188E-05   -0.16370E-06  2312   0.230E-02
   1 F= -.35744808E+03 E0= -.35744808E+03  d E =-.917694E-13
  in kB      -2.35180    -2.77868    -2.51023     0.34218     1.04466     0.21622
  largest force 21.3 meV/Å
point 13
DAV:  14    -0.357448243798E+03    0.14874E-05   -0.14421E-06  2232   0.190E-02
   1 F= -.35744824E+03 E0= -.35744824E+03  d E =-.937197E-13
  in kB      -2.41575    -2.80991    -2.51277     0.34455     0.97826     0.17078
  largest force 11.9 meV/Å
point 14
DAV:  14    -0.357448268386E+03   -0.15076E-07   -0.68087E-07  2016   0.144E-02
   1 F= -.35744827E+03 E0= -.35744827E+03  d E =-.150364E-12
  in kB      -2.38790    -2.71520    -2.50035     0.31327     0.93058     0.14456
  largest force 19.6 meV/Å
point 15
DAV:  14    -0.357448167200E+03    0.12164E-05   -0.23061E-06  2504   0.230E-02
   1 F= -.35744817E+03 E0= -.35744817E+03  d E =-.726564E-13
  in kB      -2.38565    -2.62328    -2.54854     0.23963     0.91522     0.18870
  largest force 30.1 meV/Å
point 16
DAV:  14    -0.357448300981E+03    0.46186E-06   -0.11243E-06  2104   0.258E-02
   1 F= -.35744830E+03 E0= -.35744830E+03  d E =-.216997E-12
  in kB      -2.38880    -2.71876    -2.51272     0.29457     0.96576     0.20281
  largest force 14.7 meV/Å
point 17
DAV:  14    -0.357448319920E+03   -0.47745E-07   -0.41327E-07  1976   0.117E-02
   1 F= -.35744832E+03 E0= -.35744832E+03  d E =-.188155E-12
  in kB      -2.39655    -2.71924    -2.52724     0.27666     0.94758     0.20782
  largest force 11.7 meV/Å
point 18
DAV:  14    -0.357448283123E+03    0.15278E-06   -0.11524E-06  2032   0.189E-02
   1 F= -.35744828E+03 E0= -.35744828E+03  d E =-.107628E-12
  in kB      -2.45266    -2.81110    -2.50562     0.30309     0.95736     0.23662
  largest force 19.6 meV/Å
point 19
DAV:  14    -0.357448245892E+03   -0.38089E-06   -0.81934E-07  2264   0.189E-02
   1 F= -.35744825E+03 E0= -.35744825E+03  d E =-.272740E-12
  in kB      -2.42699    -2.83958    -2.54272     0.32569     1.00828     0.22567
  largest force 21.2 meV/Å
point 20
DAV:  14    -0.357448245326E+03   -0.18641E-07   -0.12312E-07  1928   0.560E-03
   1 F= -.35744825E+03 E0= -.35744825E+03  d E =-.293196E-12
  in kB      -2.42220    -2.83632    -2.54149     0.32419     1.00622     0.22470
  largest force 15.1 meV/Å
point 21
DAV:  18    -0.357448243617E+03    0.24185E-06   -0.15323E-06  3090   0.177E-02
   1 F= -.35744824E+03 E0= -.35744824E+03  d E =-.716800E-25
  in kB      -2.43582    -2.85111    -2.56021     0.32474     1.00613     0.22404
  largest force 11.4 meV/Å
point 22
DAV:  15    -0.357448328233E+03   -0.12054E-06   -0.13214E-05  4200   0.264E-02
   1 F= -.35744833E+03 E0= -.35744833E+03  d E =-.133619E-20
  in kB      -2.42231    -2.74544    -2.44434     0.31377     0.91385     0.18362
  largest force 30.3 meV/Å
point 23
DAV:  14    -0.357448338170E+03   -0.11976E-06   -0.37811E-07  2250   0.121E-02
   1 F= -.35744834E+03 E0= -.35744834E+03  d E =-.968714E-19
  in kB      -2.39908    -2.74298    -2.49293     0.35270     0.90001     0.19873
  largest force 15.8 meV/Å
point 24
DAV:  14    -0.357448291197E+03    0.10803E-06   -0.59822E-07  2250   0.125E-02
   1 F= -.35744829E+03 E0= -.35744829E+03  d E =-.457976E-18
  in kB      -2.49426    -2.85171    -2.48125     0.33388     0.90503     0.20940
  largest force 6.4 meV/Å
point 25
DAV:  14    -0.357448190256E+03   -0.10356E-06   -0.80466E-07  2250   0.162E-02
   1 F= -.35744819E+03 E0= -.35744819E+03  d E =-.927791E-17
  in kB      -2.52888    -2.92522    -2.47495     0.37526     0.87826     0.20010
  largest force 12.4 meV/Å
point 26
DAV:  14    -0.357448306808E+03   -0.95053E-07   -0.38327E-07  2250   0.127E-02
   1 F= -.35744831E+03 E0= -.35744831E+03  d E =-.691269E-16
  in kB      -2.49472    -2.85593    -2.46419     0.34784     0.89622     0.20171
  largest force 8.5 meV/Å
point 27
DAV:  14    -0.357448298204E+03   -0.41109E-07   -0.26806E-07  2250   0.955E-03
   1 F= -.35744830E+03 E0= -.35744830E+03  d E =-.658945E-15
  in kB      -2.46643    -2.83199    -2.38927     0.38480     0.86247     0.18939
  largest force 19.4 meV/Å
point 28
DAV:  14    -0.357448267896E+03   -0.62922E-07   -0.56675E-07  2250   0.128E-02
   1 F= -.35744827E+03 E0= -.35744827E+03  d E =-.303073E-14
  in kB      -2.40405    -2.80356    -2.42418     0.40041     0.84251     0.22213
  largest force 15.1 meV/Å
point 29
DAV:  14    -0.357448152783E+03    0.40795E-06   -0.78367E-07  2340   0.128E-02
   1 F= -.35744815E+03 E0= -.35744815E+03  d E =-.189648E-14
  in kB      -2.37507    -2.81714    -2.57125     0.35352     0.84962     0.29871
  largest force 29.9 meV/Å
point 30
DAV:  14    -0.357448346108E+03   -0.62675E-07   -0.63359E-07  2250   0.177E-02
   1 F= -.35744835E+03 E0= -.35744835E+03  d E =-.679223E-14
  in kB      -2.41088    -2.80987    -2.49058     0.35747     0.88875     0.23068
  largest force 15.8 meV/Å
point 31
DAV:  14    -0.357448291273E+03   -0.70278E-07   -0.54334E-07  2250   0.121E-02
   1 F= -.35744829E+03 E0= -.35744829E+03  d E =-.482750E-14
  in kB      -2.45868    -2.81495    -2.44737     0.33194     0.90458     0.20952
  largest force 15.2 meV/Å
point 32
DAV:  14    -0.357448291695E+03   -0.83528E-08   -0.87921E-08  2250   0.504E-03
   1 F= -.35744829E+03 E0= -.35744829E+03  d E =-.767921E-14
  in kB      -2.48075    -2.83739    -2.46966     0.33322     0.90413     0.20954
  largest force 7.1 meV/Å
```

The last point's cell, positions and forces are:

```
  volume of cell :      546.16
      direct lattice vectors                 reciprocal lattice vectors
     7.425159000  0.002580000 -0.014338300     0.134698515 -0.052501907  0.001564993
     2.697492400  6.918720800 -0.065295200    -0.000133759  0.144178667 -0.043324329
     1.119073900  3.187146200 10.603021700     0.000181327  0.000816879  0.094048055

 POSITION                                       TOTAL-FORCE (eV/Angst)
 -----------------------------------------------------------------------------------
      5.04415      5.87360      8.88126         0.000273     -0.000524     -0.000716
      8.94385      6.04204      5.21515        -0.000430      0.000130      0.003237
      3.57402      7.22038      6.84532         0.000708      0.001245     -0.000750
      1.81901      3.49591      4.56916        -0.001027      0.001297      0.000245
      4.00021      5.34957      4.47585        -0.001266      0.001878      0.000088
      7.57977      5.47161      1.75325         0.000223     -0.000832      0.000413
      7.91657      2.91564      1.15521         0.000580     -0.000982     -0.002096
      3.26377      7.64833      9.87020         0.000721      0.000063      0.000564
      5.41708      3.57037      1.78787         0.000725     -0.000373      0.000481
      7.92329      2.76849      8.13373        -0.000236     -0.000412      0.001022
      4.33682      2.91923      5.50533         0.000258     -0.000665     -0.003947
      6.89109      5.03194      7.08277         0.000984      0.000287      0.001746
      6.68809      7.25856      4.56053         0.000728     -0.001273     -0.000544
      6.50611      1.68831      4.60262         0.001103     -0.001566     -0.000789
      2.72366      1.65892      1.89185         0.000583      0.001191     -0.000342
      5.01885      6.03024      0.85236        -0.001051     -0.002492      0.004281
      7.19507      4.63389     10.13996        -0.002732     -0.001815      0.000382
      2.91089      7.26839      1.89525        -0.000080      0.000831      0.000428
      5.20251      1.06503      2.28607         0.000255      0.000083     -0.000091
      4.21596      7.88392      4.18613         0.000173     -0.000024     -0.000411
      2.79994      4.48106      2.03603        -0.000609      0.000758     -0.000327
      6.61557      4.45190      4.27690         0.001677     -0.002629      0.000041
      2.94913      4.10338      8.52028        -0.001020      0.000017     -0.000034
      7.27097      8.59589      8.47095        -0.002424      0.003709      0.000568
      4.56292      7.96831      8.41154         0.000228      0.000513     -0.000108
      6.57093      4.40735      0.37844        -0.001803      0.001127     -0.001850
      2.89952      4.51840      5.90967         0.004666     -0.005325      0.000141
      6.14476      3.96852      8.57675         0.001213      0.003760     -0.002037
      1.39347      1.05198      0.52179         0.000475     -0.002134      0.000615
      8.01393      7.83553      5.95498        -0.002894      0.004155     -0.000208
 -----------------------------------------------------------------------------------
    total drift:                                0.002153      0.000993      0.007992
```

Strain 5 is ε₅ = 1.5%.

```
point 1
DAV:  19    -0.357433784878E+03   -0.13351E-05   -0.12996E-05  3560   0.243E-02
   1 F= -.35743378E+03 E0= -.35743378E+03  d E =-.196383E-25
  in kB      -2.07450    -2.45694    -1.89965     0.11359    -2.57484    -6.65814
  largest force 275.2 meV/Å
point 2
DAV:  20    -0.357448101223E+03    0.24812E-06   -0.10706E-06  2192   0.209E-02
   1 F= -.35744810E+03 E0= -.35744810E+03  d E =-.200844E-17
  in kB      -2.24010    -2.30513    -2.44397    -0.13766    -0.39882    -1.16214
  largest force 26.7 meV/Å
point 3
DAV:  12    -0.357448322072E+03   -0.11658E-05   -0.10566E-05  3392   0.258E-02
   1 F= -.35744832E+03 E0= -.35744832E+03  d E =-.593643E-15
  in kB      -2.23690    -2.20487    -2.52177    -0.11232    -0.10345    -0.78410
  largest force 38.6 meV/Å
point 4
DAV:  34    -0.357419043171E+03    0.41912E-06   -0.12198E-05  3032   0.254E-02
   1 F= -.35741904E+03 E0= -.35741904E+03  d E =-.720291E-22
  in kB      -1.71882    -1.15072    -3.46396     0.23536     2.05848     2.14656
  largest force 243.7 meV/Å
point 5
DAV:  34    -0.357447459402E+03   -0.10147E-05   -0.41274E-06  2816   0.301E-02
   1 F= -.35744746E+03 E0= -.35744746E+03  d E =-.865982E-12
  in kB      -2.17386    -1.94955    -2.67697    -0.24741     0.29941    -0.23110
  largest force 44.2 meV/Å
point 6
DAV:  15    -0.357448262662E+03    0.60094E-06   -0.64284E-06  2616   0.300E-02
   1 F= -.35744826E+03 E0= -.35744826E+03  d E =-.142557E-12
  in kB      -2.35909    -2.33141    -2.67192    -0.12257    -0.03385    -0.70697
  largest force 16.7 meV/Å
point 7
DAV:  14    -0.357448088292E+03   -0.12832E-06   -0.14165E-06  2256   0.177E-02
   1 F= -.35744809E+03 E0= -.35744809E+03  d E =-.164077E-12
  in kB      -2.34922    -2.44626    -2.55251     0.00297     0.00104    -0.82302
  largest force 20.2 meV/Å
point 8
DAV:  14    -0.357448327353E+03   -0.91648E-07   -0.36705E-06  2752   0.215E-02
   1 F= -.35744833E+03 E0= -.35744833E+03  d E =-.167377E-12
  in kB      -2.33137    -2.31666    -2.56556    -0.09428    -0.09278    -0.85352
  largest force 17.4 meV/Å
point 9
DAV:  14    -0.357448266918E+03    0.15549E-06   -0.12764E-06  2048   0.186E-02
   1 F= -.35744827E+03 E0= -.35744827E+03  d E =-.187598E-12
  in kB      -2.32202    -2.33052    -2.46401    -0.03558    -0.18730    -1.05444
  largest force 19.1 meV/Å
point 10
DAV:  14    -0.357448151790E+03   -0.19581E-06   -0.19178E-06  2336   0.213E-02
   1 F= -.35744815E+03 E0= -.35744815E+03  d E =-.125936E-12
  in kB      -2.39177    -2.38083    -2.44026    -0.02989    -0.26978    -1.17212
  largest force 16.4 meV/Å
point 11
DAV:  14    -0.357448286995E+03   -0.18135E-06   -0.88993E-07  2000   0.160E-02
   1 F= -.35744829E+03 E0= -.35744829E+03  d E =-.176260E-12
  in kB      -2.34864    -2.36565    -2.46313    -0.04128    -0.18440    -1.00131
  largest force 26.5 meV/Å
point 12
DAV:  14    -0.357448281452E+03    0.36352E-06   -0.70902E-07  2000   0.168E-02
   1 F= -.35744828E+03 E0= -.35744828E+03  d E =-.102628E-12
  in kB      -2.34133    -2.38296    -2.48562    -0.07472    -0.10923    -0.81769
  largest force 17.1 meV/Å
point 13
DAV:  14    -0.357448330362E+03   -0.99310E-07   -0.17842E-06  2152   0.168E-02
   1 F= -.35744833E+03 E0= -.35744833E+03  d E =-.729647E-13
  in kB      -2.37004    -2.39994    -2.54100    -0.09284    -0.13189    -0.91715
  largest force 33.3 meV/Å
point 14
DAV:  14    -0.357448244523E+03    0.48894E-07   -0.58624E-07  2096   0.162E-02
   1 F= -.35744824E+03 E0= -.35744824E+03  d E =-.118116E-12
  in kB      -2.29116    -2.22364    -2.57099    -0.13908    -0.25589    -1.03834
  largest force 22.0 meV/Å
point 15
DAV:  14    -0.357448325254E+03   -0.16124E-07   -0.57150E-07  2024   0.143E-02
   1 F= -.35744833E+03 E0= -.35744833E+03  d E =-.143582E-12
  in kB      -2.31720    -2.31510    -2.46508    -0.07997    -0.15409    -0.91552
  largest force 10.2 meV/Å
point 16
DAV:  14    -0.357448355403E+03    0.73123E-08   -0.71840E-07  2000   0.155E-02
   1 F= -.35744836E+03 E0= -.35744836E+03  d E =-.136017E-12
  in kB      -2.31204    -2.31672    -2.49270    -0.10433    -0.12939    -0.89971
  largest force 19.7 meV/Å
point 17
DAV:  14    -0.357448320883E+03   -0.85391E-07   -0.53615E-07  2000   0.141E-02
   1 F= -.35744832E+03 E0= -.35744832E+03  d E =-.176751E-12
  in kB      -2.31976    -2.28989    -2.52289    -0.12104    -0.13820    -0.93276
  largest force 5.3 meV/Å
point 18
DAV:  14    -0.357448123209E+03   -0.53195E-07   -0.91914E-07  2072   0.201E-02
   1 F= -.35744812E+03 E0= -.35744812E+03  d E =-.253599E-12
  in kB      -2.31506    -2.20709    -2.58537    -0.15764    -0.17237    -0.97403
  largest force 25.4 meV/Å
point 19
DAV:  14    -0.357448320568E+03   -0.44849E-07   -0.75558E-07  2072   0.188E-02
   1 F= -.35744832E+03 E0= -.35744832E+03  d E =-.198788E-12
  in kB      -2.31094    -2.27732    -2.50951    -0.12201    -0.14069    -0.93264
  largest force 12.3 meV/Å
point 20
DAV:  14    -0.357448320984E+03   -0.13439E-07   -0.11790E-07  1856   0.666E-03
   1 F= -.35744832E+03 E0= -.35744832E+03  d E =-.207807E-12
  in kB      -2.31091    -2.27832    -2.51007    -0.12162    -0.13944    -0.93396
  largest force 7.1 meV/Å
```

The last point's cell, positions and forces are:

```
  volume of cell :      546.16
      direct lattice vectors                 reciprocal lattice vectors
     7.425051600  0.002472600  0.041368900     0.134691401 -0.052513645  0.000948573
     2.697391900  6.918620300  0.006825700     0.000199295  0.144503599 -0.044407163
     1.198780300  3.266852600 10.635916200    -0.000524016  0.000111518  0.094045858

 POSITION                                       TOTAL-FORCE (eV/Angst)
 -----------------------------------------------------------------------------------
      5.10519      5.92879      8.95268         0.001296      0.000884     -0.000392
      8.98868      6.09341      5.32233        -0.000228      0.000967     -0.001285
      3.64240      7.29072      6.93430        -0.001628     -0.001320      0.000538
      1.83268      3.53633      4.62640        -0.000297      0.000040      0.000380
      4.02853      5.38303      4.52861         0.000728     -0.000145      0.001380
      7.61387      5.48118      1.83191        -0.000304      0.000901     -0.000272
      7.92104      2.91402      1.24161        -0.001074     -0.001695      0.001608
      3.32816      7.69525      9.96409         0.002025     -0.000599      0.000882
      5.43691      3.59050      1.87425        -0.001077      0.001729      0.000113
      7.99178      2.82944      8.22389         0.000324      0.000379     -0.000284
      4.34497      2.94787      5.54630        -0.000756      0.000878      0.000416
      6.97291      5.09878      7.16656        -0.002100     -0.003076     -0.001798
      6.71360      7.28821      4.67839         0.000251     -0.000014     -0.000704
      6.52519      1.73343      4.64398         0.000871      0.001084      0.000670
      2.75062      1.68237      1.91085        -0.000936      0.000622      0.000340
      5.06090      6.05491      0.95150         0.000480     -0.000637      0.000002
      7.24616      4.68908     10.22490         0.001884      0.001409     -0.000958
      2.94160      7.27308      1.99312        -0.000472      0.000296     -0.000008
      5.22986      1.07674      2.32496        -0.000675      0.001158      0.001174
      4.23997      7.92198      4.28204         0.000325     -0.000048     -0.000052
      2.82110      4.49288      2.09355        -0.000782      0.002155      0.001038
      6.64098      4.49179      4.35709         0.000415     -0.000420      0.000358
      2.99215      4.17047      8.57399         0.003736     -0.001681     -0.003021
      7.33084      8.66877      8.58642        -0.006119     -0.002969     -0.002113
      4.62708      8.02670      8.50658        -0.000714     -0.001580      0.000579
      6.59414      4.42055      0.46252         0.000711     -0.000040      0.000543
      2.92474      4.55304      5.96077         0.000669      0.001550     -0.001253
      6.21009      4.03152      8.65095         0.002336     -0.000251      0.002995
      1.42044      1.06358      0.54780         0.000606      0.000776     -0.001019
      8.03930      7.87218      6.07008         0.000503     -0.000352      0.000142
 -----------------------------------------------------------------------------------
    total drift:                                0.006024     -0.012060     -0.000715
```

Strain 5 reversed is ε₅ = −1.5%.

```
point 1
DAV:  22    -0.357433880665E+03   -0.96818E-06   -0.10646E-05  3416   0.241E-02
   1 F= -.35743388E+03 E0= -.35743388E+03  d E =-.150023E-49
  in kB      -2.25627    -2.36411    -2.37963     0.38409     2.60733     6.68407
  largest force 265.3 meV/Å
point 2
DAV:  21    -0.357448107205E+03   -0.94256E-06   -0.46523E-06  2920   0.370E-02
   1 F= -.35744811E+03 E0= -.35744811E+03  d E =-.593765E-19
  in kB      -2.19644    -2.50223    -1.87682     0.55366     0.43552     1.20608
  largest force 22.0 meV/Å
point 3
DAV:  19    -0.357447130001E+03    0.14578E-05   -0.24378E-06  2648   0.175E-02
   1 F= -.35744713E+03 E0= -.35744713E+03  d E =-.104827E-17
  in kB      -2.57320    -2.91530    -2.11677     0.54014     0.09719     0.24409
  largest force 22.5 meV/Å
point 4
DAV:  14    -0.357448258339E+03    0.94609E-06   -0.13315E-05  3576   0.307E-02
   1 F= -.35744826E+03 E0= -.35744826E+03  d E =-.510370E-17
  in kB      -2.54685    -2.78450    -2.20232     0.45928     0.21434     0.85520
  largest force 33.1 meV/Å
point 5
DAV:  17    -0.357447663495E+03    0.43061E-06   -0.20344E-06  2408   0.177E-02
   1 F= -.35744766E+03 E0= -.35744766E+03  d E =-.757730E-18
  in kB      -2.82776    -2.97439    -2.50557     0.35532    -0.12639     0.32822
  largest force 36.1 meV/Å
point 6
DAV:  15    -0.357448251604E+03   -0.76511E-06   -0.21106E-06  2400   0.191E-02
   1 F= -.35744825E+03 E0= -.35744825E+03  d E =-.127683E-16
  in kB      -2.96032    -3.16044    -2.66904     0.41704     0.12770     0.72202
  largest force 79.6 meV/Å
point 7
DAV:  16    -0.357448004914E+03   -0.71574E-06   -0.68888E-06  3304   0.252E-02
   1 F= -.35744800E+03 E0= -.35744800E+03  d E =-.490658E-16
  in kB      -2.68630    -2.89701    -2.60936     0.47581     0.07991     0.60512
  largest force 34.7 meV/Å
point 8
DAV:  16    -0.357448272829E+03   -0.13985E-06   -0.81294E-06  3232   0.237E-02
   1 F= -.35744827E+03 E0= -.35744827E+03  d E =-.598015E-16
  in kB      -2.50210    -2.73045    -2.18803     0.45818     0.19756     0.81962
  largest force 14.1 meV/Å
point 9
DAV:  14    -0.357448350551E+03    0.51758E-06   -0.12166E-06  2024   0.268E-02
   1 F= -.35744835E+03 E0= -.35744835E+03  d E =-.636047E-16
  in kB      -2.62057    -2.84081    -2.36393     0.43834     0.13696     0.86650
  largest force 13.5 meV/Å
point 10
DAV:  14    -0.357448348054E+03    0.24821E-06   -0.82223E-07  2000   0.156E-02
   1 F= -.35744835E+03 E0= -.35744835E+03  d E =-.987815E-16
  in kB      -2.61962    -2.85691    -2.38405     0.45777     0.14606     0.86833
  largest force 16.2 meV/Å
point 11
DAV:  14    -0.357448342141E+03    0.20722E-07   -0.89448E-07  2048   0.155E-02
   1 F= -.35744834E+03 E0= -.35744834E+03  d E =-.248476E-15
  in kB      -2.60401    -2.90237    -2.33648     0.49205     0.14861     0.85027
  largest force 41.7 meV/Å
point 12
DAV:  14    -0.357448269568E+03   -0.71217E-07   -0.23242E-06  2488   0.181E-02
   1 F= -.35744827E+03 E0= -.35744827E+03  d E =-.484176E-15
  in kB      -2.56219    -2.93113    -2.26401     0.50147     0.17219     0.87701
  largest force 19.7 meV/Å
point 13
DAV:  14    -0.357448222049E+03   -0.32632E-06   -0.31719E-06  2432   0.183E-02
   1 F= -.35744822E+03 E0= -.35744822E+03  d E =-.103246E-15
  in kB      -2.69716    -2.94293    -2.35906     0.39892     0.21120     1.01330
  largest force 44.4 meV/Å
point 14
DAV:  14    -0.357448333451E+03   -0.33690E-06   -0.32936E-06  2632   0.185E-02
   1 F= -.35744833E+03 E0= -.35744833E+03  d E =-.445544E-15
  in kB      -2.65483    -2.95825    -2.33353     0.50754     0.15691     0.91957
  largest force 20.7 meV/Å
point 15
DAV:  14    -0.357448315052E+03   -0.17943E-07   -0.68236E-07  2000   0.165E-02
   1 F= -.35744832E+03 E0= -.35744832E+03  d E =-.426879E-15
  in kB      -2.67958    -2.88700    -2.34941     0.53672     0.13327     0.97144
  largest force 13.4 meV/Å
point 16
DAV:  14    -0.357448218185E+03   -0.82917E-07   -0.71517E-07  2000   0.122E-02
   1 F= -.35744822E+03 E0= -.35744822E+03  d E =-.384181E-15
  in kB      -2.66158    -2.81235    -2.36910     0.54266     0.17178     1.02455
  largest force 42.4 meV/Å
point 17
DAV:  14    -0.357448353175E+03    0.25536E-06   -0.45213E-06  2800   0.170E-02
   1 F= -.35744835E+03 E0= -.35744835E+03  d E =-.685172E-15
  in kB      -2.58134    -2.87420    -2.28469     0.53790     0.16204     0.97034
  largest force 12.4 meV/Å
point 18
DAV:  14    -0.357448360165E+03    0.72250E-08   -0.80219E-07  2000   0.162E-02
   1 F= -.35744836E+03 E0= -.35744836E+03  d E =-.822748E-15
  in kB      -2.55715    -2.84595    -2.28560     0.53964     0.18989     0.99223
  largest force 13.7 meV/Å
point 19
DAV:  14    -0.357448353116E+03   -0.62522E-07   -0.11070E-06  2032   0.174E-02
   1 F= -.35744835E+03 E0= -.35744835E+03  d E =-.746521E-15
  in kB      -2.58851    -2.88210    -2.29728     0.53878     0.16265     0.97136
  largest force 30.7 meV/Å
point 20
DAV:  14    -0.357448353593E+03   -0.12820E-07   -0.13907E-07  1754   0.632E-03
   1 F= -.35744835E+03 E0= -.35744835E+03  d E =-.768693E-15
  in kB      -2.58504    -2.87818    -2.28990     0.53950     0.16229     0.97038
  largest force 16.3 meV/Å
point 21
DAV:  16    -0.357448350817E+03   -0.10487E-05   -0.76033E-06  3960   0.224E-02
   1 F= -.35744835E+03 E0= -.35744835E+03  d E =-.223030E-25
  in kB      -2.59331    -2.88569    -2.29825     0.54044     0.16201     0.97011
  largest force 8.7 meV/Å
point 22
DAV:  14    -0.357448442563E+03   -0.10098E-06   -0.53056E-07  2250   0.160E-02
   1 F= -.35744844E+03 E0= -.35744844E+03  d E =-.188072E-21
  in kB      -2.55776    -2.85306    -2.41940     0.48510     0.21882     1.00679
  largest force 12.2 meV/Å
point 23
DAV:  14    -0.357448418869E+03   -0.31563E-07   -0.36583E-07  2250   0.114E-02
   1 F= -.35744842E+03 E0= -.35744842E+03  d E =-.183394E-20
  in kB      -2.59185    -2.85362    -2.37254     0.44678     0.22309     0.99783
  largest force 8.8 meV/Å
point 24
DAV:  14    -0.357448396400E+03   -0.66044E-07   -0.60745E-07  2250   0.127E-02
   1 F= -.35744840E+03 E0= -.35744840E+03  d E =-.667280E-19
  in kB      -2.52295    -2.80722    -2.29244     0.49519     0.22071     0.98497
  largest force 20.4 meV/Å
point 25
DAV:  14    -0.357447928763E+03   -0.90503E-06   -0.11070E-05  4725   0.268E-02
   1 F= -.35744793E+03 E0= -.35744793E+03  d E =-.270330E-17
  in kB      -2.40700    -2.73858    -2.13826     0.55439     0.19237     0.96285
  largest force 14.8 meV/Å
point 26
DAV:  14    -0.357448383870E+03    0.41604E-07   -0.20996E-06  2595   0.190E-02
   1 F= -.35744838E+03 E0= -.35744838E+03  d E =-.197836E-17
  in kB      -2.54567    -2.83006    -2.32118     0.47884     0.21334     0.98258
  largest force 21.4 meV/Å
point 27
DAV:  14    -0.357448366528E+03   -0.17404E-07   -0.25336E-07  2250   0.907E-03
   1 F= -.35744837E+03 E0= -.35744837E+03  d E =-.391920E-17
  in kB      -2.54099    -2.81584    -2.32894     0.42875     0.20740     0.96646
  largest force 8.4 meV/Å
point 28
DAV:  14    -0.357448356945E+03   -0.98531E-07   -0.44142E-07  2250   0.123E-02
   1 F= -.35744836E+03 E0= -.35744836E+03  d E =-.967572E-17
  in kB      -2.62441    -2.92481    -2.33413     0.48880     0.20855     0.96331
  largest force 26.4 meV/Å
point 29
DAV:  14    -0.357448397370E+03   -0.48763E-07   -0.42950E-07  2250   0.115E-02
   1 F= -.35744840E+03 E0= -.35744840E+03  d E =-.344027E-16
  in kB      -2.61639    -2.91326    -2.33849     0.50487     0.20067     0.97831
  largest force 5.8 meV/Å
point 30
DAV:  14    -0.357448351780E+03    0.41109E-08   -0.51110E-07  2250   0.127E-02
   1 F= -.35744835E+03 E0= -.35744835E+03  d E =-.119444E-15
  in kB      -2.57074    -2.89627    -2.29562     0.54047     0.19945     0.96079
  largest force 9.5 meV/Å
point 31
DAV:  14    -0.357448397403E+03   -0.19980E-07   -0.55943E-07  2250   0.136E-02
   1 F= -.35744840E+03 E0= -.35744840E+03  d E =-.116757E-15
  in kB      -2.60607    -2.89999    -2.32668     0.50585     0.20087     0.97678
  largest force 6.5 meV/Å
point 32
DAV:  14    -0.357448397638E+03   -0.60754E-08   -0.75105E-08  2250   0.464E-03
   1 F= -.35744840E+03 E0= -.35744840E+03  d E =-.188368E-15
  in kB      -2.61171    -2.90674    -2.33393     0.50547     0.20108     0.97718
  largest force 4.1 meV/Å
```

The last point's cell, positions and forces are:

```
  volume of cell :      546.16
      direct lattice vectors                 reciprocal lattice vectors
     7.425266400  0.002472600 -0.070008500     0.134720784 -0.052513643  0.002969163
     2.697592900  6.918620300 -0.033636700    -0.000466828  0.144503599 -0.044409170
     1.039367500  3.266852600 10.619130000     0.000886692  0.000111518  0.094048579

 POSITION                                       TOTAL-FORCE (eV/Angst)
 -----------------------------------------------------------------------------------
      4.97903      5.94093      8.89012         0.000454      0.000870     -0.000812
      8.88268      6.09999      5.20760        -0.000199     -0.000244     -0.000521
      3.49970      7.29516      6.86818        -0.000619     -0.000080      0.000030
      1.76737      3.56220      4.58118         0.000029     -0.000530     -0.000499
      3.94235      5.42328      4.48759        -0.000033     -0.000788      0.000310
      7.58757      5.45139      1.74672         0.000869     -0.000856      0.000406
      7.92455      2.90061      1.10437        -0.000534     -0.000186      0.000352
      3.20791      7.71522      9.89793         0.000098     -0.001483     -0.001328
      5.42713      3.54870      1.78084         0.000166     -0.000448      0.000212
      7.85073      2.84038      8.08508         0.002365      0.001494     -0.000382
      4.29282      2.98615      5.48858        -0.000767     -0.000048      0.000184
      6.81201      5.11723      7.07192        -0.000491     -0.000374     -0.000542
      6.63888      7.32445      4.56429        -0.000216     -0.000106     -0.001119
      6.45729      1.74556      4.57142        -0.000173     -0.000070     -0.000039
      2.72431      1.64376      1.88134         0.000248     -0.000269      0.000758
      5.02209      6.01191      0.87304         0.001476      0.001245     -0.001855
      7.13140      4.68220     10.12446         0.000122      0.000274     -0.000001
      2.91261      7.25397      1.92115         0.000171     -0.000870      0.000282
      5.20371      1.04329      2.25571        -0.000298      0.000544      0.000378
      4.16821      7.95428      4.20836        -0.000358     -0.000332     -0.000315
      2.80827      4.46385      2.04751        -0.001354     -0.000617     -0.002362
      6.55918      4.51438      4.27102         0.000789      0.000548      0.002326
      2.90081      4.14989      8.53200        -0.001243      0.002422      0.002216
      7.21437      8.64765      8.47300        -0.003914      0.000766      0.000851
      4.49713      8.03722      8.43174         0.000281      0.001114      0.002379
      6.56679      4.40127      0.37096         0.001525     -0.000018      0.000394
      2.85480      4.57751      5.92200        -0.001513      0.001009     -0.000708
      6.07649      4.03457      8.55709        -0.000140     -0.002493     -0.000160
      1.39070      1.03848      0.51265         0.001140      0.000878     -0.000181
      7.96709      7.89512      5.95866         0.002119     -0.001351     -0.000252
 -----------------------------------------------------------------------------------
    total drift:                                0.004911     -0.004100      0.010891
```

Strain 6 is ε₆ = 1.5%.

```
point 1
DAV:  19    -0.357437231099E+03   -0.14647E-05   -0.11551E-05  3440   0.241E-02
   1 F= -.35743723E+03 E0= -.35743723E+03  d E =-.212990E-30
  in kB      -1.25755    -0.90385    -4.67800    -5.62898     0.02646    -0.11821
  largest force 109.9 meV/Å
point 2
DAV:  18    -0.357443704348E+03   -0.99662E-06   -0.52902E-06  3072   0.263E-02
   1 F= -.35744370E+03 E0= -.35744370E+03  d E =-.276841E-18
  in kB      -1.12371    -2.62777    -3.07447    -1.95940    -0.11046    -0.27076
  largest force 39.1 meV/Å
point 3
DAV:  16    -0.357443773914E+03    0.57386E-06   -0.29266E-06  2624   0.435E-02
   1 F= -.35744377E+03 E0= -.35744377E+03  d E =-.830024E-17
  in kB      -1.05388    -2.34542    -2.55471    -2.02201    -0.13023    -0.28688
  largest force 27.8 meV/Å
point 4
DAV:  15    -0.357443678908E+03    0.34271E-06   -0.71595E-06  3216   0.365E-02
   1 F= -.35744368E+03 E0= -.35744368E+03  d E =-.337766E-15
  in kB      -0.84145    -1.86638    -2.71162    -2.65385    -0.11797    -0.26389
  largest force 32.5 meV/Å
point 5
DAV:  15    -0.357444539389E+03    0.26781E-06   -0.32788E-06  2696   0.226E-02
   1 F= -.35744454E+03 E0= -.35744454E+03  d E =-.161162E-14
  in kB      -1.00370    -2.18591    -2.72683    -2.39451    -0.12202    -0.28167
  largest force 27.1 meV/Å
point 6
DAV:  14    -0.357444962876E+03   -0.52751E-07   -0.59390E-07  2240   0.150E-02
   1 F= -.35744496E+03 E0= -.35744496E+03  d E =-.109965E-13
  in kB      -1.15033    -2.30268    -3.09381    -2.59167    -0.10442    -0.27314
  largest force 19.7 meV/Å
point 7
DAV:  14    -0.357445132158E+03    0.63985E-07   -0.10408E-06  2256   0.215E-02
   1 F= -.35744513E+03 E0= -.35744513E+03  d E =-.281297E-12
  in kB      -0.87061    -2.03744    -2.74330    -2.46017    -0.13298    -0.29965
  largest force 9.7 meV/Å
point 8
DAV:  14    -0.357445193716E+03    0.11171E-05   -0.13470E-06  2408   0.220E-02
   1 F= -.35744519E+03 E0= -.35744519E+03  d E =-.111942E-11
  in kB      -0.90325    -2.04431    -2.79667    -2.46780    -0.13963    -0.31815
  largest force 12.0 meV/Å
point 9
DAV:  14    -0.357445271962E+03    0.95761E-06   -0.16277E-06  2384   0.212E-02
   1 F= -.35744527E+03 E0= -.35744527E+03  d E =-.642619E-28
  in kB      -0.95357    -2.12967    -2.81164    -2.45915    -0.15444    -0.31457
  largest force 20.0 meV/Å
point 10
DAV:  14    -0.357445222789E+03   -0.80050E-07   -0.27192E-06  2656   0.203E-02
   1 F= -.35744522E+03 E0= -.35744522E+03  d E =-.473110E-28
  in kB      -0.95523    -2.12118    -2.75682    -2.42339    -0.11639    -0.30934
  largest force 13.4 meV/Å
point 11
DAV:  18    -0.357443632789E+03    0.11394E-05   -0.31842E-06  2912   0.233E-02
   1 F= -.35744363E+03 E0= -.35744363E+03  d E =-.149220E-11
  in kB      -0.89896    -2.16703    -2.79427    -2.33371    -0.09082    -0.30851
  largest force 17.4 meV/Å
point 12
DAV:  16    -0.357445087940E+03   -0.40939E-06   -0.85214E-06  3600   0.232E-02
   1 F= -.35744509E+03 E0= -.35744509E+03  d E =-.530658E-27
  in kB      -0.96227    -2.10177    -2.71874    -2.39488    -0.13196    -0.32806
  largest force 61.5 meV/Å
point 13
DAV:  14    -0.357445246361E+03    0.47620E-06   -0.13241E-06  2120   0.156E-02
   1 F= -.35744525E+03 E0= -.35744525E+03  d E =-.289067E-26
  in kB      -1.01589    -2.18659    -2.84510    -2.41989    -0.13616    -0.31863
  largest force 7.4 meV/Å
point 14
DAV:  14    -0.357445153066E+03    0.75838E-06   -0.54249E-06  3272   0.237E-02
   1 F= -.35744515E+03 E0= -.35744515E+03  d E =-.393247E-25
  in kB      -1.02052    -2.20096    -2.84337    -2.34417    -0.16122    -0.33420
  largest force 20.8 meV/Å
point 15
DAV:  14    -0.357445240893E+03    0.44784E-07   -0.27042E-06  2504   0.192E-02
   1 F= -.35744524E+03 E0= -.35744524E+03  d E =-.595932E-25
  in kB      -0.96032    -2.13066    -2.76020    -2.40340    -0.13897    -0.32598
  largest force 23.3 meV/Å
point 16
DAV:  14    -0.357445218563E+03   -0.98909E-07   -0.66203E-07  1976   0.155E-02
   1 F= -.35744522E+03 E0= -.35744522E+03  d E =-.304355E-24
  in kB      -0.96260    -2.12900    -2.78433    -2.39264    -0.13681    -0.32137
  largest force 19.8 meV/Å
point 17
DAV:  14    -0.357445237174E+03   -0.42106E-07   -0.82820E-07  2000   0.179E-02
   1 F= -.35744524E+03 E0= -.35744524E+03  d E =-.440555E-24
  in kB      -0.99960    -2.21261    -2.79493    -2.36940    -0.13342    -0.31082
  largest force 16.5 meV/Å
point 18
DAV:  14    -0.357445130130E+03   -0.40818E-07   -0.98483E-07  2072   0.188E-02
   1 F= -.35744513E+03 E0= -.35744513E+03  d E =-.524003E-24
  in kB      -1.05800    -2.30960    -2.80744    -2.36944    -0.14393    -0.31118
  largest force 21.8 meV/Å
point 19
DAV:  14    -0.357445251593E+03   -0.43285E-07   -0.91710E-07  2144   0.183E-02
   1 F= -.35744525E+03 E0= -.35744525E+03  d E =-.255495E-23
  in kB      -0.94910    -2.09904    -2.75821    -2.40986    -0.13813    -0.31739
  largest force 11.8 meV/Å
point 20
DAV:  14    -0.357445252192E+03   -0.28034E-07   -0.18230E-07  1928   0.804E-03
   1 F= -.35744525E+03 E0= -.35744525E+03  d E =-.281232E-23
  in kB      -0.94611    -2.09954    -2.75677    -2.41355    -0.13775    -0.31662
  largest force 9.3 meV/Å
```

The last point's cell, positions and forces are:

```
  volume of cell :      546.16
      direct lattice vectors                 reciprocal lattice vectors
     7.425177500  0.058161300 -0.014319800     0.135099968 -0.053526895  0.001958758
     2.749382100  6.938851500 -0.013405500    -0.001217604  0.144512731 -0.044405669
     1.143575300  3.275245700 10.627523100     0.000180501  0.000110164  0.094041929

 POSITION                                       TOTAL-FORCE (eV/Angst)
 -----------------------------------------------------------------------------------
      5.07630      5.97648      8.96812         0.000624     -0.000333     -0.001041
      8.97069      6.15075      5.25685         0.000641     -0.000186      0.000400
      3.63011      7.30697      6.90621        -0.000348     -0.000752     -0.001230
      1.84723      3.55034      4.60973         0.000162     -0.000567     -0.000302
      4.01756      5.42884      4.49887         0.001435      0.000943     -0.000245
      7.61869      5.52875      1.79231         0.000383     -0.000143      0.000224
      7.95637      2.97209      1.18092        -0.001169      0.000024     -0.001924
      3.32093      7.78614      9.92647        -0.000080     -0.000637      0.000724
      5.46677      3.60595      1.83376         0.000086     -0.001363      0.000733
      7.95053      2.90984      8.11044        -0.000016      0.000278     -0.000309
      4.37224      3.00844      5.51028         0.000502      0.000407     -0.000640
      6.88369      5.17513      7.12274         0.000748     -0.000183     -0.002072
      6.73471      7.37431      4.63007        -0.000001     -0.000138     -0.000853
      6.51304      1.77279      4.60957         0.001650      0.000529     -0.001520
      2.74764      1.65604      1.88331        -0.000359     -0.000651      0.000322
      5.05659      6.04837      0.91206         0.001122      0.000519     -0.000911
      7.23688      4.71662     10.17517        -0.000712     -0.000439     -0.001025
      2.97772      7.29270      1.95495        -0.001235     -0.000267      0.000949
      5.22255      1.10020      2.29999        -0.001797     -0.001763      0.001243
      4.26866      7.96204      4.23504        -0.000669     -0.001090      0.000513
      2.84007      4.49243      2.06352        -0.002136     -0.001992      0.000533
      6.64222      4.55266      4.32211        -0.002154     -0.002670      0.001258
      3.00003      4.20626      8.55106        -0.001187      0.009129     -0.001035
      7.34229      8.70886      8.53198        -0.008800      0.000176      0.001283
      4.62707      8.06638      8.46344         0.003479      0.000551     -0.002039
      6.60426      4.46295      0.42213        -0.000100      0.001537      0.001646
      2.93366      4.58400      5.93778         0.003326     -0.001025      0.002964
      6.17299      4.07535      8.60958         0.002272     -0.002868      0.004402
      1.40132      1.05492      0.52406         0.003741      0.000047     -0.001706
      8.07138      7.94694      6.01694         0.000593      0.002926     -0.000338
 -----------------------------------------------------------------------------------
    total drift:                               -0.009398     -0.007492      0.003223
```

Strain 6 reversed is ε₆ = −1.5%.

```
point 1
DAV:  19    -0.357434906981E+03   -0.13251E-05   -0.11690E-05  3584   0.216E-02
   1 F= -.35743491E+03 E0= -.35743491E+03  d E =-.189755E-33
  in kB      -3.17007    -3.82576     0.08391     5.85912     0.01290     0.14708
  largest force 113.5 meV/Å
point 2
DAV:  17    -0.357442077624E+03   -0.11980E-05   -0.14528E-05  3528   0.307E-02
   1 F= -.35744208E+03 E0= -.35744208E+03  d E =-.241978E-33
  in kB      -4.22780    -3.06312    -2.55328     2.40749     0.24646     0.44459
  largest force 40.8 meV/Å
point 3
DAV:  19    -0.357441372879E+03    0.10927E-05   -0.13472E-06  2328   0.187E-02
   1 F= -.35744137E+03 E0= -.35744137E+03  d E =-.539172E-28
  in kB      -4.31146    -3.28961    -2.33516     2.49744     0.09287     0.09471
  largest force 25.3 meV/Å
point 4
DAV:  17    -0.357442858611E+03    0.72851E-06   -0.38628E-06  2944   0.251E-02
   1 F= -.35744286E+03 E0= -.35744286E+03  d E =-.113225E-24
  in kB      -3.89401    -2.84260    -2.08341     2.66989     0.18792     0.31683
  largest force 8.9 meV/Å
point 5
DAV:  14    -0.357442720616E+03    0.43183E-06   -0.72424E-06  3376   0.374E-02
   1 F= -.35744272E+03 E0= -.35744272E+03  d E =-.153498E-23
  in kB      -4.09053    -3.04457    -2.03919     2.71546     0.13715     0.25747
  largest force 20.6 meV/Å
point 6
DAV:  15    -0.357442915735E+03    0.23286E-06   -0.13324E-06  2240   0.224E-02
   1 F= -.35744292E+03 E0= -.35744292E+03  d E =-.436384E-23
  in kB      -4.11716    -3.07416    -2.22831     2.67515     0.17824     0.30962
  largest force 9.2 meV/Å
point 7
DAV:  14    -0.357442807450E+03   -0.20115E-06   -0.20081E-06  2288   0.186E-02
   1 F= -.35744281E+03 E0= -.35744281E+03  d E =-.360744E-22
  in kB      -4.10516    -3.14700    -2.15467     2.71180     0.19778     0.35147
  largest force 36.4 meV/Å
point 8
DAV:  14    -0.357442942710E+03   -0.45242E-06   -0.76777E-06  3640   0.224E-02
   1 F= -.35744294E+03 E0= -.35744294E+03  d E =-.238422E-22
  in kB      -4.06604    -3.03369    -2.19738     2.69481     0.18606     0.31800
  largest force 27.5 meV/Å
point 9
DAV:  14    -0.357442964028E+03   -0.61511E-07   -0.74949E-07  1976   0.150E-02
   1 F= -.35744296E+03 E0= -.35744296E+03  d E =-.709480E-22
  in kB      -4.03012    -3.02408    -2.12923     2.74931     0.18795     0.33286
  largest force 20.9 meV/Å
point 10
DAV:  14    -0.357442968629E+03   -0.28123E-06   -0.38502E-06  2624   0.199E-02
   1 F= -.35744297E+03 E0= -.35744297E+03  d E =-.258817E-21
  in kB      -4.05181    -3.07132    -2.11382     2.80470     0.17612     0.33624
  largest force 14.9 meV/Å
point 11
DAV:  16    -0.357442910297E+03   -0.95977E-06   -0.71214E-06  2960   0.254E-02
   1 F= -.35744291E+03 E0= -.35744291E+03  d E =-.126959E-20
  in kB      -3.97531    -2.97761    -2.04813     2.75678     0.11832     0.27569
  largest force 32.9 meV/Å
point 12
DAV:  14    -0.357442943927E+03   -0.14812E-05   -0.19283E-06  2408   0.199E-02
   1 F= -.35744294E+03 E0= -.35744294E+03  d E =-.435109E-21
  in kB      -4.03971    -3.12790    -2.13779     2.77886     0.20181     0.33722
  largest force 54.4 meV/Å
point 13
DAV:  17    -0.357441723592E+03   -0.34529E-06   -0.27170E-06  2480   0.235E-02
   1 F= -.35744172E+03 E0= -.35744172E+03  d E =-.157508E-22
  in kB      -4.08792    -3.27304    -2.24528     2.77914     0.37747     0.43549
  largest force 63.5 meV/Å
point 14
DAV:  17    -0.357442887008E+03   -0.38075E-06   -0.19723E-06  2432   0.179E-02
   1 F= -.35744289E+03 E0= -.35744289E+03  d E =-.261526E-21
  in kB      -3.99665    -3.09285    -2.10130     2.77672     0.23006     0.32827
  largest force 21.9 meV/Å
point 15
DAV:  14    -0.357442867398E+03    0.86737E-07   -0.69262E-07  2024   0.176E-02
   1 F= -.35744287E+03 E0= -.35744287E+03  d E =-.218910E-21
  in kB      -3.97858    -3.04038    -2.12488     2.73959     0.24426     0.28812
  largest force 14.3 meV/Å
point 16
DAV:  14    -0.357442897530E+03   -0.22350E-06   -0.72927E-07  2000   0.128E-02
   1 F= -.35744290E+03 E0= -.35744290E+03  d E =-.263954E-21
  in kB      -4.00050    -3.08773    -2.10572     2.76569     0.22346     0.29956
  largest force 13.1 meV/Å
point 17
DAV:  14    -0.357442958937E+03    0.14931E-06   -0.82989E-07  2000   0.177E-02
   1 F= -.35744296E+03 E0= -.35744296E+03  d E =-.297780E-21
  in kB      -3.99078    -3.03357    -2.10260     2.76193     0.20209     0.29048
  largest force 19.8 meV/Å
point 18
DAV:  14    -0.357442958855E+03   -0.11572E-06   -0.18472E-06  2128   0.207E-02
   1 F= -.35744296E+03 E0= -.35744296E+03  d E =-.640387E-21
  in kB      -3.95176    -2.93762    -2.06512     2.77099     0.17721     0.27218
  largest force 21.2 meV/Å
point 19
DAV:  14    -0.357442915201E+03    0.11590E-06   -0.15330E-06  2392   0.168E-02
   1 F= -.35744292E+03 E0= -.35744292E+03  d E =-.125355E-21
  in kB      -4.03054    -2.99144    -2.14277     2.67392     0.17632     0.30711
  largest force 19.7 meV/Å
point 20
DAV:  14    -0.357442915560E+03   -0.10143E-07   -0.90734E-08  1928   0.454E-03
   1 F= -.35744292E+03 E0= -.35744292E+03  d E =-.135591E-21
  in kB      -4.02547    -2.98504    -2.13958     2.67368     0.17741     0.30687
  largest force 9.3 meV/Å
```

The last point's cell, positions and forces are:

```
  volume of cell :      546.16
      direct lattice vectors                 reciprocal lattice vectors
     7.425140500 -0.053216100 -0.014319800     0.134312217 -0.051506301  0.001958757
     2.645602700  6.898389100 -0.013405500     0.000950072  0.144510725 -0.044405668
     1.094572500  3.258459500 10.627523100     0.000182174  0.000112884  0.094041929

 POSITION                                       TOTAL-FORCE (eV/Angst)
 -----------------------------------------------------------------------------------
      5.02057      5.90146      8.87190        -0.002229     -0.003614      0.000561
      8.90114      6.04103      5.27445        -0.001101     -0.000869      0.000066
      3.51327      7.28506      6.89852        -0.002533     -0.001846      0.000708
      1.74836      3.54673      4.59932         0.000338     -0.000691      0.000696
      3.95078      5.37396      4.51663        -0.000551      0.000669      0.000066
      7.57554      5.40825      1.78824         0.000140     -0.000057     -0.000133
      7.88384      2.84558      1.16955         0.001557      0.000726     -0.000812
      3.21692      7.61982      9.93377         0.001495      0.000401      0.002224
      5.39084      3.53715      1.82232         0.000887     -0.000965     -0.000077
      7.89066      2.76207      8.20657         0.002995     -0.000072      0.000471
      4.25993      2.91816      5.51963         0.000628      0.000299      0.000144
      6.90538      5.03631      7.11352        -0.000988     -0.001777     -0.000914
      6.61853      7.23424      4.61121        -0.001247      0.000294      0.000452
      6.46937      1.70349      4.60713         0.000026     -0.000744     -0.001781
      2.72191      1.66980      1.90878         0.000930      0.000436     -0.000989
      5.01831      6.01912      0.90652         0.000027     -0.000343      0.000513
      7.14092      4.65389     10.17771         0.001142     -0.000295      0.000140
      2.87177      7.23756      1.95537         0.000285      0.001203      0.000360
      5.20651      1.02426      2.28024         0.000781     -0.000579      0.000937
      4.14027      7.91155      4.25406        -0.000330      0.000885     -0.000682
      2.78284      4.46760      2.07556         0.001156      0.001280      0.002611
      6.55594      4.45174      4.30763        -0.001040      0.000605     -0.000521
      2.93632      4.11234      8.55581        -0.003066      0.008415      0.000283
      7.21015      8.59644      8.52683        -0.004687      0.007744     -0.002151
      4.49764      8.00503      8.47658         0.002385     -0.004273     -0.002445
      6.55182      4.36123      0.41378         0.000547     -0.000813     -0.000683
      2.84472      4.54203      5.94521         0.000553     -0.001168      0.000018
      6.11660      3.99300      8.59891         0.001388     -0.003139      0.001175
      1.40431      1.05253      0.53283         0.000411     -0.001562     -0.001012
      7.93451      7.81624      6.01087         0.000102     -0.000150      0.000775
 -----------------------------------------------------------------------------------
    total drift:                                0.011085     -0.009405      0.008420
```

### From the stresses to their changes

With a finite basis, VASP's normal stresses carry an offset, which its energies don't, and which falls as one over the volume. It can be read from any strain that changes the volume, provided that both its cells settled and stayed in the same state. Between the two signs, Simpson's rule gives the work per volume as (σ₊ + 4σ₀ + σ₋)·ε/3, and the excess of that over the rise in energy per volume, divided by the change in relative volume, is the offset.

| strain | work (MPa) | rise in energy (MPa) | change in relative volume | offset (GPa) |
| --- | --- | --- | --- | --- |
| 1 | 4.60 | -1.53 | 0.020 | 0.307 |
| 2 | 4.89 | -1.26 | 0.020 | 0.307 |
| 3 | 4.70 | -1.40 | 0.020 | 0.305 |

Their median, 0.307 GPa, times the unstrained volume over the cell's own, is taken off every normal stress from here on. The values span 0.002 GPa. That leaves the unstrained cell with a stress of -0.071 -0.054 -0.067 -0.002 -0.001 -0.018 GPa.

Strain 1. Less the offset, the relaxed stress is 0.574 0.162 0.085 -0.004 -0.005 -0.117 GPa, and the opposite strain's -0.749 -0.260 -0.232 0.001 0.005 0.090. Half their difference is 0.661 0.211 0.159 -0.003 -0.005 -0.103 GPa. From the first points, with the atoms clamped, it is 1.057 0.420 0.480 0.009 -0.008 -0.062 GPa. The atoms relaxed away from where the strain put them. Taking half the difference between the two signs, the root mean square and the largest shift of each element are, in mÅ: F 20.8 and 47.0; K 11.2 and 12.5; Rb 7.8 and 7.8; Ag 24.8 and 27.2; Sn 11.5 and 19.8.

Strain 2. Less the offset, the relaxed stress is 0.132 0.668 0.072 -0.019 -0.020 -0.053 GPa, and the opposite strain's -0.273 -0.826 -0.221 0.015 0.020 0.004. Half their difference is 0.203 0.747 0.146 -0.017 -0.020 -0.028 GPa. From the first points, with the atoms clamped, it is 0.418 1.176 0.354 -0.014 0.002 -0.096 GPa. The atoms relaxed away from where the strain put them. Taking half the difference between the two signs, the root mean square and the largest shift of each element are, in mÅ: F 38.5 and 77.4; K 22.6 and 25.6; Rb 13.7 and 15.3; Ag 32.8 and 37.0; Sn 18.0 and 27.5.

Strain 3. Less the offset, the relaxed stress is 0.084 0.079 0.508 -0.006 0.003 0.010 GPa, and the opposite strain's -0.239 -0.211 -0.668 -0.001 -0.009 -0.035. Half their difference is 0.162 0.145 0.588 -0.002 0.006 0.023 GPa. From the first points, with the atoms clamped, it is 0.480 0.355 1.291 -0.017 -0.018 0.160 GPa. The atoms relaxed away from where the strain put them. Taking half the difference between the two signs, the root mean square and the largest shift of each element are, in mÅ: F 21.5 and 34.2; K 14.5 and 18.2; Rb 10.3 and 11.2; Ag 19.4 and 22.5; Sn 13.3 and 14.7.

Strain 4. Less the offset, the relaxed stress is -0.065 -0.076 -0.065 0.079 0.018 0.000 GPa, and the opposite strain's -0.058 -0.023 -0.060 -0.090 -0.021 -0.033. Half their difference is -0.003 -0.026 -0.003 0.085 0.019 0.017 GPa. From the first points, with the atoms clamped, it is 0.014 -0.020 -0.025 0.464 0.259 -0.001 GPa. The atoms relaxed away from where the strain put them. Taking half the difference between the two signs, the root mean square and the largest shift of each element are, in mÅ: F 21.5 and 27.5; K 25.4 and 25.7; Rb 24.3 and 25.7; Ag 4.8 and 6.2; Sn 9.5 and 12.2.

Strain 5. Less the offset, the relaxed stress is -0.075 -0.079 -0.056 0.014 0.093 0.012 GPa, and the opposite strain's -0.045 -0.016 -0.073 -0.020 -0.098 -0.051. Half their difference is -0.015 -0.031 0.009 0.017 0.096 0.031 GPa. From the first points, with the atoms clamped, it is -0.009 0.005 -0.024 0.259 0.667 0.014 GPa. The atoms relaxed away from where the strain put them. Taking half the difference between the two signs, the root mean square and the largest shift of each element are, in mÅ: F 20.0 and 28.9; K 17.6 and 17.8; Rb 16.4 and 17.2; Ag 17.3 and 21.2; Sn 13.3 and 18.0.

Strain 6. Less the offset, the relaxed stress is -0.212 -0.097 -0.031 0.014 0.032 0.241 GPa, and the opposite strain's 0.096 -0.008 -0.093 -0.018 -0.031 -0.267. Half their difference is -0.154 -0.044 0.031 0.016 0.031 0.254 GPa. From the first points, with the atoms clamped, it is -0.096 -0.146 0.238 -0.001 0.013 0.574 GPa. The atoms relaxed away from where the strain put them. Taking half the difference between the two signs, the root mean square and the largest shift of each element are, in mÅ: F 32.2 and 59.0; K 11.2 and 12.3; Rb 11.8 and 11.9; Ag 17.8 and 24.9; Sn 10.3 and 13.9.

### Checks

The energies give a second estimate of each strain's stiffness, ε·Cε/|ε|², which owes nothing to the stresses. It can be much noisier, since the number of plane waves changes in steps with the cell, and so is only a check against gross errors. The sag is the work done on a cell, by the trapezoid rule, less its rise in energy, as a mean over the two signs. It is near zero if the response is linear, and large if the atoms or electrons fell into another state.

| strain | stiffness from the stresses (GPa) | from the energies (GPa) | mean sag (meV/atom) | largest shift of an atom (mÅ) | largest stress that the fit misses (GPa) |
| --- | --- | --- | --- | --- | --- |
| 1 | 66.1 | 65.5 | 0.003 | 49.0 | 0.004 |
| 2 | 74.7 | 75.3 | -0.003 | 80.9 | 0.004 |
| 3 | 58.8 | 58.4 | 0.002 | 36.1 | 0.002 |
| 4 | 5.6 | 5.4 | 0.003 | 28.7 | 0.001 |
| 5 | 6.4 | 5.8 | 0.007 | 33.2 | 0.002 |
| 6 | 17.0 | 16.9 | 0.000 | 59.3 | 0.001 |

To test the k-mesh, strain 1's relaxed cells were calculated again on a 4×4×3 mesh, without relaxing further. Less the offset, the stress came out, in GPa, as:

```
strain 1          0.5746 0.1626 0.0848 -0.0047 -0.0043 -0.1167
strain 1 reversed -0.7466 -0.2589 -0.2319 0.0007 0.0052 0.0907
```

Divided by the strain's smallest component, 1%, the change in half their difference moves a constant by at most 0.06 GPa.

To test the strain's size, strain 6 was repeated at half of it.

For ε₆ = 0.75%, the points were:

```
point 1
DAV:  18    -0.357447699738E+03   -0.14172E-05   -0.14591E-05  3992   0.267E-02
   1 F= -.35744770E+03 E0= -.35744770E+03  d E =-.124616E-25
  in kB      -1.69288    -1.61224    -3.40720    -2.70264     0.01801    -0.05135
  largest force 56.2 meV/Å
point 2
DAV:  13    -0.357449397517E+03    0.56374E-06   -0.10090E-05  3544   0.354E-02
   1 F= -.35744940E+03 E0= -.35744940E+03  d E =-.150139E-15
  in kB      -1.36573    -2.16199    -2.22448    -0.91277    -0.05185    -0.15275
  largest force 28.0 meV/Å
point 3
DAV:  25    -0.357413627651E+03   -0.13316E-05   -0.10393E-06  2120   0.179E-02
   1 F= -.35741363E+03 E0= -.35741363E+03  d E =-.102918E-26
  in kB      -1.14863    -4.79965     0.21635     4.75081    -0.26157    -0.19093
  largest force 196.7 meV/Å
point 4
DAV:  19    -0.357447979074E+03    0.43216E-06   -0.10048E-05  3680   0.327E-02
   1 F= -.35744798E+03 E0= -.35744798E+03  d E =-.639634E-13
  in kB      -1.72992    -3.03792    -1.89356     0.12280    -0.20001    -0.30228
  largest force 39.6 meV/Å
point 5
DAV:  16    -0.357449247791E+03   -0.65081E-06   -0.96749E-06  3344   0.300E-02
   1 F= -.35744925E+03 E0= -.35744925E+03  d E =-.174952E-12
  in kB      -1.71528    -2.67682    -2.36197    -0.60224    -0.09977    -0.22928
  largest force 24.9 meV/Å
point 6
DAV:  14    -0.357449385305E+03    0.11780E-06   -0.60700E-07  2096   0.200E-02
   1 F= -.35744939E+03 E0= -.35744939E+03  d E =-.260564E-12
  in kB      -1.68656    -2.53412    -2.47289    -0.82642    -0.08041    -0.20767
  largest force 13.1 meV/Å
point 7
DAV:  14    -0.357449543391E+03    0.48341E-06   -0.85802E-07  2200   0.205E-02
   1 F= -.35744954E+03 E0= -.35744954E+03  d E =-.193509E-12
  in kB      -1.73504    -2.56906    -2.48870    -0.83672    -0.08177    -0.20370
  largest force 12.6 meV/Å
point 8
DAV:  14    -0.357449609106E+03   -0.55676E-07   -0.49468E-07  2000   0.146E-02
   1 F= -.35744961E+03 E0= -.35744961E+03  d E =-.185998E-12
  in kB      -1.70565    -2.51537    -2.45280    -0.89965    -0.08441    -0.17476
  largest force 7.3 meV/Å
point 9
DAV:  14    -0.357449619013E+03   -0.91262E-07   -0.10482E-06  2000   0.194E-02
   1 F= -.35744962E+03 E0= -.35744962E+03  d E =-.126806E-12
  in kB      -1.72760    -2.44398    -2.53351    -0.99685    -0.07457    -0.16296
  largest force 22.8 meV/Å
point 10
DAV:  15    -0.357449174622E+03    0.65194E-06   -0.70353E-06  3184   0.396E-02
   1 F= -.35744917E+03 E0= -.35744917E+03  d E =-.102065E-13
  in kB      -1.85763    -2.34786    -2.81718    -1.35122    -0.05101    -0.13907
  largest force 16.9 meV/Å
point 11
DAV:  14    -0.357449595899E+03   -0.52343E-07   -0.80350E-07  2200   0.178E-02
   1 F= -.35744960E+03 E0= -.35744960E+03  d E =-.810630E-13
  in kB      -1.77116    -2.45090    -2.63250    -1.13682    -0.07566    -0.15679
  largest force 15.1 meV/Å
point 12
DAV:  14    -0.357449602873E+03   -0.71879E-07   -0.60060E-07  2000   0.135E-02
   1 F= -.35744960E+03 E0= -.35744960E+03  d E =-.102310E-12
  in kB      -1.77231    -2.45576    -2.63324    -1.15484    -0.07092    -0.17257
  largest force 8.7 meV/Å
point 13
DAV:  14    -0.357449200835E+03   -0.38737E-07   -0.12242E-06  2264   0.173E-02
   1 F= -.35744920E+03 E0= -.35744920E+03  d E =-.504882E-12
  in kB      -1.60288    -2.24278    -2.43218    -1.12798    -0.07067    -0.20745
  largest force 26.5 meV/Å
point 14
DAV:  14    -0.357449643173E+03   -0.11755E-06   -0.14947E-06  2304   0.158E-02
   1 F= -.35744964E+03 E0= -.35744964E+03  d E =-.362455E-12
  in kB      -1.70903    -2.38019    -2.52469    -1.09313    -0.07893    -0.17998
  largest force 7.1 meV/Å
point 15
DAV:  14    -0.357449600075E+03    0.16335E-07   -0.63090E-07  2000   0.162E-02
   1 F= -.35744960E+03 E0= -.35744960E+03  d E =-.823832E-12
  in kB      -1.60894    -2.28031    -2.43152    -1.02068    -0.07598    -0.17667
  largest force 16.8 meV/Å
point 16
DAV:  14    -0.357449635882E+03    0.16873E-07   -0.14562E-06  2048   0.166E-02
   1 F= -.35744964E+03 E0= -.35744964E+03  d E =-.439555E-12
  in kB      -1.70199    -2.41658    -2.55404    -1.08070    -0.06562    -0.17318
  largest force 28.9 meV/Å
point 17
DAV:  14    -0.357449639736E+03   -0.84299E-07   -0.12853E-06  2024   0.193E-02
   1 F= -.35744964E+03 E0= -.35744964E+03  d E =-.891785E-12
  in kB      -1.71565    -2.40363    -2.62426    -1.09746    -0.06933    -0.13326
  largest force 29.1 meV/Å
point 18
DAV:  14    -0.357449639285E+03    0.29897E-07   -0.76083E-07  2000   0.169E-02
   1 F= -.35744964E+03 E0= -.35744964E+03  d E =-.105805E-11
  in kB      -1.66172    -2.35297    -2.53752    -1.05516    -0.05993    -0.16086
  largest force 27.6 meV/Å
point 19
DAV:  14    -0.357449643092E+03    0.36962E-07   -0.73264E-07  2000   0.181E-02
   1 F= -.35744964E+03 E0= -.35744964E+03  d E =-.103119E-11
  in kB      -1.72035    -2.39050    -2.52927    -1.09371    -0.07978    -0.17814
  largest force 12.5 meV/Å
point 20
DAV:  14    -0.357449643403E+03   -0.16851E-07   -0.94074E-08  1808   0.606E-03
   1 F= -.35744964E+03 E0= -.35744964E+03  d E =-.863251E-29
  in kB      -1.71519    -2.38546    -2.52922    -1.09357    -0.07933    -0.17873
  largest force 7.5 meV/Å
```

For ε₆ = −0.75%, the points were:

```
point 1
DAV:  19    -0.357446577047E+03   -0.11675E-05   -0.10466E-05  3512   0.253E-02
   1 F= -.35744658E+03 E0= -.35744658E+03  d E =-.590957E-36
  in kB      -2.74097    -3.16417    -1.12122     3.03280     0.01061     0.08003
  largest force 56.6 meV/Å
point 2
DAV:  15    -0.357448438974E+03    0.72760E-09   -0.27374E-06  2616   0.265E-02
   1 F= -.35744844E+03 E0= -.35744844E+03  d E =-.588527E-28
  in kB      -3.19511    -2.68942    -2.36341     1.26539     0.12628     0.21281
  largest force 21.7 meV/Å
point 3
DAV:  23    -0.357447756855E+03    0.55832E-06   -0.96577E-07  2000   0.157E-02
   1 F= -.35744776E+03 E0= -.35744776E+03  d E =-.103149E-25
  in kB      -3.57062    -2.97683    -2.60692     1.06398     0.06839     0.07832
  largest force 46.6 meV/Å
point 4
DAV:  24    -0.357448635711E+03   -0.53021E-06   -0.81411E-07  2008   0.144E-02
   1 F= -.35744864E+03 E0= -.35744864E+03  d E =-.107863E-22
  in kB      -3.24755    -2.81453    -2.30111     1.44462     0.09250     0.15034
  largest force 14.1 meV/Å
point 5
DAV:  14    -0.357448448791E+03   -0.19064E-06   -0.26475E-06  2680   0.264E-02
   1 F= -.35744845E+03 E0= -.35744845E+03  d E =-.125116E-22
  in kB      -3.26646    -2.80911    -2.20004     1.45453     0.07177     0.12271
  largest force 21.9 meV/Å
point 6
DAV:  14    -0.357448591827E+03   -0.28207E-06   -0.17115E-06  2440   0.216E-02
   1 F= -.35744859E+03 E0= -.35744859E+03  d E =-.931749E-22
  in kB      -3.26349    -2.83664    -2.25835     1.44661     0.08313     0.14450
  largest force 15.8 meV/Å
point 7
DAV:  14    -0.357448578340E+03   -0.37311E-07   -0.54164E-07  2000   0.140E-02
   1 F= -.35744858E+03 E0= -.35744858E+03  d E =-.554757E-21
  in kB      -3.29859    -2.86135    -2.25113     1.41905     0.07701     0.13106
  largest force 15.9 meV/Å
point 8
DAV:  14    -0.357448507527E+03    0.19922E-06   -0.90589E-07  2120   0.168E-02
   1 F= -.35744851E+03 E0= -.35744851E+03  d E =-.195503E-19
  in kB      -3.22267    -2.79479    -2.20032     1.41540     0.08347     0.13261
  largest force 19.9 meV/Å
point 9
DAV:  14    -0.357448625506E+03   -0.90135E-07   -0.55398E-06  2792   0.254E-02
   1 F= -.35744863E+03 E0= -.35744863E+03  d E =-.319136E-20
  in kB      -3.25782    -2.82003    -2.25546     1.43655     0.08854     0.14546
  largest force 28.2 meV/Å
point 10
DAV:  14    -0.357448605888E+03    0.14353E-06   -0.17057E-06  2200   0.150E-02
   1 F= -.35744861E+03 E0= -.35744861E+03  d E =-.574442E-20
  in kB      -3.21197    -2.77540    -2.19527     1.47059     0.11112     0.15698
  largest force 24.4 meV/Å
point 11
DAV:  14    -0.357448606151E+03   -0.18418E-06   -0.67939E-07  2216   0.133E-02
   1 F= -.35744861E+03 E0= -.35744861E+03  d E =-.306775E-19
  in kB      -3.20008    -2.83181    -2.21180     1.48092     0.11051     0.12334
  largest force 37.4 meV/Å
point 12
DAV:  14    -0.357448439097E+03   -0.63659E-06   -0.11798E-05  3760   0.314E-02
   1 F= -.35744844E+03 E0= -.35744844E+03  d E =-.400181E-19
  in kB      -3.21404    -2.92523    -2.23655     1.47883     0.09953     0.11778
  largest force 21.8 meV/Å
point 13
DAV:  14    -0.357448604978E+03   -0.35821E-06   -0.55792E-07  2000   0.195E-02
   1 F= -.35744860E+03 E0= -.35744860E+03  d E =-.487812E-19
  in kB      -3.21494    -2.86890    -2.21955     1.47645     0.10458     0.14009
  largest force 18.1 meV/Å
point 14
DAV:  14    -0.357448615629E+03    0.77569E-07   -0.90327E-07  2000   0.175E-02
   1 F= -.35744862E+03 E0= -.35744862E+03  d E =-.260176E-19
  in kB      -3.21779    -2.85016    -2.22316     1.47089     0.09729     0.15433
  largest force 17.0 meV/Å
point 15
DAV:  14    -0.357448571121E+03   -0.37177E-06   -0.39033E-06  2656   0.197E-02
   1 F= -.35744857E+03 E0= -.35744857E+03  d E =-.115659E-19
  in kB      -3.25531    -2.83721    -2.21778     1.46995     0.08291     0.16117
  largest force 15.9 meV/Å
point 16
DAV:  19    -0.357448206695E+03   -0.13012E-05   -0.14323E-06  2176   0.248E-02
   1 F= -.35744821E+03 E0= -.35744821E+03  d E =-.408939E-19
  in kB      -3.08800    -2.58210    -1.95703     1.50971     0.06583     0.11988
  largest force 98.7 meV/Å
point 17
DAV:  14    -0.357448591723E+03   -0.57938E-06   -0.51986E-06  3056   0.240E-02
   1 F= -.35744859E+03 E0= -.35744859E+03  d E =-.183530E-19
  in kB      -3.26404    -2.77222    -2.20671     1.44520     0.08365     0.14748
  largest force 21.7 meV/Å
point 18
DAV:  14    -0.357448593073E+03   -0.34728E-07   -0.65675E-07  2000   0.165E-02
   1 F= -.35744859E+03 E0= -.35744859E+03  d E =-.310592E-19
  in kB      -3.24547    -2.77239    -2.22193     1.42932     0.08973     0.13506
  largest force 10.0 meV/Å
point 19
DAV:  14    -0.357448593386E+03   -0.79381E-08   -0.91861E-08  1808   0.514E-03
   1 F= -.35744859E+03 E0= -.35744859E+03  d E =-.349640E-19
  in kB      -3.24697    -2.77328    -2.22347     1.42915     0.08980     0.13577
  largest force 8.6 meV/Å
```

Less the offset, the relaxed stress is -0.135 -0.068 -0.054 0.008 0.018 0.109 GPa, and the opposite strain's 0.018 -0.029 -0.084 -0.009 -0.014 -0.143. Half their difference is -0.077 -0.019 0.015 0.008 0.016 0.126 GPa. Doubled, that is -0.153 -0.039 0.031 0.017 0.031 0.252 GPa, against the whole strain's -0.154 -0.044 0.031 0.016 0.031 0.254. The difference has a part of 0.0020 GPa that is common to the three normal stresses, and at most 0.0035 GPa besides. The first is read as noise in the pressure, which any strain would have, and over a normal strain of 1% it is 0.20 GPa in a constant. The second holds noise as well as any curvature, and over the whole strain's smallest component, 1.5%, it is 0.23 GPa.

### The tensor

A least-squares fit of a tensor with the crystal's symmetry to all these stresses has 15 to spare. It leaves at most 0.41 GPa unexplained in a constant, and a standard deviation of 0.20 GPa. With the atoms relaxed it is, in GPa:

```
    66.1     20.7     16.0     -0.2     -0.8    -10.3
    20.7     74.7     14.6     -1.7     -2.1     -2.9
    16.0     14.6     58.8     -0.2      0.6      2.1
    -0.2     -1.7     -0.2      5.6      1.2      1.1
    -0.8     -2.1      0.6      1.2      6.4      2.1
   -10.3     -2.9      2.1      1.1      2.1     17.0
```

With the atoms clamped it is:

```
   105.7     41.9     48.0      1.0     -0.7     -6.3
    41.9    117.6     35.5     -1.4      0.3     -9.7
    48.0     35.5    129.1     -1.7     -1.6     15.9
     1.0     -1.4     -1.7     30.9     17.3      0.0
    -0.7      0.3     -1.6     17.3     44.5      0.9
    -6.3     -9.7     15.9      0.0      0.9     38.3
```

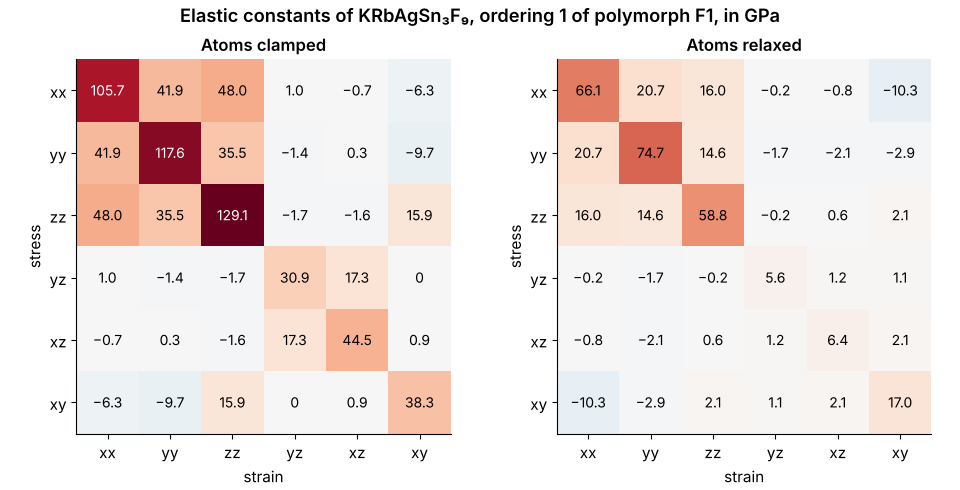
The elastic constants of ordering 1 of polymorph F1 in GPa, with the atoms carried along by the strain (left) and after they relax (right). The atoms' own relaxation lowers the six diagonal constants by 36 to 86%.

The error bar of a constant is taken as the root of the summed squares of the fit's scatter, the change with the mesh and the change with the size of the strain, which is √(0.20² + 0.06² + 0.23²) = 0.31 GPa. A constant with an index of 1, 2 or 3 also has the noise in the pressure, which makes √(0.31² + 0.20²) = 0.37 GPa. It covers those alone, as far as the runs here test them. It leaves out the cutoff, the Fourier grids, the limit on forces, the stress left in the unstrained cell, the functional's error and the effect of temperature.

A crystal is mechanically stable if every strain costs energy, which needs all six eigenvalues to be positive in Kelvin's form, where each shear's row and column is multiplied by √2. They are 9.4, 13.1, 26.7, 51.7, 52.8 and 103.8 GPa. It is mechanically stable, since the tensor's least eigenvalue is 9.4 GPa, for a strain in the proportions ε₄ = 1, ε₅ = −0.79. This tests uniform strains only. The atoms relax within each strained cell's own size and symmetry, so an unstable vibration need not show.

In 12 of the 15 cells, the unstrained one among them, the relaxation stopped above the limit on forces, at up to 13 meV/Å.

### A polycrystal's moduli

The compliance is the tensor's inverse. In 1/TPa it is:

```
   19.38    -4.09    -4.70    -2.56    -1.74    12.03
   -4.09    15.22    -2.67     3.63     4.02    -0.26
   -4.70    -2.67    19.17     1.08    -1.69    -5.57
   -2.56     3.63     1.08   186.68   -31.87    -9.02
   -1.74     4.02    -1.69   -31.87   170.52   -19.09
   12.03    -0.26    -5.57    -9.02   -19.09    69.84
```

Voigt's bound gives every grain the same strain. With A = C₁₁ + C₂₂ + C₃₃ = 199.6, B = C₁₂ + C₁₃ + C₂₃ = 51.3 and D = C₄₄ + C₅₅ + C₆₆ = 29.0 GPa, the bulk modulus is (A + 2B)/9 = 33.6 GPa and the shear modulus (A − B + 3D)/15 = 15.7 GPa. Reuss's bound gives every grain the same stress. The same sums of the compliance are A′ = 53.77, B′ = -11.46 and D′ = 427.04 per TPa, so the bulk modulus is 1/(A′ + 2B′) = 32.4 GPa and the shear modulus 15/(4A′ − 4B′ + 3D′) = 9.7 GPa.

Hill's means of the two bounds are K = 33.0 GPa and G = 12.7 GPa. Young's modulus is then 9KG/(3K + G) = 33.8 GPa, and Poisson's ratio (3K − 2G)/(6K + 2G) = 0.329. The universal index of anisotropy comes from the ratios of the bounds, as 5 × 15.687/9.727 + 33.575/32.408 − 6 = 3.10, where an isotropic solid has 0. The bounds are so far apart that the means are only a rough guide.

Pugh's ratio K/G is 2.60. The larger it is, the more easily the crystal shears for its resistance to compression.

### How it depends on direction

Written with four indices, C_ijkl is the entry of Voigt's matrix, and S_ijkl is that of the compliance above, halved for each of its two pairs of indices that is a shear. Along a unit vector n, Young's modulus is 1/(S_ijkl n_i n_j n_k n_l), and the linear compressibility, by which a pressure shortens that direction, is S_ijkk n_i n_j. The shear modulus and Poisson's ratio also depend on a second direction at right angles, so the table has their ranges. The squares of the three sound speeds are the eigenvalues of C_ijkl n_j n_l over the density. The directions are those of the conventional cell.

| direction | Young's modulus (GPa) | linear compressibility (1/TPa) | shear modulus (GPa) | Poisson's ratio | sound speeds (km/s) |
| --- | --- | --- | --- | --- | --- |
| [1 0 0] | 51.6 | 10.60 | 5.7 to 15.1 | 0.16 to 0.29 | 1.14, 1.82, 3.84 |
| [0 1 0] | 50.5 | 10.83 | 6.0 to 14.9 | 0.15 to 0.30 | 1.16, 1.82, 3.80 |
| [0 0 1] | 33.8 | 12.34 | 5.5 to 8.8 | 0.06 to 0.53 | 1.26, 1.52, 3.45 |
| [1 1 0] | 31.7 | 12.80 | 6.9 to 26.3 | 0.21 to 0.38 | 1.25, 2.39, 3.20 |
| [1 −1 0] | 52.6 | 6.25 | 4.7 to 26.3 | -0.11 to 0.78 | 1.01, 2.39, 4.03 |
| [1 0 1] | 24.3 | 12.70 | 7.2 to 16.6 | -0.02 to 0.71 | 1.61, 2.04, 3.14 |
| [1 0 −1] | 19.2 | 10.73 | 6.9 to 17.8 | 0.06 to 0.73 | 1.37, 2.30, 3.17 |
| [0 1 1] | 20.9 | 12.37 | 8.4 to 21.7 | 0.03 to 0.71 | 1.53, 2.31, 3.12 |
| [0 1 −1] | 32.0 | 10.99 | 5.3 to 8.8 | 0.11 to 0.54 | 1.13, 1.66, 3.41 |
| [1 1 1] | 25.5 | 13.30 | 9.9 to 13.3 | 0.06 to 0.60 | 1.82, 2.07, 3.06 |
| [1 1 −1] | 19.8 | 11.42 | 7.5 to 16.2 | 0.18 to 0.59 | 1.62, 2.08, 3.05 |
| [1 −1 1] | 18.9 | 10.15 | 9.0 to 14.1 | 0.15 to 0.66 | 1.64, 2.16, 3.18 |
| [1 −1 −1] | 16.2 | 10.15 | 11.3 to 26.3 | 0.15 to 0.69 | 1.89, 2.38, 3.12 |

Over all directions, given as Cartesian unit vectors, Young's modulus runs from 16.0 GPa along (0.49, -0.52, 0.70) to 67.8 GPa along (0.93, -0.36, -0.03), and the linear compressibility runs from 6.16 per TPa along (-0.56, 0.82, -0.13) to 13.32 per TPa along (0.67, 0.54, 0.51). The shear modulus runs from 4.7 to 26.7 GPa, and Poisson's ratio from -0.11 to 0.79. For some directions of pull it widens sideways, with a negative Poisson's ratio.

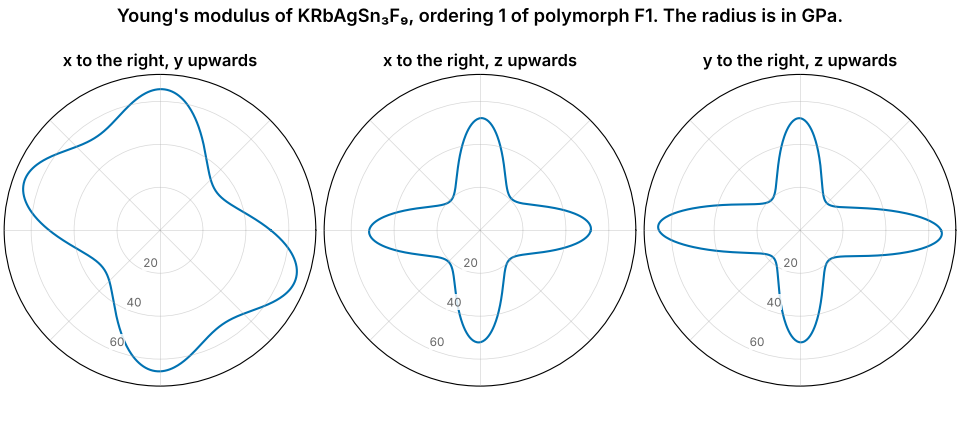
Young's modulus of ordering 1 of polymorph F1 along each direction in the three Cartesian planes. An isotropic solid would give three equal circles. Over all directions, in these planes or not, it runs from 16.0 to 67.8 GPa.

### Sound and the Debye temperature

With the standard atomic masses, the cell's 1519.10 u in 546.19 Å³ make a density ρ of 4.618 g/cm³. In a polycrystal the longitudinal speed is √((K + 4G/3)/ρ) = 3.288 km/s and the transverse √(G/ρ) = 1.659 km/s. With these as v_l and v_t, Debye's mean speed is v = [(2/v_t³ + 1/v_l³)/3]^(−1/3) = 1.860 km/s. Averaging the single crystal's own 1/v³ over directions gives 1.774 km/s instead. With 30 atoms in the cell, Debye's wave number is k_D = (6π² N/V)^(1/3) = 1.4816 per Å, and the Debye temperature is ħ k_D v/k_B = 210 K. It governs the lattice's heat capacity at low temperatures, and ignores the optical branches.

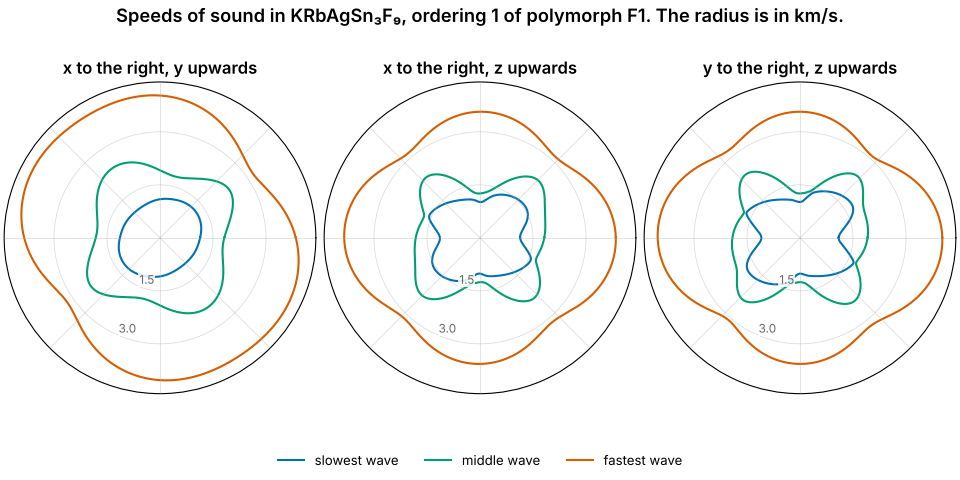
The phase speeds of the three sound waves of ordering 1 of polymorph F1 along each direction in the three Cartesian planes. In these planes the slowest falls to 1.01 km/s, and the fastest reaches 4.08 km/s.

For error bars, the working above was repeated on 1,000 tensors. In each, every independent constant was shifted by a Gaussian draw with a standard deviation of 0.31 GPa. The noise in the pressure, 0.20 GPa, was drawn once for all the constants whose indices are both at most 3, and separately for each that has one such index. Half the range that holds the middle 68% of the results gives K = 33.0 ± 0.2 GPa, G = 12.7 ± 0.2 GPa, a Young's modulus of 33.8 ± 0.5 GPa, a Poisson's ratio of 0.329 ± 0.003, a longitudinal speed of 3.29 ± 0.01 km/s, a transverse speed of 1.66 ± 0.01 km/s and a Debye temperature of 210 ± 2 K. These leave out the uncertainty of Hill's mean itself, which the bounds put within ±0.6 GPa for K and ±3.0 GPa for G.

### Films

A film that is held to a substrate has an equal strain e in its plane and no stress on its faces. Its energy per volume is M e², where M is the plane's biaxial modulus, and its strain along the normal is proportional to e. The tensor gives these for the low-index planes:

| plane | biaxial modulus (GPa) | normal strain over e | energy at a misfit of 2% (meV/atom) |
| --- | --- | --- | --- |
| (1 0 0) | 67.9 | -0.46 | 3.1 |
| (0 1 0) | 53.8 | -0.79 | 2.4 |
| (0 0 1) | 82.3 | -0.52 | 3.7 |
| (1 1 0) | 43.8 | -1.22 | 2.0 |
| (1 0 1) | 38.9 | -1.16 | 1.8 |
| (1 0 −1) | 42.9 | -1.07 | 1.9 |
| (1 −1 0) | 46.7 | -0.85 | 2.1 |
| (0 1 1) | 49.0 | -0.95 | 2.2 |
| (0 1 −1) | 41.1 | -1.11 | 1.9 |
| (1 1 1) | 57.2 | -1.04 | 2.6 |
| (1 1 −1) | 38.0 | -1.36 | 1.7 |
| (1 −1 1) | 31.3 | -1.24 | 1.4 |
| (1 −1 −1) | 48.6 | -0.83 | 2.2 |

### Ordering 2 of polymorph F1, which stands for 20% of the weight at 300 K

The calculations are in VASP, with the projector augmented-wave method, plane waves up to 600 eV and r²SCAN+rVV10. The cell has 30 atoms, and its k-mesh is 3×3×2, centred on Γ. There is no spin polarisation or spin–orbit coupling. Every distorted cell keeps that mesh and the same Fourier grids, of which the finer is 108×108×162, so that the errors of the grids cancel between cells. VASP calculates one fixed geometry at a time, which is called a point, and a quasi-Newton optimiser outside it moves the atoms between points, with a first guess at the curvatures that it corrects as it goes. The first point of a run starts from rough orbitals in PBE.

These settings move the minimum a little, so the cell was relaxed again, from where an earlier relaxation had ended, and then the atoms alone. The points' volumes were 547.58, 558.60, 548.24, 548.57, 548.16, 548.16, 547.65, 547.65, 547.65, 547.65, 547.65, 547.65, 547.65, 547.65, 547.65, 547.65, 547.65, 547.65, 547.65, 547.65, 547.65, 547.65, 547.65, 547.65, 547.65, 547.65, 547.65, 547.65, 547.65, 547.65, 547.65, 547.65, 547.65, 547.65, 547.65, 547.65, 547.65, 547.65 and 547.65 Å³. The second is a deliberate change, which tests the stress against the energy. A soft crystal's stress depends strongly on where its atoms sit, so the limit on forces is 3 meV/Å, or 6 after eight points. A relaxation that never meets its limits ends by calculating its best geometry again. VASP's input for the last of these points was:

```
ENCUT = 600
PREC = Normal
LASPH = True
GGA_COMPAT = False
LMAXMIX = 6
LREAL = False
ISIF = 2
ALGO = Normal
EDIFF = 1.5e-06
NELM = 100
NELMIN = 14
NBANDS = 169
ISMEAR = 0
SIGMA = 0.03
NGXF = 108
NGYF = 108
NGZF = 162
NGX = 48
NGY = 48
NGZ = 72
AMIX = 0.4
AMIX_MAG = 0.6
BMIX_MAG = 0.3
AMIN = 0.1
METAGGA = R2SCAN
LUSE_VDW = True
IVDW_NL = 2
BPARAM = 11.95
CPARAM = 0.0093
```

The run was last resumed at point 28, which starts the electrons afresh. There they settled in these cycles, whose columns are the step, the energy in eV, its change, the change of the band energy, the number of evaluations, and the residuals of the orbitals and of the density:

```
DAV:   1    -0.357736022128E+03   -0.35774E+03   -0.10136E+01  5985   0.604E+01    0.522E+01
DAV:   2    -0.357403757558E+03    0.33226E+00   -0.37948E+00  6735   0.197E+01    0.399E+01
DAV:   3    -0.357498555881E+03   -0.94798E-01   -0.95904E-01  6330   0.195E+01    0.317E+01
DAV:   4    -0.357417809477E+03    0.80746E-01   -0.46116E-01  6270   0.137E+01    0.884E+00
DAV:   5    -0.357433933094E+03   -0.16124E-01   -0.17409E-01  7200   0.195E+00    0.664E+00
DAV:   6    -0.357435577974E+03   -0.16449E-02   -0.25346E-02  7200   0.125E+00    0.576E+00
DAV:   7    -0.357435072106E+03    0.50587E-03   -0.10023E-02  7050   0.721E-01    0.379E-01
DAV:   8    -0.357434817145E+03    0.25496E-03   -0.37942E-03  7200   0.778E-01    0.344E+00
DAV:   9    -0.357434819532E+03   -0.23872E-05   -0.18425E-03  7185   0.289E-01    0.162E+00
DAV:  10    -0.357434888018E+03   -0.68486E-04   -0.85586E-04  7200   0.218E-01    0.196E-01
DAV:  11    -0.357434863285E+03    0.24733E-04   -0.38030E-04  7200   0.155E-01    0.807E-02
DAV:  12    -0.357434894424E+03   -0.31139E-04   -0.22784E-04  7200   0.125E-01    0.473E-01
DAV:  13    -0.357434903501E+03   -0.90765E-05   -0.11075E-04  7200   0.823E-02    0.351E-01
DAV:  14    -0.357434899778E+03    0.37229E-05   -0.50599E-05  6855   0.517E-02    0.139E-01
DAV:  15    -0.357434883088E+03    0.16690E-04   -0.22116E-05  5850   0.379E-02    0.160E-02
DAV:  16    -0.357434884254E+03   -0.11663E-05   -0.86533E-06  4545   0.264E-02
```

For each point the next listing has VASP's last cycle, its energy in eV and its stress, and then the largest force. The stress is in kbar, in the order xx, yy, zz, xy, yz, zx, and is positive in compression. Below, stresses are multiplied by −0.1, to be in GPa and positive in tension, and are put in the order xx, yy, zz, yz, xz, xy.

```
point 1
DAV:  20    -0.357431572711E+03   -0.12973E-05   -0.13865E-05  3416   0.228E-02
   1 F= -.35743157E+03 E0= -.35743157E+03  d E =-.229241E-35
  in kB      -2.59635    -2.52889    -2.35914    -0.06696    -0.10724    -0.02058
  largest force 24.3 meV/Å
point 2
DAV:  18    -0.357411558092E+03    0.12663E-05   -0.80547E-06  3224   0.331E-02
   1 F= -.35741156E+03 E0= -.35741156E+03  d E =-.631754E-23
  in kB      -8.52365    -8.52297    -8.22546     0.05248    -0.07151    -0.03003
  largest force 34.6 meV/Å
point 3
DAV:  20    -0.357433250223E+03   -0.62166E-06   -0.26856E-06  2488   0.235E-02
   1 F= -.35743325E+03 E0= -.35743325E+03  d E =-.867618E-22
  in kB      -2.90087    -2.95901    -2.98037     0.11028     0.05440     0.11852
  largest force 15.6 meV/Å
point 4
DAV:  16    -0.357433602984E+03    0.90949E-06   -0.14791E-05  3464   0.320E-02
   1 F= -.35743360E+03 E0= -.35743360E+03  d E =-.599963E-15
  in kB      -2.77547    -2.89134    -3.08921     0.13114     0.00908     0.06937
  largest force 22.7 meV/Å
point 5
DAV:  29    -0.357425404487E+03   -0.76687E-06   -0.29144E-06  2488   0.236E-02
   1 F= -.35742540E+03 E0= -.35742540E+03  d E =-.529893E-13
  in kB      -1.98899    -2.17984    -3.26176     0.01931    -0.08001    -0.05007
  largest force 75.8 meV/Å
point 6
DAV:  17    -0.357432946156E+03   -0.10083E-05   -0.78792E-06  3120   0.286E-02
   1 F= -.35743295E+03 E0= -.35743295E+03  d E =-.189831E-12
  in kB      -2.90057    -2.93879    -2.90731     0.03471    -0.02742    -0.01212
  largest force 63.7 meV/Å
point 7
DAV:  19    -0.357434217334E+03   -0.77611E-06   -0.62528E-06  3232   0.213E-02
   1 F= -.35743422E+03 E0= -.35743422E+03  d E =-.108175E-28
  in kB      -2.78892    -2.77658    -2.60342    -0.03156    -0.04278    -0.04518
  largest force 13.1 meV/Å
point 8
DAV:   5    -0.357434217925E+03   -0.58804E-07   -0.65395E-07  2000   0.118E-02
   1 F= -.35743422E+03 E0= -.35743422E+03  d E =-.120074E-28
  in kB      -2.82036    -2.80621    -2.63114    -0.03279    -0.04236    -0.04531
  largest force 16.6 meV/Å
point 9
DAV:  15    -0.357433915329E+03    0.80160E-06   -0.10685E-05  3416   0.375E-02
   1 F= -.35743392E+03 E0= -.35743392E+03  d E =-.142653E-12
  in kB      -2.92769    -3.06000    -2.74600    -0.07243     0.08369     0.07966
  largest force 21.0 meV/Å
point 10
DAV:  13    -0.357434349054E+03   -0.83502E-06   -0.97027E-06  3336   0.350E-02
   1 F= -.35743435E+03 E0= -.35743435E+03  d E =-.820128E-12
  in kB      -2.84026    -2.87355    -2.60610    -0.05919    -0.02141    -0.01206
  largest force 20.1 meV/Å
point 11
DAV:  13    -0.357434107123E+03   -0.71488E-06   -0.30802E-06  2864   0.226E-02
   1 F= -.35743411E+03 E0= -.35743411E+03  d E =-.208680E-12
  in kB      -2.86002    -2.95535    -2.65628    -0.09322     0.01278     0.03208
  largest force 15.9 meV/Å
point 12
DAV:  14    -0.357434352302E+03    0.61602E-06   -0.14940E-06  2304   0.294E-02
   1 F= -.35743435E+03 E0= -.35743435E+03  d E =-.752541E-12
  in kB      -2.86121    -2.91145    -2.65485    -0.06990    -0.01859    -0.00740
  largest force 19.7 meV/Å
point 13
DAV:  14    -0.357434506529E+03    0.19506E-06   -0.67391E-07  2000   0.146E-02
   1 F= -.35743451E+03 E0= -.35743451E+03  d E =-.762696E-12
  in kB      -2.79581    -2.87549    -2.71501    -0.05519    -0.01281    -0.00462
  largest force 8.9 meV/Å
point 14
DAV:  14    -0.357434634191E+03   -0.18088E-07   -0.19350E-06  2216   0.192E-02
   1 F= -.35743463E+03 E0= -.35743463E+03  d E =-.112632E-11
  in kB      -2.81545    -2.93414    -2.69910    -0.01127    -0.00811     0.01297
  largest force 27.9 meV/Å
point 15
DAV:  16    -0.357434621794E+03   -0.99605E-06   -0.11569E-05  3544   0.294E-02
   1 F= -.35743462E+03 E0= -.35743462E+03  d E =-.534513E-28
  in kB      -2.81454    -2.96018    -2.65828     0.04031     0.00552     0.03576
  largest force 17.3 meV/Å
point 16
DAV:  14    -0.357434739633E+03    0.92048E-07   -0.18752E-06  2352   0.245E-02
   1 F= -.35743474E+03 E0= -.35743474E+03  d E =-.158573E-28
  in kB      -3.03605    -3.27802    -2.91447     0.15975    -0.01805     0.03939
  largest force 35.5 meV/Å
point 17
DAV:  17    -0.357434153486E+03    0.12917E-05   -0.13570E-06  2248   0.210E-02
   1 F= -.35743415E+03 E0= -.35743415E+03  d E =-.953036E-12
  in kB      -3.48568    -3.90912    -3.38971     0.37679    -0.04163     0.03898
  largest force 47.4 meV/Å
point 18
DAV:  14    -0.357434796935E+03    0.30408E-06   -0.28342E-06  2576   0.213E-02
   1 F= -.35743480E+03 E0= -.35743480E+03  d E =-.841860E-28
  in kB      -2.99309    -3.25306    -2.82093     0.20982    -0.02688     0.01696
  largest force 34.3 meV/Å
point 19
DAV:  14    -0.357434886234E+03    0.26434E-07   -0.65803E-07  2168   0.162E-02
   1 F= -.35743489E+03 E0= -.35743489E+03  d E =-.745195E-27
  in kB      -2.90437    -3.07897    -2.79705     0.12657    -0.00756     0.01184
  largest force 10.9 meV/Å
point 20
DAV:  14    -0.357434787518E+03   -0.49076E-07   -0.80445E-07  2168   0.201E-02
   1 F= -.35743479E+03 E0= -.35743479E+03  d E =-.236344E-27
  in kB      -2.99133    -3.25653    -2.96806     0.19329    -0.02304    -0.00040
  largest force 23.5 meV/Å
point 21
DAV:  14    -0.357434905285E+03   -0.27052E-07   -0.72991E-07  2160   0.168E-02
   1 F= -.35743491E+03 E0= -.35743491E+03  d E =-.153282E-26
  in kB      -2.90653    -3.10088    -2.81249     0.15619    -0.02804    -0.00653
  largest force 14.3 meV/Å
point 22
DAV:  14    -0.357434881249E+03   -0.10827E-07   -0.44754E-07  2024   0.119E-02
   1 F= -.35743488E+03 E0= -.35743488E+03  d E =-.764587E-27
  in kB      -2.95373    -3.20340    -2.95911     0.20453    -0.06667    -0.02134
  largest force 15.4 meV/Å
point 23
DAV:  14    -0.357434931764E+03    0.29053E-07   -0.54026E-07  2000   0.154E-02
   1 F= -.35743493E+03 E0= -.35743493E+03  d E =-.376836E-26
  in kB      -2.93121    -3.17727    -2.88507     0.20085    -0.03261    -0.01453
  largest force 11.3 meV/Å
point 24
DAV:  14    -0.357434928174E+03   -0.35317E-07   -0.70310E-07  2000   0.165E-02
   1 F= -.35743493E+03 E0= -.35743493E+03  d E =-.733250E-26
  in kB      -2.95278    -3.14641    -2.88011     0.15365    -0.00254     0.01394
  largest force 19.8 meV/Å
point 25
DAV:  14    -0.357434599568E+03   -0.12086E-06   -0.22391E-06  2584   0.229E-02
   1 F= -.35743460E+03 E0= -.35743460E+03  d E =-.978121E-26
  in kB      -3.00909    -3.05790    -2.95787     0.02414     0.03431     0.06514
  largest force 34.2 meV/Å
point 26
DAV:  14    -0.357434886530E+03   -0.58272E-06   -0.47140E-06  2712   0.255E-02
   1 F= -.35743489E+03 E0= -.35743489E+03  d E =-.525714E-25
  in kB      -2.93713    -3.11244    -2.82840     0.12497    -0.00858     0.01123
  largest force 17.6 meV/Å
point 27
DAV:  14    -0.357434886127E+03   -0.19027E-07   -0.18513E-07  2000   0.706E-03
   1 F= -.35743489E+03 E0= -.35743489E+03  d E =-.505375E-25
  in kB      -2.90203    -3.07607    -2.80098     0.12526    -0.00721     0.01123
  largest force 24.6 meV/Å
point 28
DAV:  16    -0.357434884254E+03   -0.11663E-05   -0.86533E-06  4545   0.264E-02
   1 F= -.35743488E+03 E0= -.35743488E+03  d E =-.749578E-20
  in kB      -2.90209    -3.07541    -2.80041     0.12555    -0.00768     0.01097
  largest force 13.5 meV/Å
point 29
DAV:  14    -0.357435064390E+03    0.14592E-05   -0.50353E-06  3585   0.523E-02
   1 F= -.35743506E+03 E0= -.35743506E+03  d E =-.109505E-10
  in kB      -2.86715    -3.07556    -3.07200     0.24688    -0.02806    -0.01355
  largest force 36.1 meV/Å
point 30
DAV:  18    -0.357429553095E+03    0.73792E-06   -0.90014E-06  4050   0.208E-02
   1 F= -.35742955E+03 E0= -.35742955E+03  d E =-.230941E-79
  in kB      -2.16537    -2.47791    -4.70623     0.66078    -0.13878    -0.21427
  largest force 58.6 meV/Å
point 31
DAV:  15    -0.357434816948E+03    0.34842E-06   -0.80551E-06  4500   0.223E-02
   1 F= -.35743482E+03 E0= -.35743482E+03  d E =-.921157E-79
  in kB      -2.61623    -2.83280    -3.41094     0.30154    -0.06788    -0.08821
  largest force 75.1 meV/Å
point 32
DAV:  16    -0.357435100925E+03    0.25074E-06   -0.97551E-07  2370   0.130E-02
   1 F= -.35743510E+03 E0= -.35743510E+03  d E =-.750818E-79
  in kB      -2.77200    -2.98313    -3.16785     0.24734    -0.04423    -0.04973
  largest force 17.2 meV/Å
point 33
DAV:  14    -0.357435113095E+03   -0.35594E-07   -0.32914E-07  2250   0.967E-03
   1 F= -.35743511E+03 E0= -.35743511E+03  d E =-.177609E-78
  in kB      -2.77973    -2.98535    -3.14737     0.23620    -0.05023    -0.03807
  largest force 5.9 meV/Å
point 34
DAV:  14    -0.357434609955E+03   -0.32777E-06   -0.19403E-06  2865   0.170E-02
   1 F= -.35743461E+03 E0= -.35743461E+03  d E =-.533521E-77
  in kB      -3.01313    -3.19087    -3.18628     0.26232    -0.08792     0.03045
  largest force 43.6 meV/Å
point 35
DAV:  14    -0.357435108562E+03    0.45343E-06   -0.10574E-06  2610   0.155E-02
   1 F= -.35743511E+03 E0= -.35743511E+03  d E =-.749918E-78
  in kB      -2.88705    -3.09816    -3.17121     0.27180    -0.05820    -0.02605
  largest force 14.3 meV/Å
point 36
DAV:  14    -0.357435085594E+03   -0.72250E-07   -0.69725E-07  2250   0.135E-02
   1 F= -.35743509E+03 E0= -.35743509E+03  d E =-.912536E-78
  in kB      -2.89518    -3.12038    -3.13260     0.30280    -0.06618    -0.01125
  largest force 15.9 meV/Å
point 37
DAV:  14    -0.357434463089E+03    0.10990E-06   -0.26351E-06  3015   0.204E-02
   1 F= -.35743446E+03 E0= -.35743446E+03  d E =-.258133E-77
  in kB      -3.12407    -3.44160    -3.11788     0.47446    -0.07381     0.02167
  largest force 14.8 meV/Å
point 38
DAV:  14    -0.357435115084E+03   -0.37425E-06   -0.48897E-06  3210   0.212E-02
   1 F= -.35743512E+03 E0= -.35743512E+03  d E =-.235200E-78
  in kB      -2.77815    -2.98450    -3.15962     0.23346    -0.04952    -0.03783
  largest force 26.3 meV/Å
point 39
DAV:  14    -0.357435113434E+03   -0.54497E-08   -0.10060E-07  2250   0.573E-03
   1 F= -.35743511E+03 E0= -.35743511E+03  d E =-.227599E-78
  in kB      -2.77944    -2.98473    -3.14775     0.23422    -0.04992    -0.03765
  largest force 8.9 meV/Å
```

The last point's cell, and its atoms' positions in Å and forces in eV/Å, follow. The atoms are in the order 18 F, 2 K, 2 Rb, 2 Ag and 6 Sn.

```
  volume of cell :      547.65
      direct lattice vectors                 reciprocal lattice vectors
     7.429016700  0.003456700  0.008537900     0.134632061 -0.051683722 -0.000606407
     2.664669200  6.941277900 -0.001934100    -0.000013227  0.144057725 -0.046814737
     1.372924100  3.451740300 10.621264200    -0.000108226  0.000067778  0.094142714

 POSITION                                       TOTAL-FORCE (eV/Angst)
 -----------------------------------------------------------------------------------
      7.61903      7.84721      8.88602        -0.000353      0.001351      0.000138
      3.77143      7.63681      5.26396         0.000251     -0.000273      0.000351
      9.11755      6.50725      6.97848         0.000334     -0.000323     -0.000365
      8.25991      3.25302      4.54168         0.000481     -0.000353      0.000210
      8.74744      8.37916      4.51254         0.000795     -0.000126      0.000027
      2.23291      1.57454      1.83838         0.000438      0.000080     -0.000133
      2.42142      4.14199      1.20643         0.000358     -0.000614      0.000287
      9.32878      6.13445     10.10185         0.000488     -0.001196     -0.000176
      4.75225      3.00459      1.79730         0.000265     -0.000392      0.000002
      2.10789      4.11171      8.21556         0.001583      0.001974     -0.000575
      5.77439      3.88505      5.53143         0.000038      0.000293      0.000441
      5.71771      8.71682      7.06800         0.001077     -0.000357      0.002014
      6.07997      6.47617      4.65890         0.000073     -0.000186      0.000484
      3.54429      5.06798      4.67176         0.001050     -0.000019      0.000664
      7.40881      4.89837      1.91834         0.000086     -0.000347      0.000849
      4.45385      0.41255      0.93248        -0.000042     -0.000130     -0.000430
      5.43242      9.07161     10.03959         0.001032     -0.000377     -0.001020
      9.59434      6.71338      1.94632         0.000427     -0.000175      0.000720
      7.22592      2.34073      2.18513        -0.000311     -0.001150     -0.000483
      8.54390      5.81764      4.28018         0.000382     -0.000350     -0.000418
      3.46908      2.32541      4.30313         0.001018     -0.002716     -0.000300
      4.79906      5.77730      2.17587        -0.000945     -0.000275     -0.000807
      9.97393      9.65880      8.54314         0.000303      0.002976     -0.001392
      5.49473      5.04407      8.54035        -0.006789      0.005783     -0.000031
      8.13874      5.77101      8.54846         0.000632      0.000744      0.000504
      3.40546      2.39097      0.43483        -0.000999     -0.000206     -0.000483
      7.19579      2.28053      5.93245        -0.000952     -0.000203      0.001487
      3.88808      2.79937      8.54839         0.001709     -0.002351     -0.000742
      8.55869      5.75333      0.53149        -0.000386     -0.001119     -0.000521
      4.75104      5.89493      6.04642        -0.002043      0.000038     -0.000302
 -----------------------------------------------------------------------------------
    total drift:                               -0.004078      0.004237     -0.010215
```

This is the unstrained structure of ordering 2 of polymorph F1. Reduced by its symmetry, with the conventional cell in Å and degrees and one atom of each site, it is:

```
P1; a 7.429, b 7.435, c 11.252, α 70.7, β 82.9, γ 69.0
K 0.851 0.235 0.205
K 0.847 0.638 0.402
Rb 0.344 0.133 0.405
Rb 0.346 0.730 0.205
Ag 0.838 0.991 0.804
Ag 0.474 0.327 0.804
Sn 0.792 0.431 0.804
Sn 0.335 0.324 0.041
Sn 0.847 0.051 0.558
Sn 0.374 0.003 0.805
Sn 0.855 0.804 0.050
Sn 0.331 0.566 0.569
F 0.615 0.714 0.836
F 0.110 0.854 0.496
F 0.887 0.611 0.656
F 0.941 0.256 0.427
F 0.742 0.996 0.424
F 0.218 0.141 0.173
F 0.111 0.540 0.114
F 0.933 0.411 0.950
F 0.483 0.349 0.169
F 0.066 0.208 0.773
F 0.573 0.301 0.520
F 0.315 0.925 0.665
F 0.481 0.715 0.438
F 0.212 0.511 0.440
F 0.743 0.616 0.180
F 0.578 0.016 0.087
F 0.256 0.837 0.945
F 0.944 0.876 0.183
Rb has 9 F at 2.76–3.07 Å; K has 7 F at 2.57–2.84 Å; Ag has 0 or 2 F at 2.65–2.99 Å; Sn has 4 F at 1.98–2.31 Å; Ag–Sn contacts of 2.65 Å.
```

Tensors and directions refer to the frame that has x along a and y in the plane of a and b. In it the conventional cell's vectors, in Å, are:

```
a = 7.4290 0.0035 0.0085
b = 2.6647 6.9413 -0.0019
c = 1.3729 3.4517 10.6213
```

### The strained cells

Hooke's law in Voigt's notation is σ = C ε, where the indices 1 to 6 stand for xx, yy, zz, yz, xz and xy, and a shear is the engineering strain, twice the tensor's entry. The symmetry of this cell leaves 21 independent constants. Each strain gives six stresses, and 6 strains fix them all. Each is taken with both signs, and half the difference of the two stresses is used, which cancels the stress at rest and the term of second order. In each run the first point has the atoms carried along by the strain, and the later ones relax them at a fixed cell. The last geometry is calculated again, from its own orbitals, since the stress settles later than the energy. The forces' change between such repeats is their noise, and can take them a little over the limit.

Strain 1 is ε₁ = 1%.

```
point 1
DAV:  19    -0.357418372855E+03   -0.12373E-05   -0.12279E-05  3416   0.225E-02
   1 F= -.35741837E+03 E0= -.35741837E+03  d E =-.300324E-36
  in kB     -12.95851    -6.99141    -7.72024     0.86222     0.00639    -0.01334
  largest force 177.5 meV/Å
point 2
DAV:  16    -0.357424859921E+03   -0.61232E-06   -0.28207E-06  2776   0.191E-02
   1 F= -.35742486E+03 E0= -.35742486E+03  d E =-.125749E-19
  in kB      -9.14607    -5.07953    -4.72032     1.35805    -0.01482    -0.05125
  largest force 44.5 meV/Å
point 3
DAV:  37    -0.357416931841E+03   -0.52281E-06   -0.83999E-06  3352   0.259E-02
   1 F= -.35741693E+03 E0= -.35741693E+03  d E =-.184271E-24
  in kB      -6.10554    -3.11513    -3.98811     1.83770    -0.08506    -0.23772
  largest force 160.5 meV/Å
point 4
DAV:  29    -0.357424616958E+03   -0.15719E-06   -0.68903E-06  2816   0.249E-02
   1 F= -.35742462E+03 E0= -.35742462E+03  d E =-.141139E-20
  in kB      -8.77511    -4.77329    -4.80312     1.48316    -0.02661    -0.10009
  largest force 14.6 meV/Å
point 5
DAV:  17    -0.357424896483E+03   -0.27943E-06   -0.28294E-06  2600   0.263E-02
   1 F= -.35742490E+03 E0= -.35742490E+03  d E =-.238203E-20
  in kB      -9.06842    -5.03017    -4.77438     1.42239    -0.01821    -0.06672
  largest force 14.7 meV/Å
point 6
DAV:  14    -0.357424844312E+03    0.90935E-07   -0.22300E-06  2464   0.224E-02
   1 F= -.35742484E+03 E0= -.35742484E+03  d E =-.135528E-19
  in kB      -9.07350    -4.93671    -4.64867     1.36667    -0.05152    -0.11715
  largest force 20.5 meV/Å
point 7
DAV:  17    -0.357423676793E+03   -0.77489E-08   -0.24060E-06  2704   0.222E-02
   1 F= -.35742368E+03 E0= -.35742368E+03  d E =-.555815E-18
  in kB      -8.98951    -4.68381    -4.46279     1.33034    -0.07775    -0.17764
  largest force 18.9 meV/Å
point 8
DAV:  14    -0.357424854822E+03   -0.69704E-07   -0.22244E-06  2480   0.204E-02
   1 F= -.35742485E+03 E0= -.35742485E+03  d E =-.741714E-19
  in kB      -9.09457    -4.88859    -4.65803     1.36123    -0.04143    -0.11660
  largest force 19.7 meV/Å
point 9
DAV:  14    -0.357424919779E+03   -0.73873E-07   -0.65048E-07  2144   0.150E-02
   1 F= -.35742492E+03 E0= -.35742492E+03  d E =-.197562E-18
  in kB      -9.15636    -4.88941    -4.71074     1.36186    -0.02061    -0.10248
  largest force 18.9 meV/Å
point 10
DAV:  14    -0.357424932539E+03   -0.57582E-07   -0.69510E-07  2168   0.172E-02
   1 F= -.35742493E+03 E0= -.35742493E+03  d E =-.181647E-18
  in kB      -9.12738    -4.96005    -4.74529     1.40429    -0.00980    -0.09459
  largest force 10.6 meV/Å
point 11
DAV:  15    -0.357424840451E+03   -0.10756E-05   -0.71891E-06  2904   0.241E-02
   1 F= -.35742484E+03 E0= -.35742484E+03  d E =-.134862E-18
  in kB      -9.13465    -5.05106    -4.85485     1.40448    -0.03884    -0.10353
  largest force 50.7 meV/Å
point 12
DAV:  14    -0.357424972011E+03    0.28347E-06   -0.90496E-07  2000   0.213E-02
   1 F= -.35742497E+03 E0= -.35742497E+03  d E =-.251895E-18
  in kB      -9.07654    -4.95797    -4.71128     1.41189    -0.02291    -0.09869
  largest force 10.9 meV/Å
point 13
DAV:  14    -0.357424961143E+03   -0.68758E-07   -0.64595E-07  2000   0.138E-02
   1 F= -.35742496E+03 E0= -.35742496E+03  d E =-.346272E-18
  in kB      -9.01951    -4.90266    -4.64539     1.40599    -0.02120    -0.11332
  largest force 6.3 meV/Å
point 14
DAV:  14    -0.357424779057E+03   -0.14093E-06   -0.79551E-07  2048   0.175E-02
   1 F= -.35742478E+03 E0= -.35742478E+03  d E =-.468029E-18
  in kB      -9.00715    -4.85031    -4.60193     1.36654    -0.01724    -0.13396
  largest force 12.7 meV/Å
point 15
DAV:  14    -0.357424925632E+03   -0.80523E-07   -0.77404E-07  2144   0.129E-02
   1 F= -.35742493E+03 E0= -.35742493E+03  d E =-.413000E-18
  in kB      -9.12159    -4.89623    -4.70262     1.35219    -0.01933    -0.11281
  largest force 14.1 meV/Å
point 16
DAV:  14    -0.357424939626E+03   -0.71712E-07   -0.67691E-07  2024   0.156E-02
   1 F= -.35742494E+03 E0= -.35742494E+03  d E =-.329956E-18
  in kB      -9.07190    -4.88641    -4.70555     1.38829    -0.01936    -0.10980
  largest force 11.4 meV/Å
point 17
DAV:  14    -0.357424987037E+03   -0.59677E-07   -0.52144E-07  2000   0.136E-02
   1 F= -.35742499E+03 E0= -.35742499E+03  d E =-.220488E-18
  in kB      -9.11691    -4.93375    -4.80622     1.35002    -0.01401    -0.11534
  largest force 16.9 meV/Å
point 18
DAV:  17    -0.357424843240E+03   -0.37832E-06   -0.19872E-06  2336   0.172E-02
   1 F= -.35742484E+03 E0= -.35742484E+03  d E =-.801167E-19
  in kB      -9.20386    -5.02930    -4.99123     1.27483    -0.00346    -0.11820
  largest force 54.1 meV/Å
point 19
DAV:  14    -0.357424968064E+03    0.68769E-06   -0.28976E-06  2696   0.187E-02
   1 F= -.35742497E+03 E0= -.35742497E+03  d E =-.531458E-18
  in kB      -9.11504    -4.98770    -4.71096     1.41360    -0.02150    -0.11102
  largest force 41.2 meV/Å
point 20
DAV:  14    -0.357424961384E+03   -0.18452E-07   -0.19536E-07  1976   0.782E-03
   1 F= -.35742496E+03 E0= -.35742496E+03  d E =-.583189E-18
  in kB      -9.03486    -4.91629    -4.66126     1.40550    -0.02170    -0.11351
  largest force 14.0 meV/Å
```

The last point's cell, positions and forces are:

```
  volume of cell :      553.13
      direct lattice vectors                 reciprocal lattice vectors
     7.503306900  0.003456700  0.008537900     0.133299070 -0.051683722 -0.000606407
     2.691315900  6.941277900 -0.001934100    -0.000013096  0.144057725 -0.046814737
     1.386653300  3.451740300 10.621264200    -0.000107155  0.000067778  0.094142714

 POSITION                                       TOTAL-FORCE (eV/Angst)
 -----------------------------------------------------------------------------------
      7.68800      7.85839      8.85174        -0.000278      0.001859      0.000295
      3.80762      7.63504      5.27100        -0.000513      0.000254     -0.001588
      9.19474      6.49851      6.97595         0.001682     -0.001263     -0.001861
      8.33640      3.24786      4.54022         0.001686      0.000278     -0.000845
      8.84190      8.37836      4.51564        -0.001371     -0.002483     -0.000774
      2.26289      1.57405      1.83432        -0.003897     -0.001539      0.000549
      2.44624      4.14159      1.20068         0.000895     -0.001358      0.000351
      9.39119      6.16828     10.10558         0.002422     -0.001766      0.002532
      4.79484      2.99865      1.79972         0.003648      0.002035      0.001501
      2.12503      4.12402      8.25418        -0.002029      0.003146      0.000117
      5.83720      3.87987      5.53841         0.000790     -0.000894      0.001779
      5.75335      8.74050      7.06891         0.001029     -0.001166     -0.001161
      6.13501      6.47269      4.65561         0.002925      0.000344     -0.001379
      3.58914      5.06718      4.67184        -0.002337     -0.001827     -0.000734
      7.48980      4.89606      1.91926        -0.003061     -0.000041      0.001074
      4.49997      0.40585      0.92355         0.001601     -0.002508     -0.001783
      5.49873      9.05710     10.03636        -0.001592     -0.001818      0.004617
      9.68201      6.70770      1.94631         0.001975      0.002632      0.001798
      7.30164      2.33594      2.17859        -0.000388      0.000107     -0.001051
      8.63235      5.81437      4.28922        -0.000359      0.000573     -0.000106
      3.50504      2.32277      4.30877        -0.000380     -0.003382     -0.001945
      4.84803      5.77452      2.16784        -0.002057     -0.002094     -0.001057
     10.11662      9.65526      8.54354        -0.010754      0.008940     -0.000742
      5.56294      5.03105      8.53808         0.010480     -0.005436      0.001717
      8.21267      5.77808      8.55090        -0.005129      0.003788     -0.002320
      3.44463      2.39173      0.43645         0.000163      0.001501     -0.002932
      7.26825      2.27981      5.93196        -0.002999      0.004933      0.002248
      3.91783      2.80752      8.54839         0.004840      0.000418     -0.002445
      8.64078      5.74909      0.53300         0.001627     -0.002365      0.001171
      4.80206      5.89490      6.04285         0.001381     -0.000868      0.002975
 -----------------------------------------------------------------------------------
    total drift:                                0.008147     -0.004536     -0.004817
```

Strain 1 reversed is ε₁ = −1%.

```
point 1
DAV:  22    -0.357415707027E+03    0.31525E-06   -0.81714E-06  3480   0.245E-02
   1 F= -.35741571E+03 E0= -.35741571E+03  d E =-.179862E-21
  in kB       8.04036     1.30186     1.72140    -0.46267    -0.10808    -0.04728
  largest force 185.8 meV/Å
point 2
DAV:  14    -0.357422249098E+03   -0.86375E-06   -0.69993E-06  3232   0.291E-02
   1 F= -.35742225E+03 E0= -.35742225E+03  d E =-.130913E-19
  in kB       4.12320    -0.85536    -1.32154    -0.82951    -0.08471    -0.00299
  largest force 14.4 meV/Å
point 3
DAV:  13    -0.357422230619E+03    0.49318E-06   -0.95085E-06  3752   0.348E-02
   1 F= -.35742223E+03 E0= -.35742223E+03  d E =-.205366E-19
  in kB       3.84869    -0.91475    -1.76103    -0.98499    -0.03228     0.04889
  largest force 24.8 meV/Å
point 4
DAV:  13    -0.357422594555E+03   -0.86314E-06   -0.36818E-06  2736   0.258E-02
   1 F= -.35742259E+03 E0= -.35742259E+03  d E =-.537978E-19
  in kB       4.10669    -0.79021    -1.45394    -0.89768    -0.10647     0.02331
  largest force 21.7 meV/Å
point 5
DAV:  14    -0.357422497850E+03   -0.45503E-06   -0.41024E-06  2752   0.254E-02
   1 F= -.35742250E+03 E0= -.35742250E+03  d E =-.103627E-17
  in kB       4.15447    -0.85986    -1.34146    -0.97662    -0.04090     0.01856
  largest force 21.6 meV/Å
point 6
DAV:  14    -0.357422600520E+03    0.24567E-06   -0.40743E-06  2984   0.206E-02
   1 F= -.35742260E+03 E0= -.35742260E+03  d E =-.134973E-17
  in kB       4.03838    -0.82786    -1.44234    -0.91675    -0.06680     0.02865
  largest force 23.9 meV/Å
point 7
DAV:  14    -0.357422517089E+03   -0.27355E-06   -0.69961E-07  2000   0.164E-02
   1 F= -.35742252E+03 E0= -.35742252E+03  d E =-.241328E-17
  in kB       4.08706    -0.79113    -1.50728    -0.92340    -0.04522     0.01668
  largest force 21.3 meV/Å
point 8
DAV:  14    -0.357422622852E+03   -0.15571E-06   -0.88363E-07  2024   0.194E-02
   1 F= -.35742262E+03 E0= -.35742262E+03  d E =-.780441E-17
  in kB       4.08594    -0.84505    -1.45296    -0.87721    -0.07239     0.00916
  largest force 9.1 meV/Å
point 9
DAV:  14    -0.357422610909E+03    0.15818E-06   -0.24178E-06  2272   0.187E-02
   1 F= -.35742261E+03 E0= -.35742261E+03  d E =-.165816E-16
  in kB       4.10376    -0.83397    -1.47712    -0.89279    -0.07505    -0.00185
  largest force 23.9 meV/Å
point 10
DAV:  16    -0.357420143449E+03   -0.68612E-06   -0.26347E-06  2504   0.223E-02
   1 F= -.35742014E+03 E0= -.35742014E+03  d E =-.374387E-16
  in kB       4.27664    -0.61958    -1.70459    -0.88397    -0.10309    -0.04928
  largest force 40.6 meV/Å
point 11
DAV:  14    -0.357422431417E+03    0.94422E-06   -0.10927E-05  3904   0.476E-02
   1 F= -.35742243E+03 E0= -.35742243E+03  d E =-.267484E-15
  in kB       4.05891    -0.82031    -1.60323    -0.84339    -0.07722    -0.00091
  largest force 14.9 meV/Å
point 12
DAV:  14    -0.357422580744E+03   -0.12598E-06   -0.75834E-07  2000   0.168E-02
   1 F= -.35742258E+03 E0= -.35742258E+03  d E =-.366368E-15
  in kB       4.08721    -0.81736    -1.51102    -0.87266    -0.07272    -0.00045
  largest force 25.3 meV/Å
point 13
DAV:  14    -0.357422599442E+03   -0.40680E-07   -0.33975E-07  2000   0.114E-02
   1 F= -.35742260E+03 E0= -.35742260E+03  d E =-.537207E-15
  in kB       4.06049    -0.82449    -1.50672    -0.89386    -0.06920     0.00532
  largest force 11.7 meV/Å
point 14
DAV:  14    -0.357422601608E+03    0.22073E-06   -0.10456E-06  2000   0.225E-02
   1 F= -.35742260E+03 E0= -.35742260E+03  d E =-.502436E-15
  in kB       4.01561    -0.89141    -1.52383    -0.91476    -0.06396    -0.00986
  largest force 16.9 meV/Å
point 15
DAV:  14    -0.357422619076E+03   -0.98487E-07   -0.65306E-07  2024   0.167E-02
   1 F= -.35742262E+03 E0= -.35742262E+03  d E =-.153503E-14
  in kB       4.05020    -0.87748    -1.48322    -0.88077    -0.07836    -0.00278
  largest force 9.0 meV/Å
point 16
DAV:  14    -0.357422617201E+03   -0.50983E-07   -0.52689E-07  2000   0.140E-02
   1 F= -.35742262E+03 E0= -.35742262E+03  d E =-.376197E-14
  in kB       4.07813    -0.85166    -1.45508    -0.86006    -0.06896    -0.00695
  largest force 9.4 meV/Å
point 17
DAV:  14    -0.357421129557E+03   -0.92186E-06   -0.36907E-06  2480   0.222E-02
   1 F= -.35742113E+03 E0= -.35742113E+03  d E =-.119046E-13
  in kB       4.16619    -0.75212    -1.38490    -0.80048    -0.00684    -0.02277
  largest force 44.5 meV/Å
point 18
DAV:  14    -0.357422584410E+03   -0.59686E-06   -0.42127E-06  2648   0.236E-02
   1 F= -.35742258E+03 E0= -.35742258E+03  d E =-.638890E-14
  in kB       4.02849    -0.89200    -1.51530    -0.89052    -0.04942    -0.02668
  largest force 15.8 meV/Å
point 19
DAV:  14    -0.357422618999E+03   -0.12435E-07   -0.84690E-07  2168   0.170E-02
   1 F= -.35742262E+03 E0= -.35742262E+03  d E =-.614718E-14
  in kB       4.04023    -0.88498    -1.49189    -0.88037    -0.07904    -0.00248
  largest force 23.7 meV/Å
point 20
DAV:  14    -0.357422619324E+03   -0.13861E-07   -0.13792E-07  2000   0.740E-03
   1 F= -.35742262E+03 E0= -.35742262E+03  d E =-.796108E-14
  in kB       4.04833    -0.87832    -1.48413    -0.87980    -0.07859    -0.00347
  largest force 11.0 meV/Å
```

The last point's cell, positions and forces are:

```
  volume of cell :      542.18
      direct lattice vectors                 reciprocal lattice vectors
     7.354726500  0.003456700  0.008537900     0.135991982 -0.051683722 -0.000606408
     2.638022500  6.941277900 -0.001934100    -0.000013361  0.144057725 -0.046814737
     1.359194900  3.451740300 10.621264200    -0.000109320  0.000067778  0.094142714

 POSITION                                       TOTAL-FORCE (eV/Angst)
 -----------------------------------------------------------------------------------
      7.55359      7.83761      8.92727         0.000412     -0.001922     -0.000685
      3.73377      7.64226      5.25651        -0.000499     -0.001106      0.001486
      9.04542      6.52720      6.98261        -0.000470     -0.000078     -0.000320
      8.17162      3.26010      4.54072         0.000791      0.000432      0.000559
      8.64726      8.37757      4.51629         0.000431     -0.000080     -0.001291
      2.20106      1.57140      1.84042         0.000078     -0.000196      0.000574
      2.39792      4.14102      1.20847        -0.000062     -0.000720     -0.000554
      9.27187      6.10597     10.10107         0.000226     -0.000063     -0.000862
      4.70552      3.00147      1.79672         0.000158     -0.000742      0.000735
      2.10438      4.11153      8.17389         0.001237     -0.000197     -0.000031
      5.70155      3.88530      5.53494        -0.000416     -0.000444     -0.001295
      5.68587      8.69426      7.07142         0.000551     -0.000150      0.000084
      6.01829      6.47576      4.66151        -0.000133      0.000857     -0.000424
      3.49478      5.06999      4.67484        -0.000733      0.000453     -0.000289
      7.32513      4.89192      1.90980         0.000614      0.000049      0.000821
      4.39840      0.40816      0.93308        -0.000442      0.000106      0.000028
      5.36750      9.09290     10.03773        -0.000517     -0.000427      0.000262
      9.49733      6.71508      1.94561        -0.000185     -0.000112     -0.000263
      7.14734      2.33900      2.19545         0.000588     -0.000521     -0.001644
      8.45025      5.82009      4.26716        -0.000625     -0.000301     -0.002108
      3.42607      2.32828      4.29890         0.001959      0.000181      0.002329
      4.74604      5.77486      2.18190         0.001953     -0.000179      0.002769
      9.87334      9.67095      8.54134         0.000066     -0.003971      0.001187
      5.43470      5.06207      8.54106        -0.007611      0.007394     -0.002770
      8.07344      5.76921      8.54698         0.001289     -0.001294      0.003534
      3.36357      2.38659      0.43104        -0.001011      0.001238     -0.000049
      7.11860      2.28246      5.93625        -0.000818      0.000501      0.001290
      3.87014      2.79184      8.54877         0.002789      0.000329     -0.002661
      8.47268      5.75294      0.52453         0.000349      0.001422     -0.001120
      4.69331      5.89897      6.05262         0.000033     -0.000461      0.000706
 -----------------------------------------------------------------------------------
    total drift:                                0.003805      0.001974     -0.006532
```

Strain 2 is ε₂ = 1%.

```
point 1
DAV:  19    -0.357415468376E+03   -0.14390E-05   -0.14468E-05  3896   0.272E-02
   1 F= -.35741547E+03 E0= -.35741547E+03  d E =-.854232E-37
  in kB      -6.72398   -14.11492    -6.46142     1.13381    -0.09428    -0.04997
  largest force 147.5 meV/Å
point 2
DAV:  16    -0.357421916654E+03   -0.31428E-06   -0.71970E-06  3616   0.274E-02
   1 F= -.35742192E+03 E0= -.35742192E+03  d E =-.573344E-16
  in kB      -4.94317   -10.41646    -4.59243     0.78731    -0.06314    -0.16721
  largest force 19.0 meV/Å
point 3
DAV:  19    -0.357421088732E+03   -0.10745E-05   -0.15152E-06  2336   0.230E-02
   1 F= -.35742109E+03 E0= -.35742109E+03  d E =-.620961E-28
  in kB      -4.47128    -9.80105    -4.65019     1.03636     0.01650    -0.13671
  largest force 49.9 meV/Å
point 4
DAV:  34    -0.357422078358E+03   -0.81043E-06   -0.11497E-05  3976   0.539E-02
   1 F= -.35742208E+03 E0= -.35742208E+03  d E =-.595998E-24
  in kB      -4.93714   -10.65450    -4.63621     0.98520    -0.02497    -0.11730
  largest force 18.1 meV/Å
point 5
DAV:  14    -0.357421973761E+03   -0.40234E-06   -0.10386E-05  3280   0.451E-02
   1 F= -.35742197E+03 E0= -.35742197E+03  d E =-.119271E-21
  in kB      -4.80782   -10.45021    -4.85359     0.96411    -0.03023    -0.15657
  largest force 39.3 meV/Å
point 6
DAV:  14    -0.357422188918E+03   -0.94085E-07   -0.25130E-06  2776   0.179E-02
   1 F= -.35742219E+03 E0= -.35742219E+03  d E =-.590840E-21
  in kB      -4.84508   -10.42518    -4.69065     0.90848    -0.02791    -0.13822
  largest force 25.9 meV/Å
point 7
DAV:  14    -0.357422275818E+03   -0.90535E-07   -0.87282E-07  2000   0.160E-02
   1 F= -.35742228E+03 E0= -.35742228E+03  d E =-.435555E-20
  in kB      -4.88617   -10.42996    -4.69438     0.83246    -0.02569    -0.13212
  largest force 14.3 meV/Å
point 8
DAV:  14    -0.357422261684E+03   -0.71304E-08   -0.60704E-07  2120   0.147E-02
   1 F= -.35742226E+03 E0= -.35742226E+03  d E =-.455253E-19
  in kB      -4.83593   -10.28248    -4.52063     0.73128    -0.02560    -0.13304
  largest force 6.8 meV/Å
point 9
DAV:  14    -0.357422293546E+03   -0.16645E-06   -0.12159E-06  2272   0.137E-02
   1 F= -.35742229E+03 E0= -.35742229E+03  d E =-.213802E-18
  in kB      -4.76359   -10.21527    -4.44412     0.69093     0.00334    -0.11743
  largest force 17.7 meV/Å
point 10
DAV:  17    -0.357420900668E+03    0.11461E-06   -0.58012E-06  2808   0.227E-02
   1 F= -.35742090E+03 E0= -.35742090E+03  d E =-.190671E-16
  in kB      -4.55616   -10.07027    -4.07730     0.62200     0.12689    -0.01171
  largest force 34.4 meV/Å
point 11
DAV:  15    -0.357422193476E+03   -0.54251E-06   -0.50229E-06  2496   0.231E-02
   1 F= -.35742219E+03 E0= -.35742219E+03  d E =-.109500E-17
  in kB      -4.80583   -10.28028    -4.40666     0.66262     0.02366    -0.11168
  largest force 10.4 meV/Å
point 12
DAV:  14    -0.357422298425E+03   -0.14123E-06   -0.10521E-06  2216   0.141E-02
   1 F= -.35742230E+03 E0= -.35742230E+03  d E =-.536045E-18
  in kB      -4.79768   -10.24486    -4.41289     0.67996     0.00021    -0.11776
  largest force 6.3 meV/Å
point 13
DAV:  14    -0.357422302691E+03   -0.49549E-07   -0.50547E-07  2000   0.114E-02
   1 F= -.35742230E+03 E0= -.35742230E+03  d E =-.654125E-18
  in kB      -4.72112   -10.16104    -4.31237     0.65091     0.00203    -0.11886
  largest force 7.5 meV/Å
point 14
DAV:  18    -0.357422318834E+03   -0.10890E-05   -0.92648E-06  3104   0.343E-02
   1 F= -.35742232E+03 E0= -.35742232E+03  d E =-.191157E-18
  in kB      -4.75219   -10.20198    -4.37300     0.64763    -0.00446    -0.12274
  largest force 15.9 meV/Å
point 15
DAV:  14    -0.357422163105E+03   -0.83975E-06   -0.32716E-06  2680   0.197E-02
   1 F= -.35742216E+03 E0= -.35742216E+03  d E =-.229878E-19
  in kB      -4.82124   -10.24864    -4.54639     0.62317    -0.01024    -0.12817
  largest force 68.3 meV/Å
point 16
DAV:  14    -0.357422305835E+03    0.63350E-06   -0.11623E-06  2144   0.168E-02
   1 F= -.35742231E+03 E0= -.35742231E+03  d E =-.981459E-19
  in kB      -4.73936   -10.18610    -4.40301     0.63622    -0.00623    -0.12615
  largest force 29.4 meV/Å
point 17
DAV:  14    -0.357422314298E+03    0.96261E-08   -0.19313E-06  2360   0.225E-02
   1 F= -.35742231E+03 E0= -.35742231E+03  d E =-.497626E-19
  in kB      -4.88293   -10.30012    -4.72140     0.59587    -0.02014    -0.14301
  largest force 23.9 meV/Å
point 18
DAV:  14    -0.357422310704E+03   -0.15569E-06   -0.16070E-06  2168   0.193E-02
   1 F= -.35742231E+03 E0= -.35742231E+03  d E =-.249128E-18
  in kB      -4.73441   -10.19949    -4.29818     0.69707     0.01323    -0.09416
  largest force 34.8 meV/Å
point 19
DAV:  14    -0.357422297943E+03    0.54658E-06   -0.17216E-06  2336   0.292E-02
   1 F= -.35742230E+03 E0= -.35742230E+03  d E =-.531600E-18
  in kB      -4.78007   -10.22936    -4.39585     0.68101     0.00108    -0.11735
  largest force 32.3 meV/Å
point 20
DAV:  14    -0.357422298408E+03   -0.64611E-08   -0.12837E-07  1904   0.602E-03
   1 F= -.35742230E+03 E0= -.35742230E+03  d E =-.523885E-18
  in kB      -4.76194   -10.21016    -4.37643     0.68120     0.00134    -0.11692
  largest force 10.7 meV/Å
```

The last point's cell, positions and forces are:

```
  volume of cell :      553.13
      direct lattice vectors                 reciprocal lattice vectors
     7.429016700  0.003491300  0.008537900     0.134632062 -0.051172002 -0.000606408
     2.664669200  7.010690700 -0.001934100    -0.000013228  0.142631411 -0.046814737
     1.372924100  3.486257700 10.621264200    -0.000108226  0.000067107  0.094142714

 POSITION                                       TOTAL-FORCE (eV/Angst)
 -----------------------------------------------------------------------------------
      7.62061      7.93421      8.79720        -0.000990     -0.002078      0.001503
      3.76726      7.70281      5.27092         0.000561     -0.001240     -0.001517
      9.15016      6.52400      6.97688         0.000827     -0.001056     -0.000620
      8.26548      3.27322      4.53591         0.000011      0.000820      0.000857
      8.74876      8.46095      4.51803        -0.000648      0.000781      0.000609
      2.23031      1.59695      1.83508        -0.000127     -0.000354      0.000883
      2.41611      4.18400      1.19336         0.000042     -0.001473      0.000353
      9.30477      6.24450     10.10567        -0.000291     -0.000239      0.003448
      4.74473      3.03874      1.79428         0.000270      0.000141     -0.000279
      2.09527      4.15696      8.29723         0.000109     -0.002267      0.000952
      5.78881      3.91891      5.54241         0.000125     -0.001960      0.000914
      5.67106      8.86061      7.06463        -0.001929     -0.001416     -0.002986
      6.07833      6.53861      4.66488         0.000565     -0.000433      0.000173
      3.55197      5.11341      4.66594         0.000977     -0.000345     -0.001256
      7.40723      4.95276      1.92445        -0.000002      0.000622      0.001016
      4.46055      0.41906      0.92784         0.000501     -0.001573     -0.000147
      5.46304      9.13211     10.04144        -0.000677     -0.002656      0.000707
      9.59463      6.77437      1.95170        -0.000129      0.000239     -0.001905
      7.21855      2.36601      2.17716         0.000280      0.000384     -0.000142
      8.54523      5.87144      4.29191         0.000993      0.000653      0.000208
      3.47253      2.34465      4.30388         0.000975      0.002053      0.004006
      4.79960      5.84170      2.17316        -0.002299     -0.000252     -0.004346
      9.99364      9.73206      8.54417         0.003305      0.006109     -0.002553
      5.50560      5.06926      8.54050        -0.004984      0.009285      0.001558
      8.13595      5.84010      8.54707        -0.001309     -0.002050     -0.001425
      3.39653      2.42582      0.43195         0.000292     -0.000486     -0.003211
      7.20121      2.30508      5.92906         0.000885     -0.001169     -0.001759
      3.88711      2.82978      8.54647         0.002744      0.001274      0.002267
      8.55147      5.81774      0.53901         0.000486     -0.000542     -0.001056
      4.74231      5.95378      6.04668        -0.000564     -0.000772      0.003748
 -----------------------------------------------------------------------------------
    total drift:                               -0.001068      0.012406     -0.004826
```

Strain 2 reversed is ε₂ = −1%.

```
point 1
DAV:  21    -0.357414509669E+03   -0.14523E-05   -0.14338E-05  3752   0.254E-02
   1 F= -.35741451E+03 E0= -.35741451E+03  d E =-.323995E-48
  in kB       1.57065     9.13576     0.45259    -0.79619     0.01392    -0.01480
  largest force 156.5 meV/Å
point 2
DAV:  18    -0.357420591954E+03   -0.50365E-06   -0.13376E-06  2264   0.228E-02
   1 F= -.35742059E+03 E0= -.35742059E+03  d E =-.205750E-46
  in kB      -0.74062     4.59711    -1.81030    -0.04099    -0.07396     0.05422
  largest force 18.4 meV/Å
point 3
DAV:  15    -0.357420901625E+03   -0.82306E-07   -0.59360E-06  3184   0.263E-02
   1 F= -.35742090E+03 E0= -.35742090E+03  d E =-.451816E-39
  in kB      -1.12427     4.27421    -2.42865    -0.08262     0.01836     0.14183
  largest force 45.2 meV/Å
point 4
DAV:  20    -0.357418508970E+03   -0.93541E-06   -0.11888E-05  3216   0.282E-02
   1 F= -.35741851E+03 E0= -.35741851E+03  d E =-.665363E-32
  in kB      -1.05790     4.53071    -3.14016     0.09947    -0.03202     0.11045
  largest force 61.6 meV/Å
point 5
DAV:  18    -0.357421399791E+03    0.30363E-07   -0.17157E-06  2672   0.172E-02
   1 F= -.35742140E+03 E0= -.35742140E+03  d E =-.107021E-28
  in kB      -0.60254     5.03627    -1.95229    -0.03098    -0.08331     0.00455
  largest force 68.0 meV/Å
point 6
DAV:  14    -0.357421375914E+03    0.25531E-07   -0.22031E-06  2616   0.230E-02
   1 F= -.35742138E+03 E0= -.35742138E+03  d E =-.166164E-24
  in kB      -0.47589     5.31377    -1.54945    -0.11025    -0.14529    -0.00976
  largest force 32.1 meV/Å
point 7
DAV:  14    -0.357421495497E+03    0.61771E-06   -0.57879E-06  3184   0.275E-02
   1 F= -.35742150E+03 E0= -.35742150E+03  d E =-.539748E-22
  in kB      -0.67648     4.92281    -1.70639    -0.17680    -0.06192     0.04961
  largest force 21.1 meV/Å
point 8
DAV:  19    -0.357416465424E+03   -0.81108E-06   -0.94194E-06  3736   0.347E-02
   1 F= -.35741647E+03 E0= -.35741647E+03  d E =-.478211E-24
  in kB      -1.15804     3.97789    -1.80389    -0.22654     0.09075     0.18042
  largest force 89.2 meV/Å
point 9
DAV:  16    -0.357421144130E+03    0.72396E-08   -0.60521E-06  3144   0.261E-02
   1 F= -.35742114E+03 E0= -.35742114E+03  d E =-.345412E-18
  in kB      -0.95898     4.57053    -1.78366    -0.20801    -0.02786     0.08982
  largest force 33.5 meV/Å
point 10
DAV:  14    -0.357421501219E+03    0.12570E-05   -0.21647E-06  2424   0.254E-02
   1 F= -.35742150E+03 E0= -.35742150E+03  d E =-.693076E-17
  in kB      -0.67752     4.93702    -1.61908    -0.18594    -0.04641     0.05064
  largest force 9.5 meV/Å
point 11
DAV:  14    -0.357421543952E+03   -0.71923E-07   -0.40475E-06  2608   0.322E-02
   1 F= -.35742154E+03 E0= -.35742154E+03  d E =-.402090E-17
  in kB      -0.84128     4.72379    -1.73770    -0.11801    -0.03034     0.05767
  largest force 20.9 meV/Å
point 12
DAV:  14    -0.357421565313E+03    0.42550E-07   -0.55565E-07  2000   0.190E-02
   1 F= -.35742157E+03 E0= -.35742157E+03  d E =-.136420E-16
  in kB      -0.77937     4.88883    -1.67019    -0.19223    -0.04851     0.03096
  largest force 7.1 meV/Å
point 13
DAV:  14    -0.357421390269E+03    0.19958E-07   -0.68707E-07  2144   0.174E-02
   1 F= -.35742139E+03 E0= -.35742139E+03  d E =-.215493E-16
  in kB      -0.72299     4.92584    -1.67315    -0.21589    -0.05252     0.03000
  largest force 14.7 meV/Å
point 14
DAV:  14    -0.357421584425E+03   -0.56971E-07   -0.10109E-06  2008   0.211E-02
   1 F= -.35742158E+03 E0= -.35742158E+03  d E =-.243732E-16
  in kB      -0.70275     4.95913    -1.61100    -0.19873    -0.05514     0.03860
  largest force 21.4 meV/Å
point 15
DAV:  14    -0.357421583752E+03    0.88537E-06   -0.13878E-06  2064   0.204E-02
   1 F= -.35742158E+03 E0= -.35742158E+03  d E =-.453597E-16
  in kB      -0.73817     4.91143    -1.63270    -0.17784    -0.07541     0.04809
  largest force 6.4 meV/Å
point 16
DAV:  14    -0.357421631833E+03   -0.66342E-07   -0.45137E-07  2000   0.120E-02
   1 F= -.35742163E+03 E0= -.35742163E+03  d E =-.408773E-16
  in kB      -0.74438     4.90487    -1.63161    -0.17448    -0.06033     0.04117
  largest force 15.4 meV/Å
point 17
DAV:  14    -0.357421200234E+03   -0.16372E-06   -0.15773E-06  2456   0.214E-02
   1 F= -.35742120E+03 E0= -.35742120E+03  d E =-.230909E-16
  in kB      -0.81300     4.81334    -1.67822    -0.11335     0.01475     0.03137
  largest force 28.0 meV/Å
point 18
DAV:  14    -0.357421641084E+03    0.70344E-07   -0.85385E-07  2288   0.177E-02
   1 F= -.35742164E+03 E0= -.35742164E+03  d E =-.510633E-16
  in kB      -0.74547     4.87679    -1.64649    -0.13645    -0.04085     0.04458
  largest force 9.5 meV/Å
point 19
DAV:  14    -0.357421583434E+03    0.61133E-07   -0.87077E-07  2048   0.175E-02
   1 F= -.35742158E+03 E0= -.35742158E+03  d E =-.781642E-16
  in kB      -0.70484     4.94653    -1.60354    -0.17697    -0.07480     0.04628
  largest force 20.8 meV/Å
point 20
DAV:  14    -0.357421583967E+03    0.38192E-07   -0.84519E-08  1928   0.956E-03
   1 F= -.35742158E+03 E0= -.35742158E+03  d E =-.924576E-16
  in kB      -0.72132     4.93126    -1.61606    -0.17752    -0.07325     0.04660
  largest force 6.9 meV/Å
```

The last point's cell, positions and forces are:

```
  volume of cell :      542.18
      direct lattice vectors                 reciprocal lattice vectors
     7.429016700  0.003422100  0.008537900     0.134632061 -0.052205780 -0.000606407
     2.664669200  6.871865100 -0.001934100    -0.000013227  0.145512854 -0.046814738
     1.372924100  3.417222900 10.621264200    -0.000108226  0.000068463  0.094142714

 POSITION                                       TOTAL-FORCE (eV/Angst)
 -----------------------------------------------------------------------------------
      7.62142      7.76397      8.95847        -0.000871      0.000098      0.000582
      3.77672      7.56973      5.26292         0.000756     -0.000707     -0.003849
      9.08958      6.48347      6.97823        -0.002011      0.002168     -0.000987
      8.25210      3.22675      4.54520         0.000986      0.002406      0.003027
      8.74517      8.29245      4.51207         0.001959      0.000894     -0.003633
      2.23206      1.55268      1.83720         0.002330      0.001177      0.001394
      2.42973      4.10179      1.22102        -0.002185      0.001828      0.002096
      9.35371      6.03940     10.09600         0.000830     -0.002901      0.001147
      4.75794      2.96594      1.80527         0.000527      0.000156     -0.005514
      2.12437      4.07257      8.14871         0.001685     -0.000242      0.000168
      5.76011      3.84801      5.51767        -0.002567      0.001367      0.001611
      5.76289      8.58622      7.07190        -0.000394     -0.001600      0.000094
      6.07846      6.41136      4.64977         0.001400     -0.002616      0.002224
      3.53352      5.02140      4.67880         0.003318     -0.000947     -0.001538
      7.40860      4.84029      1.90946        -0.000129      0.001087      0.003534
      4.44532      0.40168      0.93508        -0.005024      0.004093      0.000781
      5.41164      9.00673     10.03622        -0.001110     -0.001196      0.000899
      9.59019      6.64950      1.94419         0.001554      0.002516     -0.001008
      7.23045      2.31284      2.19581         0.000469     -0.000916     -0.000044
      8.53915      5.75907      4.26696        -0.000265     -0.000626     -0.000431
      3.46483      2.30335      4.30052        -0.001476     -0.000267      0.002888
      4.79711      5.71358      2.17865         0.002735     -0.005933      0.002009
      9.95498      9.58432      8.54291         0.004904     -0.000272     -0.004792
      5.48393      5.02835      8.54038        -0.000594     -0.003060      0.000980
      8.14506      5.70409      8.54977         0.002170      0.003902      0.001263
      3.41334      2.36054      0.43776        -0.000499     -0.000463     -0.001558
      7.18951      2.25468      5.93830        -0.000808      0.000547      0.000168
      3.89438      2.77269      8.55070        -0.002732     -0.001212     -0.002290
      8.56384      5.68901      0.52381        -0.001216     -0.000420     -0.002248
      4.75873      5.83344      6.04513        -0.003744      0.001139      0.003027
 -----------------------------------------------------------------------------------
    total drift:                                0.004821     -0.003182     -0.007828
```

Strain 3 is ε₃ = 1%.

```
point 1
DAV:  21    -0.357413275982E+03   -0.87572E-06   -0.62358E-06  2672   0.183E-02
   1 F= -.35741328E+03 E0= -.35741328E+03  d E =-.732103E-31
  in kB      -7.32055    -6.33488   -15.42017    -1.31920    -0.00317    -0.02773
  largest force 218.7 meV/Å
point 2
DAV:  16    -0.357425359977E+03    0.12037E-05   -0.80757E-06  3432   0.282E-02
   1 F= -.35742536E+03 E0= -.35742536E+03  d E =-.129527E-24
  in kB      -4.58887    -4.55032    -8.64749     0.16946     0.00037    -0.00393
  largest force 76.7 meV/Å
point 3
DAV:  32    -0.357416180146E+03   -0.34753E-06   -0.17305E-06  2200   0.203E-02
   1 F= -.35741618E+03 E0= -.35741618E+03  d E =-.143640E-15
  in kB      -2.76574    -3.47957    -3.58854     0.92852     0.04741     0.02705
  largest force 167.6 meV/Å
point 4
DAV:  21    -0.357425336236E+03    0.56109E-06   -0.31665E-06  2928   0.236E-02
   1 F= -.35742534E+03 E0= -.35742534E+03  d E =-.813900E-20
  in kB      -5.04563    -5.18556    -8.49798     0.21005     0.00156     0.02089
  largest force 137.3 meV/Å
point 5
DAV:  18    -0.357425429889E+03    0.14490E-05   -0.11792E-06  2136   0.185E-02
   1 F= -.35742543E+03 E0= -.35742543E+03  d E =-.235234E-19
  in kB      -4.41514    -4.37562    -8.25275     0.04910     0.00504    -0.02270
  largest force 40.8 meV/Å
point 6
DAV:  15    -0.357425138148E+03    0.10143E-05   -0.11783E-06  2240   0.216E-02
   1 F= -.35742514E+03 E0= -.35742514E+03  d E =-.837138E-18
  in kB      -4.41377    -4.32435    -8.80951     0.12346     0.03452     0.02750
  largest force 19.0 meV/Å
point 7
DAV:  14    -0.357425649047E+03    0.42493E-06   -0.13282E-06  2432   0.234E-02
   1 F= -.35742565E+03 E0= -.35742565E+03  d E =-.421783E-19
  in kB      -4.47397    -4.39979    -8.53824     0.03490    -0.00754    -0.01774
  largest force 7.1 meV/Å
point 8
DAV:  14    -0.357425705954E+03    0.10806E-06   -0.21655E-06  2528   0.223E-02
   1 F= -.35742571E+03 E0= -.35742571E+03  d E =-.127920E-19
  in kB      -4.42309    -4.34754    -8.56428     0.06186    -0.00874     0.00886
  largest force 8.0 meV/Å
point 9
DAV:  14    -0.357425364533E+03   -0.37311E-06   -0.62138E-06  3024   0.229E-02
   1 F= -.35742536E+03 E0= -.35742536E+03  d E =-.235489E-21
  in kB      -4.35776    -4.28195    -8.56459     0.13810     0.00860     0.03338
  largest force 23.4 meV/Å
point 10
DAV:  14    -0.357425689285E+03   -0.24318E-06   -0.12756E-06  2528   0.175E-02
   1 F= -.35742569E+03 E0= -.35742569E+03  d E =-.428733E-20
  in kB      -4.39895    -4.32511    -8.53002     0.08418    -0.00267     0.01015
  largest force 29.6 meV/Å
point 11
DAV:  14    -0.357425574198E+03   -0.13257E-07   -0.82292E-07  2120   0.195E-02
   1 F= -.35742557E+03 E0= -.35742557E+03  d E =-.470585E-20
  in kB      -4.34287    -4.28235    -8.32192     0.12396     0.01300    -0.00500
  largest force 21.2 meV/Å
point 12
DAV:  14    -0.357425708285E+03   -0.95555E-07   -0.10276E-06  2072   0.169E-02
   1 F= -.35742571E+03 E0= -.35742571E+03  d E =-.726258E-20
  in kB      -4.41014    -4.33130    -8.52134     0.08674    -0.00440     0.00291
  largest force 25.4 meV/Å
point 13
DAV:  14    -0.357425724283E+03   -0.60005E-07   -0.57872E-07  1928   0.143E-02
   1 F= -.35742572E+03 E0= -.35742572E+03  d E =-.149538E-19
  in kB      -4.39666    -4.32932    -8.41961     0.10607    -0.00230    -0.00275
  largest force 4.2 meV/Å
point 14
DAV:  14    -0.357425711862E+03   -0.13161E-06   -0.14054E-06  2144   0.164E-02
   1 F= -.35742571E+03 E0= -.35742571E+03  d E =-.120972E-19
  in kB      -4.36190    -4.31583    -8.41194     0.06777     0.00923    -0.01480
  largest force 11.4 meV/Å
point 15
DAV:  14    -0.357425731540E+03   -0.58986E-07   -0.51586E-07  2000   0.124E-02
   1 F= -.35742573E+03 E0= -.35742573E+03  d E =-.150342E-19
  in kB      -4.37797    -4.32507    -8.47401     0.06936     0.00093    -0.01030
  largest force 5.9 meV/Å
point 16
DAV:  14    -0.357425177422E+03   -0.34548E-06   -0.26986E-06  2480   0.229E-02
   1 F= -.35742518E+03 E0= -.35742518E+03  d E =-.379695E-19
  in kB      -4.45297    -4.36689    -8.68310     0.09718    -0.05235     0.02614
  largest force 36.0 meV/Å
point 17
DAV:  14    -0.357425727108E+03    0.42298E-06   -0.16400E-06  2432   0.202E-02
   1 F= -.35742573E+03 E0= -.35742573E+03  d E =-.174806E-19
  in kB      -4.41676    -4.36402    -8.50271     0.08050    -0.00358     0.00086
  largest force 18.3 meV/Å
point 18
DAV:  14    -0.357425581165E+03    0.61460E-07   -0.75804E-07  2000   0.192E-02
   1 F= -.35742558E+03 E0= -.35742558E+03  d E =-.226118E-19
  in kB      -4.42170    -4.34719    -8.49988     0.11466    -0.03036     0.02361
  largest force 27.2 meV/Å
point 19
DAV:  14    -0.357425723871E+03    0.83019E-08   -0.70658E-07  2048   0.166E-02
   1 F= -.35742572E+03 E0= -.35742572E+03  d E =-.149228E-19
  in kB      -4.39405    -4.32598    -8.41120     0.10470    -0.00250    -0.00242
  largest force 18.2 meV/Å
point 20
DAV:  14    -0.357425724312E+03   -0.12486E-07   -0.12040E-07  1856   0.693E-03
   1 F= -.35742572E+03 E0= -.35742572E+03  d E =-.151029E-19
  in kB      -4.39776    -4.32852    -8.41720     0.10456    -0.00249    -0.00237
  largest force 5.2 meV/Å
```

The last point's cell, positions and forces are:

```
  volume of cell :      553.13
      direct lattice vectors                 reciprocal lattice vectors
     7.429016700  0.003456700  0.008623300     0.134632061 -0.051683722 -0.000600403
     2.664669200  6.941277900 -0.001953400    -0.000013227  0.144057725 -0.046351225
     1.372924100  3.451740300 10.727476800    -0.000108227  0.000067778  0.093210608

 POSITION                                       TOTAL-FORCE (eV/Angst)
 -----------------------------------------------------------------------------------
      7.62708      7.85832      8.93830        -0.000259      0.001515     -0.000591
      3.77935      7.63533      5.33789        -0.000274      0.000635     -0.001624
      9.11436      6.48496      7.05405         0.000809     -0.000607     -0.000081
      8.25974      3.25276      4.60904         0.001488      0.001115     -0.001725
      8.75929      8.37663      4.57252         0.000305     -0.000265      0.000843
      2.23775      1.58159      1.85662        -0.000258     -0.000196     -0.000550
      2.43041      4.14687      1.19839        -0.000102      0.001054      0.001850
      9.30396      6.14445     10.19760         0.000782      0.000200      0.000610
      4.75247      2.99665      1.81550         0.000828      0.000351      0.001343
      2.09507      4.10803      8.33140        -0.002480     -0.000998      0.000551
      5.76727      3.87763      5.59798         0.001903     -0.000349      0.001705
      5.71714      8.74568      7.14100        -0.000806     -0.001102     -0.001780
      6.08060      6.46301      4.70808         0.000467      0.000391     -0.001055
      3.55051      5.06816      4.71459        -0.000385     -0.000071     -0.000319
      7.41920      4.89991      1.92363        -0.000045      0.000040      0.001306
      4.44765      0.41000      0.93249         0.001436     -0.000441     -0.000449
      5.45803      9.06859     10.13815        -0.001091     -0.002290      0.001292
      9.59374      6.71680      1.94424         0.001049      0.001074      0.002108
      7.23018      2.34385      2.22305         0.000610      0.000008     -0.000845
      8.55006      5.81734      4.30488         0.000694      0.000069      0.000764
      3.47193      2.31635      4.35063         0.001457     -0.000070      0.000675
      4.80154      5.77576      2.19297         0.000887      0.000842      0.000014
      9.93086      9.66154      8.62897        -0.002643      0.001652     -0.004096
      5.47799      5.06724      8.62750         0.002432      0.000764      0.000063
      8.13035      5.77300      8.63290        -0.001449     -0.002966     -0.000289
      3.41380      2.38197      0.44448        -0.001486      0.000215     -0.002351
      7.20191      2.27466      6.00343        -0.002056     -0.001531      0.001063
      3.88576      2.81091      8.63328         0.001476      0.001760     -0.000209
      8.56339      5.75187      0.52590        -0.001880     -0.000700     -0.000835
      4.75743      5.87693      6.10121        -0.001406     -0.000102      0.002611
 -----------------------------------------------------------------------------------
    total drift:                                0.001694     -0.001858     -0.005994
```

Strain 3 reversed is ε₃ = −1%.

```
point 1
DAV:  20    -0.357413504597E+03   -0.11288E-05   -0.10965E-05  3440   0.227E-02
   1 F= -.35741350E+03 E0= -.35741350E+03  d E =-.552570E-42
  in kB       2.14959     0.61899    10.08566     1.96683    -0.09374    -0.03316
  largest force 226.4 meV/Å
point 2
DAV:  17    -0.357425586878E+03   -0.38996E-06   -0.10090E-05  3432   0.951E-02
   1 F= -.35742559E+03 E0= -.35742559E+03  d E =-.967132E-36
  in kB      -0.99383    -1.49551     2.41999     0.38031    -0.03189    -0.10088
  largest force 23.5 meV/Å
point 3
DAV:  15    -0.357425396158E+03   -0.81230E-06   -0.77919E-06  3296   0.281E-02
   1 F= -.35742540E+03 E0= -.35742540E+03  d E =-.480938E-28
  in kB      -1.10892    -1.57133     1.79793     0.59967    -0.11954    -0.09909
  largest force 28.1 meV/Å
point 4
DAV:  14    -0.357426157960E+03   -0.27005E-06   -0.33237E-06  2800   0.227E-02
   1 F= -.35742616E+03 E0= -.35742616E+03  d E =-.195101E-23
  in kB      -0.96272    -1.37267     2.19977     0.29216    -0.07149    -0.11778
  largest force 11.3 meV/Å
point 5
DAV:  14    -0.357426284486E+03   -0.76405E-07   -0.24847E-06  2456   0.270E-02
   1 F= -.35742628E+03 E0= -.35742628E+03  d E =-.309856E-18
  in kB      -0.89642    -1.27352     2.31685     0.35962    -0.12105    -0.12134
  largest force 29.3 meV/Å
point 6
DAV:  14    -0.357426280658E+03    0.97716E-08   -0.69628E-07  2216   0.170E-02
   1 F= -.35742628E+03 E0= -.35742628E+03  d E =-.411266E-17
  in kB      -0.97105    -1.35777     2.33031     0.41286    -0.09373    -0.11753
  largest force 10.2 meV/Å
point 7
DAV:  14    -0.357425846434E+03    0.78640E-06   -0.12988E-05  3416   0.374E-02
   1 F= -.35742585E+03 E0= -.35742585E+03  d E =-.185834E-15
  in kB      -1.03507    -1.46860     2.34676     0.46378    -0.08764    -0.11279
  largest force 8.1 meV/Å
point 8
DAV:  14    -0.357426226574E+03   -0.42501E-06   -0.67925E-06  3056   0.218E-02
   1 F= -.35742623E+03 E0= -.35742623E+03  d E =-.137996E-15
  in kB      -0.97016    -1.36762     2.38281     0.43402    -0.09388    -0.11954
  largest force 32.6 meV/Å
point 9
DAV:  14    -0.357426261728E+03   -0.49557E-07   -0.74970E-07  2000   0.153E-02
   1 F= -.35742626E+03 E0= -.35742626E+03  d E =-.191142E-15
  in kB      -1.02664    -1.45850     2.32913     0.44561    -0.09926    -0.11590
  largest force 19.5 meV/Å
point 10
DAV:  14    -0.357426286388E+03   -0.12062E-06   -0.10392E-06  2080   0.218E-02
   1 F= -.35742629E+03 E0= -.35742629E+03  d E =-.267729E-15
  in kB      -1.01152    -1.40344     2.31778     0.41876    -0.10403    -0.11560
  largest force 35.8 meV/Å
point 11
DAV:  14    -0.357426293690E+03   -0.72199E-07   -0.63293E-07  2048   0.161E-02
   1 F= -.35742629E+03 E0= -.35742629E+03  d E =-.993374E-15
  in kB      -1.01292    -1.41665     2.25261     0.45428    -0.11080    -0.12578
  largest force 9.5 meV/Å
point 12
DAV:  14    -0.357426311275E+03    0.20889E-07   -0.59358E-07  2016   0.161E-02
   1 F= -.35742631E+03 E0= -.35742631E+03  d E =-.174134E-14
  in kB      -1.02745    -1.42410     2.35042     0.45043    -0.11860    -0.12239
  largest force 11.4 meV/Å
point 13
DAV:  14    -0.357426332160E+03    0.25109E-07   -0.73923E-07  2000   0.158E-02
   1 F= -.35742633E+03 E0= -.35742633E+03  d E =-.172095E-14
  in kB      -1.03813    -1.44748     2.27348     0.46700    -0.11035    -0.11888
  largest force 16.8 meV/Å
point 14
DAV:  14    -0.357426332586E+03   -0.13677E-06   -0.14241E-06  2168   0.203E-02
   1 F= -.35742633E+03 E0= -.35742633E+03  d E =-.296701E-14
  in kB      -1.04720    -1.46761     2.33599     0.47081    -0.10762    -0.11155
  largest force 29.2 meV/Å
point 15
DAV:  23    -0.357401602440E+03    0.91623E-06   -0.99139E-06  3376   0.268E-02
   1 F= -.35740160E+03 E0= -.35740160E+03  d E =-.187637E-15
  in kB      -2.16151    -2.84923     2.39587     0.51092     0.01661     0.22525
  largest force 127.8 meV/Å
point 16
DAV:  21    -0.357426242137E+03   -0.73486E-06   -0.39837E-06  2944   0.225E-02
   1 F= -.35742624E+03 E0= -.35742624E+03  d E =-.304955E-14
  in kB      -1.22074    -1.68170     2.44013     0.46174    -0.06288    -0.08089
  largest force 14.0 meV/Å
point 17
DAV:  14    -0.357426341544E+03   -0.21726E-07   -0.60065E-07  2240   0.171E-02
   1 F= -.35742634E+03 E0= -.35742634E+03  d E =-.590107E-14
  in kB      -1.10377    -1.52534     2.38297     0.46546    -0.10606    -0.09909
  largest force 14.3 meV/Å
point 18
DAV:  14    -0.357426359465E+03    0.36234E-08   -0.40800E-07  2000   0.120E-02
   1 F= -.35742636E+03 E0= -.35742636E+03  d E =-.721819E-14
  in kB      -1.09337    -1.52328     2.36148     0.48758    -0.11445    -0.11709
  largest force 3.5 meV/Å
point 19
DAV:  14    -0.357426359729E+03   -0.13250E-07   -0.85550E-08  1904   0.584E-03
   1 F= -.35742636E+03 E0= -.35742636E+03  d E =-.819052E-14
  in kB      -1.09562    -1.52758     2.35745     0.48954    -0.11363    -0.11649
  largest force 10.1 meV/Å
```

The last point's cell, positions and forces are:

```
  volume of cell :      542.18
      direct lattice vectors                 reciprocal lattice vectors
     7.429016700  0.003456700  0.008452500     0.134632061 -0.051683722 -0.000612533
     2.664669200  6.941277900 -0.001914800    -0.000013227  0.144057725 -0.047287613
     1.372924100  3.451740300 10.515051600    -0.000108226  0.000067779  0.095093649

 POSITION                                       TOTAL-FORCE (eV/Angst)
 -----------------------------------------------------------------------------------
      7.61332      7.83963      8.84240         0.000281     -0.001772     -0.000143
      3.76435      7.63716      5.19022        -0.000212     -0.000662      0.001752
      9.12283      6.54104      6.90517        -0.002822     -0.001615      0.000261
      8.25809      3.25219      4.47641        -0.000007     -0.000166      0.000476
      8.73525      8.37888      4.45691        -0.000205     -0.000712     -0.000375
      2.22409      1.56865      1.81763        -0.000391     -0.000100      0.000464
      2.41251      4.13958      1.21507        -0.000161      0.000504     -0.000270
      9.36237      6.12861     10.00414        -0.000619      0.000451     -0.000482
      4.75030      3.00898      1.77528        -0.000609     -0.000536      0.000025
      2.12727      4.12434      8.09306         0.000094      0.000202      0.000509
      5.77820      3.88642      5.47198        -0.001623      0.000413     -0.001774
      5.72186      8.68650      6.99677         0.000500      0.001218      0.000324
      6.07843      6.48406      4.61015        -0.000541     -0.000299     -0.000613
      3.53728      5.06525      4.63050        -0.000516      0.000507     -0.000862
      7.39389      4.89312      1.91265        -0.000138     -0.000555     -0.000046
      4.44932      0.40805      0.92690        -0.001272      0.000796      0.001557
      5.40221      9.07957      9.93238         0.000831      0.001639     -0.000539
      9.58728      6.71121      1.94823        -0.000385     -0.000229      0.000098
      7.21798      2.33580      2.14962        -0.000689     -0.000177      0.000812
      8.53660      5.81503      4.25529        -0.000497     -0.000382      0.000517
      3.46495      2.33113      4.25579        -0.000090     -0.000445     -0.001254
      4.79158      5.77839      2.15454        -0.001846      0.000090     -0.000057
     10.04339      9.65082      8.45869         0.006983      0.007233      0.000834
      5.51769      5.02346      8.45358         0.003434     -0.002348     -0.000693
      8.15197      5.77464      8.46482         0.000464     -0.000711      0.000360
      3.39083      2.40339      0.42200         0.000680     -0.000430      0.000206
      7.18995      2.28436      5.86508        -0.000306      0.000099      0.000863
      3.89599      2.78955      8.46174        -0.001660     -0.001168     -0.000206
      8.54645      5.75501      0.53703         0.001353     -0.000666     -0.001523
      4.74257      5.91193      5.99309        -0.000032     -0.000181     -0.000221
 -----------------------------------------------------------------------------------
    total drift:                                0.006530      0.001581      0.012147
```

Strain 4 is ε₄ = 1.5%.

```
point 1
DAV:  20    -0.357423167876E+03   -0.54339E-06   -0.12314E-05  3464   0.247E-02
   1 F= -.35742317E+03 E0= -.35742317E+03  d E =-.615897E-26
  in kB      -2.58601    -2.97063    -2.95202     0.24015    -4.67421    -2.68320
  largest force 196.3 meV/Å
point 2
DAV:  18    -0.357432546173E+03   -0.29250E-06   -0.13055E-05  3496   0.441E-02
   1 F= -.35743255E+03 E0= -.35743255E+03  d E =-.361073E-16
  in kB      -2.79283    -3.06213    -3.15417     0.23703    -0.85024    -0.39244
  largest force 20.1 meV/Å
point 3
DAV:  13    -0.357432527007E+03   -0.21244E-06   -0.27579E-06  2568   0.243E-02
   1 F= -.35743253E+03 E0= -.35743253E+03  d E =-.109691E-11
  in kB      -2.77415    -2.95206    -3.03157     0.30217    -0.76065    -0.09381
  largest force 27.0 meV/Å
point 4
DAV:  14    -0.357432897967E+03    0.37515E-07   -0.11338E-06  2264   0.219E-02
   1 F= -.35743290E+03 E0= -.35743290E+03  d E =-.300268E-28
  in kB      -2.52382    -2.78483    -2.87643     0.20081    -0.88257    -0.14409
  largest force 26.0 meV/Å
point 5
DAV:  20    -0.357416067703E+03    0.14337E-05   -0.43356E-06  2800   0.260E-02
   1 F= -.35741607E+03 E0= -.35741607E+03  d E =-.297784E-19
  in kB      -2.38607    -3.14316    -3.47197     0.02007    -1.16257    -0.30437
  largest force 88.0 meV/Å
point 6
DAV:  25    -0.357432193664E+03    0.27107E-06   -0.79634E-06  3224   0.240E-02
   1 F= -.35743219E+03 E0= -.35743219E+03  d E =-.233663E-12
  in kB      -2.79911    -3.15929    -3.22379     0.14276    -0.91401    -0.26105
  largest force 23.1 meV/Å
point 7
DAV:  14    -0.357432831256E+03   -0.23174E-07   -0.85848E-07  2176   0.167E-02
   1 F= -.35743283E+03 E0= -.35743283E+03  d E =-.291096E-28
  in kB      -2.75130    -3.03977    -3.13279     0.18748    -0.87200    -0.20521
  largest force 14.9 meV/Å
point 8
DAV:  14    -0.357432898900E+03   -0.32727E-07   -0.53264E-07  2000   0.134E-02
   1 F= -.35743290E+03 E0= -.35743290E+03  d E =-.501179E-28
  in kB      -2.80621    -3.09128    -3.17495     0.20932    -0.84894    -0.23620
  largest force 13.2 meV/Å
point 9
DAV:  35    -0.357432598052E+03   -0.13041E-06   -0.20209E-06  2160   0.150E-02
   1 F= -.35743260E+03 E0= -.35743260E+03  d E =-.305537E-27
  in kB      -2.83553    -3.04585    -2.90161     0.26094    -0.74330    -0.26756
  largest force 19.9 meV/Å
point 10
DAV:  14    -0.357432959002E+03   -0.14670E-05   -0.14581E-05  3888   0.317E-02
   1 F= -.35743296E+03 E0= -.35743296E+03  d E =-.164669E-27
  in kB      -2.99058    -3.21757    -3.21926     0.21612    -0.80486    -0.19168
  largest force 39.4 meV/Å
point 11
DAV:  14    -0.357432897817E+03   -0.39479E-07   -0.50877E-07  2000   0.121E-02
   1 F= -.35743290E+03 E0= -.35743290E+03  d E =-.398720E-27
  in kB      -2.85512    -3.02135    -2.93850     0.23126    -0.72608    -0.12448
  largest force 18.2 meV/Å
point 12
DAV:  14    -0.357432755720E+03    0.64851E-07   -0.54045E-07  2144   0.142E-02
   1 F= -.35743276E+03 E0= -.35743276E+03  d E =-.392153E-27
  in kB      -2.90309    -3.09032    -2.94236     0.23374    -0.86263    -0.24405
  largest force 25.3 meV/Å
point 13
DAV:  14    -0.357432927289E+03   -0.50844E-07   -0.60120E-07  2096   0.154E-02
   1 F= -.35743293E+03 E0= -.35743293E+03  d E =-.421496E-27
  in kB      -2.86716    -3.03360    -2.93478     0.22246    -0.77291    -0.16253
  largest force 16.0 meV/Å
point 14
DAV:  14    -0.357432961034E+03    0.66755E-06   -0.14678E-06  2160   0.199E-02
   1 F= -.35743296E+03 E0= -.35743296E+03  d E =-.399035E-27
  in kB      -2.84981    -3.08146    -3.00308     0.19902    -0.92768    -0.27227
  largest force 22.9 meV/Å
point 15
DAV:  14    -0.357432992218E+03   -0.53653E-07   -0.80511E-07  2000   0.179E-02
   1 F= -.35743299E+03 E0= -.35743299E+03  d E =-.248195E-27
  in kB      -2.83102    -3.03288    -3.01854     0.17623    -0.87273    -0.24300
  largest force 21.7 meV/Å
point 16
DAV:  14    -0.357432842991E+03   -0.20227E-08   -0.91483E-07  2072   0.167E-02
   1 F= -.35743284E+03 E0= -.35743284E+03  d E =-.953294E-28
  in kB      -2.77022    -2.90670    -3.07491     0.14015    -0.80726    -0.22077
  largest force 7.2 meV/Å
point 17
DAV:  14    -0.357432984265E+03   -0.47359E-07   -0.80734E-07  2000   0.190E-02
   1 F= -.35743298E+03 E0= -.35743298E+03  d E =-.244820E-27
  in kB      -2.80766    -2.98416    -3.03051     0.17416    -0.83633    -0.21719
  largest force 30.5 meV/Å
point 18
DAV:  14    -0.357432980355E+03   -0.11845E-07   -0.56029E-07  2000   0.125E-02
   1 F= -.35743298E+03 E0= -.35743298E+03  d E =-.181724E-27
  in kB      -2.77489    -2.96520    -3.03915     0.14161    -0.85057    -0.19164
  largest force 12.3 meV/Å
point 19
DAV:  14    -0.357432980702E+03   -0.81491E-09   -0.71564E-08  1808   0.468E-03
   1 F= -.35743298E+03 E0= -.35743298E+03  d E =-.184633E-27
  in kB      -2.79303    -2.98212    -3.05616     0.13994    -0.84905    -0.19070
  largest force 4.8 meV/Å
```

The last point's cell, positions and forces are:

```
  volume of cell :      547.62
      direct lattice vectors                 reciprocal lattice vectors
     7.429016700  0.003520700  0.008563800     0.134632061 -0.051682081 -0.000218792
     2.664669200  6.941263400  0.050125500    -0.000013227  0.144416959 -0.047897865
     1.372924100  3.531399800 10.647152300    -0.000108226 -0.000638328  0.094147501

 POSITION                                       TOTAL-FORCE (eV/Angst)
 -----------------------------------------------------------------------------------
      7.62090      7.90635      8.93433         0.001551      0.003866      0.000402
      3.76676      7.68903      5.32776         0.001329      0.000535     -0.000751
      9.11012      6.56612      7.02109         0.000823      0.000164      0.000755
      8.24958      3.30000      4.56175        -0.000283      0.000526     -0.000208
      8.74043      8.42631      4.57956        -0.000338      0.000679      0.000072
      2.24998      1.57020      1.85594         0.000765      0.000178     -0.001347
      2.42134      4.13523      1.24580        -0.000262      0.000888     -0.000846
      9.32917      6.19242     10.14583         0.000969     -0.001658      0.000841
      4.76609      3.00975      1.80626         0.000103     -0.000339     -0.000274
      2.10586      4.17330      8.25808        -0.001422      0.000461      0.000008
      5.76241      3.93307      5.55451         0.000037     -0.000297      0.000752
      5.71378      8.79466      7.13674         0.001953     -0.000074      0.000992
      6.06916      6.52725      4.69759        -0.000648     -0.000466      0.000846
      3.53167      5.12024      4.71290         0.000205      0.000067     -0.000133
      7.41881      4.90628      1.96589         0.000568     -0.000197     -0.000730
      4.47284      0.42095      0.93455        -0.000387      0.001141     -0.000111
      5.43763      9.11492     10.11323         0.000809     -0.001330      0.000362
      9.61110      6.71623      1.98988         0.000592     -0.000187     -0.000446
      7.24266      2.34527      2.20150         0.000635      0.000441      0.001727
      8.53166      5.86517      4.32431        -0.002128     -0.000544      0.001030
      3.46114      2.37735      4.31693        -0.004226     -0.000544     -0.001253
      4.81147      5.77555      2.21939        -0.001193      0.001791     -0.000767
      9.96150      9.72380      8.61015        -0.000037     -0.000547      0.004137
      5.48675      5.11240      8.58436         0.001063     -0.004670      0.000115
      8.13572      5.83025      8.59486        -0.001548      0.002709     -0.002292
      3.41217      2.39864      0.45009         0.000555     -0.001327      0.001039
      7.18706      2.32430      5.95120         0.002366     -0.000116     -0.000855
      3.88694      2.86140      8.57323        -0.001263     -0.000035     -0.001762
      8.56858      5.75961      0.57794        -0.000246     -0.000885     -0.000680
      4.74552      5.93701      6.08587        -0.000338     -0.000231     -0.000622
 -----------------------------------------------------------------------------------
    total drift:                               -0.004863     -0.002664     -0.006954
```

Strain 4 reversed is ε₄ = −1.5%.

```
point 1
DAV:  20    -0.357423649412E+03   -0.10740E-05   -0.11628E-05  3344   0.236E-02
   1 F= -.35742365E+03 E0= -.35742365E+03  d E =-.387508E-29
  in kB      -2.77458    -2.82390    -3.10383     0.28650     4.59363     2.61550
  largest force 200.7 meV/Å
point 2
DAV:  21    -0.357432836609E+03    0.17000E-06   -0.16651E-06  2360   0.211E-02
   1 F= -.35743284E+03 E0= -.35743284E+03  d E =-.128000E-18
  in kB      -2.82302    -2.95025    -3.09534     0.34746     0.76586     0.37566
  largest force 30.6 meV/Å
point 3
DAV:  24    -0.357429925359E+03   -0.20274E-06   -0.44722E-06  2648   0.250E-02
   1 F= -.35742993E+03 E0= -.35742993E+03  d E =-.519675E-16
  in kB      -2.54485    -2.99244    -2.98432     0.20708     0.40592    -0.60338
  largest force 90.9 meV/Å
point 4
DAV:  19    -0.357433192248E+03    0.13310E-05   -0.18916E-06  2392   0.268E-02
   1 F= -.35743319E+03 E0= -.35743319E+03  d E =-.132360E-13
  in kB      -2.96934    -3.14996    -3.36500     0.26879     1.11457     0.06875
  largest force 12.7 meV/Å
point 5
DAV:  15    -0.357432982152E+03   -0.23777E-06   -0.25430E-06  2664   0.212E-02
   1 F= -.35743298E+03 E0= -.35743298E+03  d E =-.851868E-13
  in kB      -2.78849    -3.08704    -3.33373     0.34092     0.90847     0.03719
  largest force 12.5 meV/Å
point 6
DAV:  14    -0.357433307241E+03    0.56109E-06   -0.11603E-06  2336   0.184E-02
   1 F= -.35743331E+03 E0= -.35743331E+03  d E =-.390662E-12
  in kB      -2.80936    -3.04004    -3.27419     0.28367     0.92718     0.08125
  largest force 9.5 meV/Å
point 7
DAV:  14    -0.357433316342E+03    0.14461E-05   -0.17550E-06  2456   0.208E-02
   1 F= -.35743332E+03 E0= -.35743332E+03  d E =-.277915E-28
  in kB      -2.90731    -3.19059    -3.25718     0.31198     0.67888     0.14306
  largest force 61.0 meV/Å
point 8
DAV:  14    -0.357433103401E+03    0.50776E-06   -0.19587E-06  2224   0.206E-02
   1 F= -.35743310E+03 E0= -.35743310E+03  d E =-.449559E-27
  in kB      -2.94804    -3.19915    -3.06632     0.32411     0.59196     0.18360
  largest force 12.8 meV/Å
point 9
DAV:  14    -0.357433307363E+03    0.10437E-06   -0.14384E-06  2208   0.158E-02
   1 F= -.35743331E+03 E0= -.35743331E+03  d E =-.116704E-26
  in kB      -2.93119    -3.18191    -3.18788     0.32900     0.71055     0.14576
  largest force 8.1 meV/Å
point 10
DAV:  14    -0.357433243284E+03    0.21671E-06   -0.16429E-06  2344   0.340E-02
   1 F= -.35743324E+03 E0= -.35743324E+03  d E =-.975993E-26
  in kB      -3.04304    -3.15782    -3.10739     0.32069     0.98441     0.09883
  largest force 16.0 meV/Å
point 11
DAV:  16    -0.357433304742E+03   -0.13010E-05   -0.91441E-06  3424   0.258E-02
   1 F= -.35743330E+03 E0= -.35743330E+03  d E =-.291382E-25
  in kB      -2.97468    -3.17615    -3.28091     0.32867     0.83651     0.10019
  largest force 35.7 meV/Å
point 12
DAV:  14    -0.357433191496E+03    0.51392E-06   -0.25176E-06  2432   0.254E-02
   1 F= -.35743319E+03 E0= -.35743319E+03  d E =-.244981E-25
  in kB      -2.87285    -3.14682    -3.28167     0.26535     0.58142     0.17542
  largest force 14.1 meV/Å
point 13
DAV:  14    -0.357433371310E+03   -0.32494E-06   -0.18538E-06  2456   0.220E-02
   1 F= -.35743337E+03 E0= -.35743337E+03  d E =-.258826E-24
  in kB      -2.91711    -3.13860    -3.21771     0.33327     0.80934     0.12896
  largest force 23.5 meV/Å
point 14
DAV:  14    -0.357433370996E+03    0.75433E-06   -0.10934E-06  2096   0.166E-02
   1 F= -.35743337E+03 E0= -.35743337E+03  d E =-.275959E-24
  in kB      -2.94432    -3.13950    -3.14010     0.29181     0.80667     0.12511
  largest force 7.0 meV/Å
point 15
DAV:  14    -0.357433384043E+03    0.11740E-06   -0.67325E-07  2000   0.173E-02
   1 F= -.35743338E+03 E0= -.35743338E+03  d E =-.430051E-24
  in kB      -2.91872    -3.14797    -3.14378     0.32199     0.78017     0.14638
  largest force 14.4 meV/Å
point 16
DAV:  14    -0.357433329338E+03    0.45698E-06   -0.23550E-06  2608   0.240E-02
   1 F= -.35743333E+03 E0= -.35743333E+03  d E =-.146470E-23
  in kB      -2.90774    -3.18103    -3.24169     0.40335     0.77241     0.14974
  largest force 20.8 meV/Å
point 17
DAV:  14    -0.357433403630E+03    0.59154E-07   -0.10186E-06  2072   0.236E-02
   1 F= -.35743340E+03 E0= -.35743340E+03  d E =-.678810E-24
  in kB      -2.89219    -3.12136    -3.14649     0.32812     0.80081     0.12923
  largest force 13.1 meV/Å
point 18
DAV:  14    -0.357433356758E+03   -0.56891E-07   -0.78994E-07  2120   0.182E-02
   1 F= -.35743336E+03 E0= -.35743336E+03  d E =-.761440E-24
  in kB      -2.93406    -3.11573    -3.12944     0.30819     0.80426     0.12056
  largest force 18.6 meV/Å
point 19
DAV:  14    -0.357433370751E+03   -0.15103E-06   -0.79940E-07  2000   0.191E-02
   1 F= -.35743337E+03 E0= -.35743337E+03  d E =-.882469E-24
  in kB      -2.94284    -3.14126    -3.14164     0.29375     0.80425     0.12485
  largest force 23.0 meV/Å
point 20
DAV:  14    -0.357433371048E+03   -0.70941E-08   -0.11408E-07  1832   0.579E-03
   1 F= -.35743337E+03 E0= -.35743337E+03  d E =-.881328E-24
  in kB      -2.92666    -3.12523    -3.12588     0.29304     0.80550     0.12513
  largest force 9.7 meV/Å
```

The last point's cell, positions and forces are:

```
  volume of cell :      547.62
      direct lattice vectors                 reciprocal lattice vectors
     7.429016700  0.003392700  0.008512000     0.134632062 -0.051691178 -0.000994091
     2.664669200  6.941292400 -0.053993700    -0.000013228  0.143714698 -0.045736877
     1.372924100  3.372080800 10.595376100    -0.000108227  0.000773893  0.094148518

 POSITION                                       TOTAL-FORCE (eV/Angst)
 -----------------------------------------------------------------------------------
      7.61032      7.78307      8.84089         0.000303      0.000125     -0.000194
      3.77692      7.58360      5.20453        -0.001135     -0.000061     -0.001155
      9.11590      6.44711      6.93492         0.000116     -0.000248     -0.000388
      8.27437      3.20482      4.52211         0.000159     -0.000269      0.000697
      8.75819      8.33257      4.44347        -0.000618     -0.000302     -0.000501
      2.21785      1.57821      1.82342         0.000059      0.000616      0.001668
      2.42266      4.14743      1.16796         0.000061      0.000471     -0.000024
      9.32807      6.07596     10.05718        -0.000904     -0.000959      0.000571
      4.73994      2.99903      1.79000         0.000304      0.000228      0.000046
      2.11321      4.05150      8.17246        -0.002304     -0.000505      0.000502
      5.79129      3.84108      5.50271        -0.000502      0.000533     -0.000368
      5.72112      8.63888      6.99955        -0.000235     -0.000987     -0.000370
      6.09261      6.42780      4.61987        -0.000554      0.000049      0.000033
      3.55990      5.01628      4.62932        -0.000814     -0.000030      0.000067
      7.40094      4.88998      1.87007         0.000366     -0.000500      0.001382
      4.43727      0.40462      0.93059        -0.000723      0.001143      0.001349
      5.42503      9.02897      9.96688        -0.000144      0.001028      0.001631
      9.58003      6.70959      1.90021         0.000709      0.000055      0.000647
      7.21102      2.33559      2.16747        -0.000052     -0.000368      0.000038
      8.55884      5.76984      4.23399        -0.000243      0.001315      0.000744
      3.48024      2.27412      4.29052         0.003433     -0.001740     -0.000530
      4.79030      5.77776      2.13251        -0.002975      0.001251     -0.002581
      9.96758      9.60023      8.47404         0.007041     -0.001671      0.003131
      5.48992      4.98400      8.49862         0.006879      0.004190     -0.005386
      8.13944      5.70652      8.50363        -0.000900      0.000189     -0.001520
      3.39983      2.38291      0.42237        -0.001998     -0.002461     -0.000964
      7.20634      2.23714      5.91312        -0.002221     -0.001175      0.001331
      3.88905      2.73445      8.52495        -0.001486      0.001477      0.000666
      8.55077      5.74575      0.48319        -0.001714     -0.000219      0.000010
      4.75987      5.85158      6.00570         0.000091     -0.001172     -0.000532
 -----------------------------------------------------------------------------------
    total drift:                               -0.001646      0.001194     -0.008201
```

Strain 5 is ε₅ = 1.5%.

```
point 1
DAV:  20    -0.357418162965E+03   -0.52416E-06   -0.60810E-06  3112   0.213E-02
   1 F= -.35741816E+03 E0= -.35741816E+03  d E =-.411208E-42
  in kB      -2.58092    -2.89877    -2.91279     0.38800    -2.70485    -6.62188
  largest force 263.0 meV/Å
point 2
DAV:  15    -0.357432282101E+03   -0.38362E-06   -0.92716E-06  2984   0.387E-02
   1 F= -.35743228E+03 E0= -.35743228E+03  d E =-.390701E-24
  in kB      -2.67542    -3.08854    -2.87309     0.43791    -0.42673    -1.25939
  largest force 40.3 meV/Å
point 3
DAV:  16    -0.357430999415E+03   -0.17720E-06   -0.79910E-06  3112   0.265E-02
   1 F= -.35743100E+03 E0= -.35743100E+03  d E =-.116770E-16
  in kB      -2.72028    -2.85585    -3.39937     0.31440     0.09435    -0.86746
  largest force 28.8 meV/Å
point 4
DAV:  15    -0.357432299991E+03   -0.13195E-05   -0.11769E-05  3480   0.279E-02
   1 F= -.35743230E+03 E0= -.35743230E+03  d E =-.567395E-15
  in kB      -2.83344    -3.15875    -3.16908     0.39971    -0.16912    -1.13385
  largest force 35.0 meV/Å
point 5
DAV:  14    -0.357432144671E+03   -0.58710E-06   -0.10276E-05  3304   0.295E-02
   1 F= -.35743214E+03 E0= -.35743214E+03  d E =-.693049E-13
  in kB      -2.93388    -3.16836    -3.15152     0.27935    -0.06378    -1.12319
  largest force 27.7 meV/Å
point 6
DAV:  14    -0.357432452460E+03    0.93075E-06   -0.21996E-06  2552   0.199E-02
   1 F= -.35743245E+03 E0= -.35743245E+03  d E =-.952801E-12
  in kB      -2.91208    -3.21646    -3.18402     0.36204    -0.15747    -1.09597
  largest force 11.8 meV/Å
point 7
DAV:  17    -0.357432481503E+03    0.13874E-05   -0.15394E-06  2192   0.203E-02
   1 F= -.35743248E+03 E0= -.35743248E+03  d E =-.789903E-27
  in kB      -2.98921    -3.25179    -3.21773     0.36423    -0.24101    -0.98678
  largest force 33.8 meV/Å
point 8
DAV:  14    -0.357432573849E+03    0.58983E-06   -0.80810E-07  2264   0.166E-02
   1 F= -.35743257E+03 E0= -.35743257E+03  d E =-.239215E-25
  in kB      -2.93398    -3.18718    -3.13236     0.35683    -0.24435    -0.96469
  largest force 22.6 meV/Å
point 9
DAV:  17    -0.357432611389E+03    0.12880E-05   -0.14604E-06  2296   0.182E-02
   1 F= -.35743261E+03 E0= -.35743261E+03  d E =-.114200E-24
  in kB      -2.80119    -3.05660    -2.92716     0.30818    -0.20635    -1.03102
  largest force 249.1 meV/Å
point 10
DAV:  14    -0.357431678950E+03    0.10741E-06   -0.96316E-07  2176   0.186E-02
   1 F= -.35743168E+03 E0= -.35743168E+03  d E =-.189137E-24
  in kB      -3.09029    -3.16513    -2.88581     0.27090    -0.20222    -1.00279
  largest force 74.1 meV/Å
point 11
DAV:  14    -0.357432363738E+03   -0.47715E-06   -0.12014E-05  3776   0.340E-02
   1 F= -.35743236E+03 E0= -.35743236E+03  d E =-.524251E-24
  in kB      -2.91758    -3.10279    -2.90312     0.31730    -0.22875    -1.00305
  largest force 88.2 meV/Å
point 12
DAV:  14    -0.357432440534E+03   -0.54770E-06   -0.63989E-07  1976   0.164E-02
   1 F= -.35743244E+03 E0= -.35743244E+03  d E =-.102891E-23
  in kB      -2.95541    -3.17129    -2.99621     0.32584    -0.22094    -1.00643
  largest force 62.3 meV/Å
point 13
DAV:  14    -0.357432457788E+03   -0.27321E-07   -0.27046E-07  1784   0.807E-03
   1 F= -.35743246E+03 E0= -.35743246E+03  d E =-.160483E-23
  in kB      -2.95452    -3.18141    -3.00252     0.33140    -0.22194    -1.00521
  largest force 31.2 meV/Å
point 14
DAV:  14    -0.357432495736E+03   -0.29169E-07   -0.28529E-07  1760   0.720E-03
   1 F= -.35743250E+03 E0= -.35743250E+03  d E =-.201607E-23
  in kB      -2.95305    -3.18669    -3.00553     0.33209    -0.22663    -0.99991
  largest force 17.8 meV/Å
point 15
DAV:  14    -0.357432512868E+03   -0.65025E-07   -0.78364E-07  1778   0.162E-02
   1 F= -.35743251E+03 E0= -.35743251E+03  d E =-.264174E-23
  in kB      -2.95869    -3.19117    -3.00123     0.33609    -0.22726    -1.00711
  largest force 44.6 meV/Å
point 16
DAV:  14    -0.357432500898E+03   -0.43678E-07   -0.37115E-07  1748   0.992E-03
   1 F= -.35743250E+03 E0= -.35743250E+03  d E =-.315789E-23
  in kB      -2.96790    -3.19407    -2.99803     0.34138    -0.21213    -1.01091
  largest force 36.8 meV/Å
point 17
DAV:  14    -0.357432508822E+03   -0.24724E-07   -0.26048E-07  1742   0.835E-03
   1 F= -.35743251E+03 E0= -.35743251E+03  d E =-.358486E-23
  in kB      -2.96750    -3.19030    -2.99366     0.34241    -0.21105    -1.00542
  largest force 23.5 meV/Å
point 18
DAV:  14    -0.357432526100E+03   -0.14668E-07   -0.22295E-07  1742   0.873E-03
   1 F= -.35743253E+03 E0= -.35743253E+03  d E =-.329311E-23
  in kB      -2.95561    -3.19249    -3.00702     0.33549    -0.22143    -1.00071
  largest force 22.0 meV/Å
point 19
DAV:  14    -0.357432526185E+03   -0.48312E-08   -0.41945E-08  1736   0.411E-03
   1 F= -.35743253E+03 E0= -.35743253E+03  d E =-.346588E-23
  in kB      -2.95429    -3.19319    -3.00843     0.33513    -0.22268    -1.00023
  largest force 23.2 meV/Å
point 20
DAV:  17    -0.357432524074E+03   -0.12352E-05   -0.34772E-06  3405   0.206E-02
   1 F= -.35743252E+03 E0= -.35743252E+03  d E =-.767705E-13
  in kB      -2.96596    -3.20476    -3.01915     0.33488    -0.22297    -1.00046
  largest force 21.8 meV/Å
point 21
DAV:  14    -0.357432626792E+03   -0.65542E-07   -0.83942E-07  2250   0.134E-02
   1 F= -.35743263E+03 E0= -.35743263E+03  d E =-.285647E-82
  in kB      -2.95454    -3.21991    -3.06819     0.30447    -0.23284    -0.94870
  largest force 16.5 meV/Å
point 22
DAV:  31    -0.357401575509E+03    0.34327E-06   -0.28471E-06  2880   0.176E-02
   1 F= -.35740158E+03 E0= -.35740158E+03  d E =-.202116E-11
  in kB      -2.63294    -3.25733    -4.34066    -0.04142    -0.37572    -0.15202
  largest force 268.9 meV/Å
point 23
DAV:  16    -0.357432472163E+03   -0.12660E-05   -0.12038E-05  4590   0.259E-02
   1 F= -.35743247E+03 E0= -.35743247E+03  d E =-.687772E-79
  in kB      -2.89413    -3.20297    -3.12183     0.29318    -0.23434    -0.91368
  largest force 38.9 meV/Å
point 24
DAV:  14    -0.357432607915E+03   -0.42608E-07   -0.41154E-07  2250   0.983E-03
   1 F= -.35743261E+03 E0= -.35743261E+03  d E =-.855101E-79
  in kB      -2.92560    -3.19936    -3.05108     0.29093    -0.23698    -0.93588
  largest force 16.9 meV/Å
point 25
DAV:  14    -0.357432630251E+03   -0.69471E-07   -0.26221E-07  2250   0.856E-03
   1 F= -.35743263E+03 E0= -.35743263E+03  d E =-.114138E-78
  in kB      -2.90146    -3.15743    -3.01079     0.27009    -0.21452    -0.94519
  largest force 7.6 meV/Å
point 26
DAV:  14    -0.357432634868E+03   -0.72541E-07   -0.43125E-07  2250   0.116E-02
   1 F= -.35743263E+03 E0= -.35743263E+03  d E =-.113987E-78
  in kB      -2.84701    -3.07680    -2.94817     0.24456    -0.20519    -0.95756
  largest force 13.6 meV/Å
point 27
DAV:  14    -0.357432509614E+03   -0.12657E-06   -0.12468E-06  2370   0.144E-02
   1 F= -.35743251E+03 E0= -.35743251E+03  d E =-.114235E-78
  in kB      -2.76758    -2.92363    -2.92582     0.21402    -0.19395    -0.98968
  largest force 27.5 meV/Å
point 28
DAV:  14    -0.357432630561E+03   -0.11651E-06   -0.86417E-07  2250   0.188E-02
   1 F= -.35743263E+03 E0= -.35743263E+03  d E =-.161123E-78
  in kB      -2.83592    -3.03983    -2.93695     0.24416    -0.21072    -0.97192
  largest force 23.6 meV/Å
point 29
DAV:  14    -0.357432581320E+03   -0.44252E-07   -0.43492E-07  2250   0.101E-02
   1 F= -.35743258E+03 E0= -.35743258E+03  d E =-.314195E-78
  in kB      -2.80062    -2.96656    -2.95465     0.24375    -0.21798    -0.99447
  largest force 12.7 meV/Å
point 30
DAV:  14    -0.357432630138E+03   -0.86802E-07   -0.63489E-07  2250   0.137E-02
   1 F= -.35743263E+03 E0= -.35743263E+03  d E =-.122340E-78
  in kB      -2.88770    -3.14248    -2.99648     0.26961    -0.21398    -0.94589
  largest force 23.5 meV/Å
point 31
DAV:  14    -0.357432630141E+03   -0.74360E-08   -0.70572E-08  2250   0.474E-03
   1 F= -.35743263E+03 E0= -.35743263E+03  d E =-.125222E-78
  in kB      -2.89238    -3.14733    -3.00114     0.26950    -0.21432    -0.94582
  largest force 9.9 meV/Å
```

The last point's cell, positions and forces are:

```
  volume of cell :      547.62
      direct lattice vectors                 reciprocal lattice vectors
     7.429080700  0.003456700  0.064255500     0.134644184 -0.051683723 -0.001616239
     2.664654700  6.941277900  0.018050900     0.000337902  0.144057725 -0.046817272
     1.452583600  3.451740300 10.631561100    -0.000814342  0.000067779  0.094148821

 POSITION                                       TOTAL-FORCE (eV/Angst)
 -----------------------------------------------------------------------------------
      7.68690      7.84627      8.93943        -0.000165     -0.000561      0.000165
      3.82698      7.62984      5.29676        -0.001213     -0.001006      0.000365
      9.18908      6.49717      7.03959         0.000908      0.001146      0.000168
      8.29735      3.23972      4.59103        -0.000137     -0.000441     -0.000507
      8.79483      8.35852      4.58098        -0.000307     -0.000155     -0.000501
      2.24534      1.58820      1.86845        -0.000346      0.000758     -0.000792
      2.41290      4.14985      1.22858         0.001107      0.000918     -0.002599
      9.38468      6.12986     10.16545         0.000154      0.000020     -0.001147
      4.75945      3.03151      1.82447        -0.000082      0.000158     -0.000457
      2.17104      4.10404      8.23446        -0.000855      0.000041     -0.000937
      5.80401      3.86297      5.57630         0.000437     -0.000602     -0.001387
      5.78704      8.70964      7.12261         0.000596      0.000259     -0.000131
      6.12123      6.45409      4.69826        -0.000055      0.000615     -0.001785
      3.58028      5.05603      4.71119        -0.000983     -0.000038     -0.000969
      7.41269      4.92446      1.97989        -0.000084     -0.000452     -0.001675
      4.47767      0.44236      0.96948        -0.000786      0.000490     -0.000924
      5.49896      9.07032     10.09516         0.000136      0.000171     -0.000813
      9.60986      6.72889      2.00320        -0.000185      0.000483     -0.000332
      7.23435      2.36088      2.23070        -0.000209      0.000684     -0.000429
      8.58426      5.80068      4.33573         0.000227      0.000094     -0.000240
      3.51201      2.30857      4.33358        -0.000249      0.000135     -0.001395
      4.80672      5.79659      2.21695         0.001120      0.000936     -0.000468
     10.02242      9.65844      8.60869         0.000931     -0.001221      0.009807
      5.55236      5.04951      8.57808         0.000756     -0.004201      0.005297
      8.20101      5.76750      8.60784         0.001000      0.000272      0.000446
      3.41576      2.40696      0.46461         0.000389     -0.000103      0.000029
      7.23505      2.26673      5.98250        -0.001209      0.001203      0.001031
      3.95168      2.79810      8.58138         0.000127      0.000085     -0.000268
      8.57031      5.76932      0.59170        -0.000020      0.000035      0.000363
      4.78894      5.87973      6.08539        -0.001002      0.000279      0.000087
 -----------------------------------------------------------------------------------
    total drift:                               -0.003029      0.003314     -0.006162
```

Strain 5 reversed is ε₅ = −1.5%.

```
point 1
DAV:  19    -0.357418617581E+03   -0.11966E-05   -0.10396E-05  3392   0.236E-02
   1 F= -.35741862E+03 E0= -.35741862E+03  d E =-.222461E-22
  in kB      -2.67289    -2.89471    -2.95911     0.22817     2.60034     6.55439
  largest force 267.2 meV/Å
point 2
DAV:  19    -0.357432770556E+03    0.13920E-05   -0.31558E-06  2664   0.234E-02
   1 F= -.35743277E+03 E0= -.35743277E+03  d E =-.129291E-11
  in kB      -2.61400    -2.71801    -2.97726     0.19407     0.32799     1.14381
  largest force 24.7 meV/Å
point 3
DAV:  13    -0.357432844503E+03   -0.11313E-05   -0.10769E-05  3248   0.337E-02
   1 F= -.35743284E+03 E0= -.35743284E+03  d E =-.168794E-27
  in kB      -2.66362    -2.86698    -2.99609     0.22085     0.04783     0.65905
  largest force 25.7 meV/Å
point 4
DAV:  13    -0.357433019189E+03    0.14764E-05   -0.96862E-06  3416   0.356E-02
   1 F= -.35743302E+03 E0= -.35743302E+03  d E =-.157390E-26
  in kB      -2.70610    -2.86907    -3.20585     0.23750    -0.01278     0.73717
  largest force 26.3 meV/Å
point 5
DAV:  19    -0.357431040868E+03   -0.83107E-06   -0.64139E-06  3320   0.256E-02
   1 F= -.35743104E+03 E0= -.35743104E+03  d E =-.155619E-26
  in kB      -2.37783    -2.52084    -4.18376     0.35668     0.10463     0.92651
  largest force 51.6 meV/Å
point 6
DAV:  18    -0.357433018310E+03   -0.83513E-07   -0.23622E-06  2576   0.167E-02
   1 F= -.35743302E+03 E0= -.35743302E+03  d E =-.320505E-25
  in kB      -2.56136    -2.71609    -3.28240     0.32014     0.16563     0.92825
  largest force 63.1 meV/Å
point 7
DAV:  14    -0.357433075483E+03   -0.89144E-06   -0.12647E-05  3600   0.296E-02
   1 F= -.35743308E+03 E0= -.35743308E+03  d E =-.131539E-25
  in kB      -2.73267    -2.90941    -3.25266     0.29229     0.22343     1.00623
  largest force 107.4 meV/Å
point 8
DAV:  14    -0.357432977800E+03    0.19863E-07   -0.25100E-06  2656   0.226E-02
   1 F= -.35743298E+03 E0= -.35743298E+03  d E =-.899294E-25
  in kB      -2.70965    -2.93229    -3.36270     0.37622     0.07016     0.84486
  largest force 15.3 meV/Å
point 9
DAV:  14    -0.357433050318E+03   -0.41049E-06   -0.45457E-06  2776   0.261E-02
   1 F= -.35743305E+03 E0= -.35743305E+03  d E =-.359081E-25
  in kB      -2.62306    -2.84678    -3.27779     0.29342     0.19107     0.96207
  largest force 23.1 meV/Å
point 10
DAV:  14    -0.357433058678E+03   -0.87588E-07   -0.10262E-06  2152   0.160E-02
   1 F= -.35743306E+03 E0= -.35743306E+03  d E =-.197487E-25
  in kB      -2.61951    -2.83593    -3.33018     0.27404     0.13061     0.89482
  largest force 29.9 meV/Å
point 11
DAV:  14    -0.357433020270E+03    0.10536E-06   -0.90509E-07  2072   0.219E-02
   1 F= -.35743302E+03 E0= -.35743302E+03  d E =-.188868E-25
  in kB      -2.71546    -2.90586    -3.32129     0.29120    -0.00370     0.75902
  largest force 12.9 meV/Å
point 12
DAV:  14    -0.357433113137E+03    0.18759E-06   -0.85692E-07  2168   0.257E-02
   1 F= -.35743311E+03 E0= -.35743311E+03  d E =-.119199E-24
  in kB      -2.65950    -2.85314    -3.25272     0.31459     0.15175     0.94462
  largest force 15.5 meV/Å
point 13
DAV:  14    -0.357433088895E+03    0.19703E-07   -0.67634E-07  2024   0.168E-02
   1 F= -.35743309E+03 E0= -.35743309E+03  d E =-.296068E-25
  in kB      -2.69413    -2.94948    -3.29547     0.37204     0.15055     0.96060
  largest force 4.8 meV/Å
point 14
DAV:  14    -0.357433118004E+03   -0.37719E-07   -0.50893E-07  2000   0.137E-02
   1 F= -.35743312E+03 E0= -.35743312E+03  d E =-.196882E-25
  in kB      -2.71607    -2.94089    -3.33730     0.31920     0.09002     0.87838
  largest force 7.6 meV/Å
point 15
DAV:  16    -0.357427737527E+03   -0.99061E-06   -0.44442E-06  2480   0.249E-02
   1 F= -.35742774E+03 E0= -.35742774E+03  d E =-.168502E-27
  in kB      -3.07395    -3.02851    -3.96178    -0.23330    -0.46996     0.08686
  largest force 77.6 meV/Å
point 16
DAV:  16    -0.357433098878E+03   -0.58246E-06   -0.10717E-05  3768   0.304E-02
   1 F= -.35743310E+03 E0= -.35743310E+03  d E =-.379344E-25
  in kB      -2.92681    -3.12809    -3.51984     0.30639     0.02978     0.77926
  largest force 32.9 meV/Å
point 17
DAV:  14    -0.357433080645E+03   -0.22721E-06   -0.45217E-07  2000   0.127E-02
   1 F= -.35743308E+03 E0= -.35743308E+03  d E =-.576502E-25
  in kB      -2.73756    -2.91754    -3.32310     0.28918     0.06449     0.79393
  largest force 17.9 meV/Å
point 18
DAV:  14    -0.357433147430E+03   -0.97207E-07   -0.68150E-07  2024   0.151E-02
   1 F= -.35743315E+03 E0= -.35743315E+03  d E =-.469465E-25
  in kB      -2.74397    -2.96917    -3.33172     0.34046     0.10886     0.87359
  largest force 13.5 meV/Å
point 19
DAV:  14    -0.357433089144E+03   -0.69558E-08   -0.82452E-07  2000   0.184E-02
   1 F= -.35743309E+03 E0= -.35743309E+03  d E =-.443423E-25
  in kB      -2.71860    -2.97286    -3.31955     0.37387     0.14760     0.96015
  largest force 23.9 meV/Å
point 20
DAV:  14    -0.357433089560E+03    0.16444E-08   -0.11289E-07  1832   0.101E-02
   1 F= -.35743309E+03 E0= -.35743309E+03  d E =-.455716E-25
  in kB      -2.70721    -2.95993    -3.30649     0.37356     0.14866     0.96121
  largest force 12.5 meV/Å
```

The last point's cell, positions and forces are:

```
  volume of cell :      547.62
      direct lattice vectors                 reciprocal lattice vectors
     7.428952700  0.003456700 -0.047179700     0.134635086 -0.051683722  0.000403356
     2.664683700  6.941277900 -0.021919100    -0.000364358  0.144057725 -0.046817470
     1.293264600  3.451740300 10.610967300     0.000597877  0.000067778  0.094147197

 POSITION                                       TOTAL-FORCE (eV/Angst)
 -----------------------------------------------------------------------------------
      7.54957      7.84746      8.84626        -0.000669      0.000552      0.000526
      3.71908      7.63756      5.23494         0.000468      0.001380     -0.001793
      9.03616      6.52408      6.91730        -0.002005      0.000261      0.001600
      8.22751      3.26057      4.49380        -0.000909     -0.000452      0.001529
      8.70553      8.39538      4.44581        -0.000916     -0.001288     -0.000978
      2.21801      1.56462      1.80958         0.000042      0.000332     -0.001634
      2.42397      4.13748      1.18400         0.000705     -0.001281     -0.000279
      9.27463      6.13526     10.03875         0.001967      0.001201      0.001818
      4.74134      2.98143      1.76691         0.001067      0.000675      0.002239
      2.04976      4.12504      8.18955        -0.000118      0.001356      0.000120
      5.74988      3.90354      5.48574         0.000416     -0.000151      0.001654
      5.65693      8.72149      7.01393        -0.003744     -0.002754     -0.001376
      6.04087      6.49276      4.61699        -0.001162     -0.000595      0.000880
      3.51137      5.07379      4.63214        -0.001048     -0.000817     -0.001724
      7.40056      4.87631      1.85698         0.000704     -0.000642     -0.003646
      4.42505      0.38566      0.89377         0.000134     -0.002980     -0.002420
      5.35825      9.07494      9.98016         0.000084      0.000198     -0.002384
      9.57438      6.70166      1.88692        -0.000434      0.000128      0.002712
      7.21434      2.32387      2.14115        -0.000134     -0.000573     -0.000817
      8.50661      5.82961      4.22350        -0.000517     -0.000253      0.000036
      3.43082      2.33594      4.27217        -0.000627     -0.000286      0.000733
      4.78642      5.76126      2.13261         0.001302     -0.000766      0.000187
      9.93990      9.66549      8.47637        -0.006828     -0.003738      0.001376
      5.43141      5.04251      8.50364         0.008969      0.006069      0.006168
      8.07480      5.77513      8.49111         0.000097      0.000475     -0.001764
      3.38830      2.38099      0.40385        -0.002414      0.000891     -0.000742
      7.16165      2.28891      5.88460         0.002296     -0.000198     -0.003233
      3.82734      2.79954      8.51758         0.001556      0.000616      0.000254
      8.53997      5.74249      0.46945         0.002014      0.000958      0.001408
      4.71807      5.90198      6.00576        -0.000297      0.001682     -0.000451
 -----------------------------------------------------------------------------------
    total drift:                                0.006007     -0.004251      0.001776
```

Strain 6 is ε₆ = 1.5%.

```
point 1
DAV:  19    -0.357421212428E+03   -0.10158E-05   -0.10465E-05  3584   0.232E-02
   1 F= -.35742121E+03 E0= -.35742121E+03  d E =-.462350E-23
  in kB      -1.62793    -1.36587    -5.50879    -5.66362    -0.06649     0.04491
  largest force 106.5 meV/Å
point 2
DAV:  18    -0.357427754537E+03   -0.30002E-06   -0.51496E-06  2992   0.235E-02
   1 F= -.35742775E+03 E0= -.35742775E+03  d E =-.235360E-16
  in kB      -1.44029    -2.69856    -3.54639    -2.13373    -0.16156     0.02354
  largest force 37.6 meV/Å
point 3
DAV:  18    -0.357428778515E+03    0.84450E-06   -0.38621E-06  2744   0.236E-02
   1 F= -.35742878E+03 E0= -.35742878E+03  d E =-.320629E-14
  in kB      -1.04706    -2.38155    -3.19477    -2.11251     0.00211     0.05381
  largest force 29.6 meV/Å
point 4
DAV:  12    -0.357429630788E+03   -0.57102E-07   -0.76222E-06  3680   0.324E-02
   1 F= -.35742963E+03 E0= -.35742963E+03  d E =-.233319E-12
  in kB      -1.09507    -2.31474    -3.53265    -2.51118    -0.09052    -0.00247
  largest force 10.3 meV/Å
point 5
DAV:  14    -0.357429598680E+03    0.49525E-06   -0.17117E-06  2400   0.200E-02
   1 F= -.35742960E+03 E0= -.35742960E+03  d E =-.404044E-12
  in kB      -1.10732    -2.24762    -3.63617    -2.64245    -0.10381    -0.01376
  largest force 17.1 meV/Å
point 6
DAV:  14    -0.357429930182E+03    0.44973E-06   -0.32582E-06  2920   0.250E-02
   1 F= -.35742993E+03 E0= -.35742993E+03  d E =-.610905E-12
  in kB      -1.12996    -2.37313    -3.54181    -2.29931    -0.09110    -0.01910
  largest force 21.4 meV/Å
point 7
DAV:  29    -0.357416802248E+03   -0.34692E-06   -0.10379E-06  2048   0.237E-02
   1 F= -.35741680E+03 E0= -.35741680E+03  d E =-.284800E-13
  in kB      -1.08795    -2.96167    -3.60737     0.02378    -0.02293    -0.04933
  largest force 98.2 meV/Å
point 8
DAV:  24    -0.357429488347E+03   -0.88990E-06   -0.11252E-05  3336   0.297E-02
   1 F= -.35742949E+03 E0= -.35742949E+03  d E =-.121401E-25
  in kB      -1.28028    -2.67031    -3.50620    -1.71359    -0.03419    -0.02426
  largest force 46.9 meV/Å
point 9
DAV:  15    -0.357429941482E+03   -0.10117E-05   -0.10467E-05  3520   0.287E-02
   1 F= -.35742994E+03 E0= -.35742994E+03  d E =-.414571E-24
  in kB      -1.04801    -2.32548    -3.47470    -2.17829    -0.06743    -0.02791
  largest force 34.4 meV/Å
point 10
DAV:  14    -0.357430029916E+03   -0.45002E-07   -0.65516E-07  2112   0.164E-02
   1 F= -.35743003E+03 E0= -.35743003E+03  d E =-.238509E-23
  in kB      -1.13766    -2.42400    -3.51824    -2.18793    -0.10116    -0.02428
  largest force 5.8 meV/Å
point 11
DAV:  14    -0.357429876356E+03   -0.12189E-06   -0.13160E-06  2288   0.194E-02
   1 F= -.35742988E+03 E0= -.35742988E+03  d E =-.619905E-23
  in kB      -1.29117    -2.66959    -3.57218    -2.12865    -0.15143    -0.01364
  largest force 11.8 meV/Å
point 12
DAV:  14    -0.357430054676E+03    0.61169E-06   -0.91281E-07  2120   0.174E-02
   1 F= -.35743005E+03 E0= -.35743005E+03  d E =-.164629E-21
  in kB      -1.17666    -2.49618    -3.51565    -2.19629    -0.12404    -0.03390
  largest force 12.0 meV/Å
point 13
DAV:  14    -0.357429972457E+03   -0.48596E-07   -0.75308E-07  2024   0.182E-02
   1 F= -.35742997E+03 E0= -.35742997E+03  d E =-.738818E-21
  in kB      -1.18156    -2.51525    -3.45172    -2.25462    -0.15083    -0.04103
  largest force 7.9 meV/Å
point 14
DAV:  14    -0.357429735856E+03    0.10555E-06   -0.98955E-07  2232   0.228E-02
   1 F= -.35742974E+03 E0= -.35742974E+03  d E =-.199746E-20
  in kB      -1.24704    -2.58049    -3.40842    -2.28134    -0.17316    -0.04398
  largest force 19.7 meV/Å
point 15
DAV:  18    -0.357429954214E+03   -0.55898E-06   -0.27429E-06  2648   0.259E-02
   1 F= -.35742995E+03 E0= -.35742995E+03  d E =-.754610E-20
  in kB      -1.24575    -2.55234    -3.48778    -2.23367    -0.13055    -0.02724
  largest force 49.6 meV/Å
point 16
DAV:  14    -0.357429988220E+03   -0.18509E-06   -0.10580E-06  2080   0.152E-02
   1 F= -.35742999E+03 E0= -.35742999E+03  d E =-.371008E-19
  in kB      -1.23338    -2.52937    -3.50118    -2.21587    -0.13635    -0.03512
  largest force 7.5 meV/Å
point 17
DAV:  14    -0.357429995776E+03    0.25473E-07   -0.60600E-07  2000   0.148E-02
   1 F= -.35743000E+03 E0= -.35743000E+03  d E =-.612734E-19
  in kB      -1.19299    -2.50265    -3.48018    -2.21828    -0.10200    -0.03756
  largest force 21.6 meV/Å
point 18
DAV:  14    -0.357430000348E+03   -0.85420E-08   -0.63787E-07  2000   0.159E-02
   1 F= -.35743000E+03 E0= -.35743000E+03  d E =-.195307E-18
  in kB      -1.15263    -2.46858    -3.47212    -2.24605    -0.10765    -0.04607
  largest force 10.6 meV/Å
point 19
DAV:  14    -0.357430031632E+03    0.42948E-06   -0.69006E-07  2144   0.168E-02
   1 F= -.35743003E+03 E0= -.35743003E+03  d E =-.438932E-18
  in kB      -1.13239    -2.42241    -3.51421    -2.18650    -0.09955    -0.02342
  largest force 21.4 meV/Å
point 20
DAV:  14    -0.357430030172E+03   -0.12660E-07   -0.16189E-07  1976   0.658E-03
   1 F= -.35743003E+03 E0= -.35743003E+03  d E =-.726062E-18
  in kB      -1.12803    -2.41457    -3.50728    -2.18929    -0.10099    -0.02275
  largest force 11.3 meV/Å
```

The last point's cell, positions and forces are:

```
  volume of cell :      547.62
      direct lattice vectors                 reciprocal lattice vectors
     7.429042600  0.059174300  0.008537900     0.135027285 -0.052696428 -0.000606408
     2.716728800  6.961262900 -0.001934100    -0.001093721  0.144065928 -0.046814737
     1.398812200  3.462037200 10.621264200    -0.000108741  0.000068594  0.094142714

 POSITION                                       TOTAL-FORCE (eV/Angst)
 -----------------------------------------------------------------------------------
      7.68743      7.91275      8.95656        -0.001735      0.001243      0.001983
      3.84413      7.67306      5.25885        -0.000332     -0.000072      0.001563
      9.14451      6.61707      6.98279        -0.000289      0.001813      0.001008
      8.26164      3.32040      4.55014         0.001633     -0.000557     -0.001490
      8.81682      8.43838      4.52124        -0.001502     -0.001779     -0.001094
      2.24118      1.60222      1.84727        -0.000949     -0.001860      0.001138
      2.46902      4.17092      1.21209        -0.000979     -0.001554     -0.001655
      9.39793      6.16717     10.09932         0.001088     -0.000394     -0.000157
      4.77097      3.01058      1.80057         0.000784     -0.000492      0.000149
      2.14734      4.14105      8.15128        -0.002552      0.000688     -0.001017
      5.76903      3.90815      5.53003         0.001644      0.000924      0.001449
      5.83508      8.74738      7.07644        -0.001619     -0.003475     -0.000014
      6.12285      6.49125      4.65030         0.001173      0.000497     -0.000364
      3.57539      5.10434      4.66847        -0.000995     -0.002350     -0.001038
      7.44949      4.94262      1.90251        -0.000255     -0.001798      0.001566
      4.41873      0.42125      0.93295         0.001217     -0.000182     -0.001683
      5.48546      9.16967     10.02971         0.000122      0.001126     -0.001193
      9.61842      6.79086      1.93963         0.001259     -0.000831      0.001547
      7.24032      2.39176      2.19710        -0.000759     -0.000961      0.000378
      8.58315      5.88057      4.26752        -0.000271     -0.000295      0.000116
      3.47776      2.34355      4.31191         0.002745      0.000437      0.001517
      4.83232      5.80531      2.16462         0.001456     -0.001886     -0.000966
     10.10112      9.74571      8.54162         0.001978      0.005758      0.001109
      5.54128      5.09821      8.54212        -0.000030      0.011289     -0.000467
      8.18542      5.84868      8.55132         0.001430      0.000462     -0.001708
      3.41746      2.40469      0.43902        -0.001483     -0.001328     -0.001423
      7.20914      2.32844      5.93909         0.000443     -0.001223     -0.000809
      3.92681      2.84326      8.54958        -0.002635      0.000600      0.001763
      8.59641      5.81543      0.52339         0.000157     -0.002395     -0.000104
      4.79482      5.91557      6.04143        -0.000744     -0.001407     -0.000105
 -----------------------------------------------------------------------------------
    total drift:                               -0.000781      0.005605     -0.003899
```

Strain 6 reversed is ε₆ = −1.5%.

```
point 1
DAV:  22    -0.357419074949E+03   -0.87109E-06   -0.63034E-06  2792   0.193E-02
   1 F= -.35741907E+03 E0= -.35741907E+03  d E =-.624462E-33
  in kB      -3.69111    -4.33726    -0.65962     6.00550    -0.02812    -0.11711
  largest force 110.4 meV/Å
point 2
DAV:  17    -0.357425794143E+03   -0.37850E-06   -0.78212E-06  3192   0.260E-02
   1 F= -.35742579E+03 E0= -.35742579E+03  d E =-.134409E-22
  in kB      -4.63936    -3.83387    -3.20074     2.82037    -0.05046    -0.21387
  largest force 35.1 meV/Å
point 3
DAV:  16    -0.357425791401E+03   -0.45100E-06   -0.81927E-06  3240   0.280E-02
   1 F= -.35742579E+03 E0= -.35742579E+03  d E =-.517336E-22
  in kB      -4.90859    -3.75592    -3.49479     1.98464     0.00517     0.03769
  largest force 39.5 meV/Å
point 4
DAV:  15    -0.357427280768E+03   -0.33256E-06   -0.63589E-06  3056   0.239E-02
   1 F= -.35742728E+03 E0= -.35742728E+03  d E =-.192213E-21
  in kB      -4.63906    -3.78266    -2.83011     2.77974     0.00526    -0.04368
  largest force 26.5 meV/Å
point 5
DAV:  18    -0.357426317512E+03   -0.69685E-06   -0.92211E-06  3328   0.546E-02
   1 F= -.35742632E+03 E0= -.35742632E+03  d E =-.310394E-19
  in kB      -4.25726    -3.65096    -2.77142     3.50454     0.04304    -0.09675
  largest force 45.9 meV/Å
point 6
DAV:  15    -0.357427406280E+03   -0.74592E-06   -0.75740E-06  3080   0.227E-02
   1 F= -.35742741E+03 E0= -.35742741E+03  d E =-.482073E-20
  in kB      -4.42125    -3.63522    -2.73510     2.90756     0.01573    -0.08778
  largest force 9.1 meV/Å
point 7
DAV:  15    -0.357426943774E+03   -0.40571E-06   -0.13144E-05  3688   0.384E-02
   1 F= -.35742694E+03 E0= -.35742694E+03  d E =-.898666E-19
  in kB      -4.43424    -3.60784    -2.80573     3.04040     0.02965    -0.05688
  largest force 32.6 meV/Å
point 8
DAV:  15    -0.357427405676E+03   -0.60922E-07   -0.61915E-06  3152   0.273E-02
   1 F= -.35742741E+03 E0= -.35742741E+03  d E =-.264233E-19
  in kB      -4.48243    -3.64693    -2.85364     2.90996     0.01706    -0.07271
  largest force 5.0 meV/Å
point 9
DAV:  14    -0.357427425563E+03    0.11065E-06   -0.84201E-07  2056   0.165E-02
   1 F= -.35742743E+03 E0= -.35742743E+03  d E =-.331752E-19
  in kB      -4.49803    -3.58342    -2.95796     2.80329     0.01145    -0.06405
  largest force 38.0 meV/Å
point 10
DAV:  14    -0.357426874037E+03   -0.29080E-06   -0.11752E-05  3720   0.337E-02
   1 F= -.35742687E+03 E0= -.35742687E+03  d E =-.478618E-20
  in kB      -4.55816    -3.42546    -3.29334     2.48632     0.01045    -0.04790
  largest force 79.9 meV/Å
point 11
DAV:  19    -0.357427410473E+03   -0.14222E-05   -0.12811E-05  2920   0.290E-02
   1 F= -.35742741E+03 E0= -.35742741E+03  d E =-.867014E-19
  in kB      -4.47829    -3.54656    -2.95727     2.76115     0.01384    -0.06692
  largest force 9.1 meV/Å
point 12
DAV:  16    -0.357427284007E+03   -0.93656E-06   -0.13523E-05  3296   0.297E-02
   1 F= -.35742728E+03 E0= -.35742728E+03  d E =-.412688E-19
  in kB      -4.43879    -3.46983    -2.95243     2.72046     0.01530    -0.05753
  largest force 29.8 meV/Å
point 13
DAV:  14    -0.357427428980E+03    0.39514E-06   -0.29864E-06  2488   0.176E-02
   1 F= -.35742743E+03 E0= -.35742743E+03  d E =-.615260E-18
  in kB      -4.47546    -3.56994    -2.92011     2.77663    -0.00238    -0.04226
  largest force 9.6 meV/Å
point 14
DAV:  14    -0.357427426472E+03    0.38731E-06   -0.83107E-07  2096   0.169E-02
   1 F= -.35742743E+03 E0= -.35742743E+03  d E =-.121681E-17
  in kB      -4.45311    -3.55313    -2.86840     2.78230     0.01717    -0.05573
  largest force 7.3 meV/Å
point 15
DAV:  14    -0.357427435536E+03    0.85114E-07   -0.93431E-07  2000   0.148E-02
   1 F= -.35742744E+03 E0= -.35742744E+03  d E =-.903786E-17
  in kB      -4.44682    -3.58990    -2.74881     2.87006     0.06395    -0.11310
  largest force 25.2 meV/Å
point 16
DAV:  14    -0.357427415143E+03   -0.18148E-06   -0.47999E-07  2048   0.143E-02
   1 F= -.35742742E+03 E0= -.35742742E+03  d E =-.184650E-16
  in kB      -4.43163    -3.52349    -2.82237     2.77760    -0.00988    -0.04664
  largest force 12.3 meV/Å
point 17
DAV:  14    -0.357427434505E+03   -0.84125E-07   -0.42709E-07  2000   0.127E-02
   1 F= -.35742743E+03 E0= -.35742743E+03  d E =-.141553E-15
  in kB      -4.39266    -3.49219    -2.77417     2.77068    -0.00027    -0.03917
  largest force 9.0 meV/Å
point 18
DAV:  14    -0.357427330567E+03    0.69122E-08   -0.11891E-06  2312   0.174E-02
   1 F= -.35742733E+03 E0= -.35742733E+03  d E =-.185297E-14
  in kB      -4.32732    -3.43602    -2.65918     2.78559     0.06365    -0.06970
  largest force 19.9 meV/Å
point 19
DAV:  14    -0.357427405487E+03    0.17376E-06   -0.13028E-06  2256   0.328E-02
   1 F= -.35742741E+03 E0= -.35742741E+03  d E =-.107138E-13
  in kB      -4.46486    -3.62409    -2.83686     2.90214     0.01287    -0.07619
  largest force 11.5 meV/Å
point 20
DAV:  14    -0.357427406240E+03   -0.16240E-07   -0.17886E-07  1976   0.769E-03
   1 F= -.35742741E+03 E0= -.35742741E+03  d E =-.109671E-13
  in kB      -4.45171    -3.61826    -2.82447     2.90835     0.01687    -0.07319
  largest force 8.2 meV/Å
```

The last point's cell, positions and forces are:

```
  volume of cell :      547.62
      direct lattice vectors                 reciprocal lattice vectors
     7.428990800 -0.052260900  0.008537900     0.134251985 -0.050676832 -0.000606407
     2.612609600  6.921292900 -0.001934100     0.001067265  0.144065729 -0.046814738
     1.347036000  3.441443400 10.621264200    -0.000107724  0.000066970  0.094142714

 POSITION                                       TOTAL-FORCE (eV/Angst)
 -----------------------------------------------------------------------------------
      7.55782      7.78154      8.81137        -0.000512     -0.000086     -0.001046
      3.70077      7.60218      5.26780         0.000176     -0.000272      0.001476
      9.09750      6.39579      6.97602         0.001380      0.000448     -0.001700
      8.25234      3.18690      4.53336         0.002332      0.000749     -0.000963
      8.67721      8.31691      4.50757        -0.000225     -0.001111     -0.001140
      2.22170      1.55183      1.82809        -0.000492     -0.000995      0.001192
      2.37654      4.11905      1.20277        -0.000021     -0.000520     -0.001581
      9.26250      6.10393     10.10526         0.000524      0.000498      0.000318
      4.73104      2.99424      1.79404         0.001615      0.000900      0.000950
      2.07654      4.08577      8.28483        -0.000384      0.000284      0.000739
      5.77349      3.85435      5.53845         0.000879     -0.000575      0.001102
      5.60506      8.68815      7.06116         0.000447     -0.001492     -0.000915
      6.03404      6.45416      4.66720         0.001828      0.000697     -0.000682
      3.51063      5.03267      4.67579        -0.000125     -0.001164     -0.001252
      7.36561      4.85230      1.93223        -0.000600     -0.001216      0.001283
      4.47940      0.39754      0.92601         0.000587     -0.000798     -0.000271
      5.38305      8.96578     10.04285         0.000698     -0.001822      0.001859
      9.56194      6.63981      1.95252         0.002263      0.000463      0.001476
      7.20812      2.28999      2.17549         0.000091      0.000224      0.000333
      8.50216      5.75375      4.29076        -0.000092     -0.000444     -0.000289
      3.45739      2.30587      4.29491        -0.000190     -0.001276      0.000017
      4.76143      5.75076      2.18491         0.000151     -0.000014      0.000030
      9.86900      9.57143      8.54423        -0.006053      0.005485     -0.000466
      5.45026      4.99480      8.53911        -0.001928     -0.000732     -0.001102
      8.09715      5.69369      8.54646         0.001258      0.000093      0.000213
      3.38835      2.38356      0.42867        -0.001859      0.002877     -0.001961
      7.18025      2.23319      5.92809        -0.000217     -0.001858      0.001472
      3.85750      2.75369      8.54792         0.001486      0.000384     -0.000553
      8.51506      5.69380      0.53821        -0.001412     -0.000600     -0.000971
      4.70231      5.87574      6.05281        -0.001604      0.001875      0.002433
 -----------------------------------------------------------------------------------
    total drift:                               -0.007328      0.006618     -0.002418
```

### From the stresses to their changes

With a finite basis, VASP's normal stresses carry an offset, which its energies don't, and which falls as one over the volume. It can be read from any strain that changes the volume, provided that both its cells settled and stayed in the same state. Between the two signs, Simpson's rule gives the work per volume as (σ₊ + 4σ₀ + σ₋)·ε/3, and the excess of that over the rise in energy per volume, divided by the change in relative volume, is the offset.

| strain | work (MPa) | rise in energy (MPa) | change in relative volume | offset (GPa) |
| --- | --- | --- | --- | --- |
| 1 | 5.37 | -0.69 | 0.020 | 0.303 |
| 2 | 5.74 | -0.21 | 0.020 | 0.297 |
| 3 | 6.22 | 0.19 | 0.020 | 0.302 |

Their median, 0.302 GPa, times the unstrained volume over the cell's own, is taken off every normal stress from here on. The values span 0.005 GPa. That leaves the unstrained cell with a stress of -0.024 -0.003 0.013 0.005 0.004 -0.023 GPa.

Strain 1. Less the offset, the relaxed stress is 0.605 0.193 0.168 0.002 0.011 -0.141 GPa, and the opposite strain's -0.709 -0.217 -0.156 0.008 0.000 0.088. Half their difference is 0.657 0.205 0.162 -0.003 0.006 -0.114 GPa. From the first points, with the atoms clamped, it is 1.053 0.418 0.475 -0.006 -0.002 -0.066 GPa. The atoms relaxed away from where the strain put them. Taking half the difference between the two signs, the root mean square and the largest shift of each element are, in mÅ: F 21.4 and 45.9; K 11.4 and 12.7; Rb 7.5 and 7.6; Ag 20.8 and 23.3; Sn 10.2 and 17.0.

Strain 2. Less the offset, the relaxed stress is 0.178 0.722 0.139 0.000 0.012 -0.068 GPa, and the opposite strain's -0.232 -0.798 -0.143 0.007 -0.005 0.018. Half their difference is 0.205 0.760 0.141 -0.004 0.008 -0.043 GPa. From the first points, with the atoms clamped, it is 0.418 1.166 0.349 0.005 0.002 -0.097 GPa. The atoms relaxed away from where the strain put them. Taking half the difference between the two signs, the root mean square and the largest shift of each element are, in mÅ: F 37.4 and 80.9; K 12.3 and 13.0; Rb 6.0 and 7.0; Ag 30.9 and 31.9; Sn 9.8 and 12.5.

Strain 3. Less the offset, the relaxed stress is 0.141 0.134 0.543 0.000 0.000 -0.010 GPa, and the opposite strain's -0.195 -0.152 -0.540 0.011 0.012 -0.049. Half their difference is 0.168 0.143 0.542 -0.006 -0.006 0.019 GPa. From the first points, with the atoms clamped, it is 0.477 0.351 1.278 -0.005 0.000 0.164 GPa. The atoms relaxed away from where the strain put them. Taking half the difference between the two signs, the root mean square and the largest shift of each element are, in mÅ: F 23.6 and 42.5; K 18.0 and 19.3; Rb 7.7 and 9.3; Ag 45.1 and 56.5; Sn 14.8 and 20.1.

Strain 4. Less the offset, the relaxed stress is -0.022 -0.003 0.004 0.085 0.019 -0.014 GPa, and the opposite strain's -0.009 0.011 0.011 -0.081 -0.013 -0.029. Half their difference is -0.007 -0.007 -0.003 0.083 0.016 0.008 GPa. From the first points, with the atoms clamped, it is -0.009 0.007 -0.008 0.463 0.265 0.002 GPa. The atoms relaxed away from where the strain put them. Taking half the difference between the two signs, the root mean square and the largest shift of each element are, in mÅ: F 19.5 and 33.3; K 20.2 and 20.7; Rb 21.2 and 22.0; Ag 5.6 and 5.8; Sn 8.0 and 10.3.

Strain 5. Less the offset, the relaxed stress is -0.012 0.013 -0.001 0.021 0.095 -0.027 GPa, and the opposite strain's -0.031 -0.006 0.029 -0.015 -0.096 -0.037. Half their difference is 0.009 0.009 -0.015 0.018 0.095 0.005 GPa. From the first points, with the atoms clamped, it is -0.005 0.000 -0.002 0.265 0.659 -0.008 GPa. The atoms relaxed away from where the strain put them. Taking half the difference between the two signs, the root mean square and the largest shift of each element are, in mÅ: F 21.1 and 34.6; K 19.9 and 21.7; Rb 18.3 and 19.7; Ag 18.0 and 24.7; Sn 13.5 and 17.7.

Strain 6. Less the offset, the relaxed stress is -0.189 -0.060 0.049 0.010 0.002 0.219 GPa, and the opposite strain's 0.144 0.060 -0.019 -0.002 0.007 -0.291. Half their difference is -0.166 -0.060 0.034 0.006 -0.003 0.255 GPa. From the first points, with the atoms clamped, it is -0.103 -0.149 0.242 0.002 -0.008 0.583 GPa. The atoms relaxed away from where the strain put them. Taking half the difference between the two signs, the root mean square and the largest shift of each element are, in mÅ: F 39.4 and 73.3; K 11.7 and 12.1; Rb 14.5 and 15.5; Ag 33.4 and 45.3; Sn 15.3 and 20.8.

### Checks

The energies give a second estimate of each strain's stiffness, ε·Cε/|ε|², which owes nothing to the stresses. It can be much noisier, since the number of plane waves changes in steps with the cell, and so is only a check against gross errors. The sag is the work done on a cell, by the trapezoid rule, less its rise in energy, as a mean over the two signs. It is near zero if the response is linear, and large if the atoms or electrons fell into another state.

| strain | stiffness from the stresses (GPa) | from the energies (GPa) | mean sag (meV/atom) | largest shift of an atom (mÅ) | largest stress that the fit misses (GPa) |
| --- | --- | --- | --- | --- | --- |
| 1 | 65.7 | 66.3 | -0.003 | 46.2 | 0.003 |
| 2 | 76.0 | 77.1 | -0.006 | 89.2 | 0.002 |
| 3 | 54.2 | 53.1 | 0.006 | 69.9 | 0.003 |
| 4 | 5.5 | 5.0 | 0.006 | 33.8 | 0.001 |
| 5 | 6.4 | 5.9 | 0.006 | 35.0 | 0.004 |
| 6 | 17.0 | 16.6 | 0.005 | 75.2 | 0.004 |

To test the k-mesh, strain 1's relaxed cells were calculated again on a 4×4×3 mesh, without relaxing further. Less the offset, the stress came out, in GPa, as:

```
strain 1          0.6062 0.1941 0.1668 0.0021 0.0116 -0.1401
strain 1 reversed -0.7078 -0.2149 -0.1572 0.0075 0.0006 0.0882
```

Divided by the strain's smallest component, 1%, the change in half their difference moves a constant by at most 0.05 GPa.

To test the strain's size, strain 6 was repeated at half of it.

For ε₆ = 0.75%, the points were:

```
point 1
DAV:  22    -0.357431955532E+03   -0.12022E-05   -0.13822E-05  3008   0.289E-02
   1 F= -.35743196E+03 E0= -.35743196E+03  d E =-.592156E-38
  in kB      -2.29131    -2.27496    -4.40749    -2.69572    -0.05375     0.00462
  largest force 54.5 meV/Å
point 2
DAV:  15    -0.357433605583E+03   -0.11853E-07   -0.33586E-06  2640   0.267E-02
   1 F= -.35743361E+03 E0= -.35743361E+03  d E =-.745642E-28
  in kB      -1.92728    -2.65818    -3.09139    -0.95086    -0.08798     0.00853
  largest force 41.1 meV/Å
point 3
DAV:  27    -0.357406818447E+03   -0.97755E-06   -0.27063E-06  2616   0.219E-02
   1 F= -.35740682E+03 E0= -.35740682E+03  d E =-.275538E-19
  in kB      -1.55598    -4.65564    -1.78097     4.34213    -0.29957    -0.23302
  largest force 140.6 meV/Å
point 4
DAV:  50    -0.357433195455E+03   -0.71807E-06   -0.19218E-06  2488   0.204E-02
   1 F= -.35743320E+03 E0= -.35743320E+03  d E =-.217053E-22
  in kB      -2.20897    -3.29304    -3.15208    -0.13040    -0.02578     0.03139
  largest force 180.1 meV/Å
point 5
DAV:  14    -0.357433675172E+03   -0.88187E-06   -0.47470E-06  3184   0.273E-02
   1 F= -.35743368E+03 E0= -.35743368E+03  d E =-.261320E-21
  in kB      -1.89071    -2.74910    -3.03441    -0.76055    -0.06373     0.01305
  largest force 25.0 meV/Å
point 6
DAV:  14    -0.357433781091E+03    0.45011E-06   -0.56304E-06  3192   0.216E-02
   1 F= -.35743378E+03 E0= -.35743378E+03  d E =-.354909E-21
  in kB      -1.72497    -2.64807    -2.99154    -0.61677    -0.03420    -0.01483
  largest force 28.2 meV/Å
point 7
DAV:  14    -0.357433676767E+03   -0.14129E-05   -0.12742E-05  4728   0.300E-02
   1 F= -.35743368E+03 E0= -.35743368E+03  d E =-.340765E-22
  in kB      -2.10424    -2.78643    -3.28787    -0.59336    -0.12897    -0.05651
  largest force 30.1 meV/Å
point 8
DAV:  14    -0.357434036354E+03   -0.38099E-06   -0.27303E-06  2480   0.205E-02
   1 F= -.35743404E+03 E0= -.35743404E+03  d E =-.523434E-21
  in kB      -1.97732    -2.77741    -3.26792    -0.87030    -0.04180    -0.01393
  largest force 13.1 meV/Å
point 9
DAV:  14    -0.357434128363E+03   -0.32305E-07   -0.98492E-07  2144   0.184E-02
   1 F= -.35743413E+03 E0= -.35743413E+03  d E =-.158550E-21
  in kB      -2.15613    -2.80797    -3.50323    -1.10760    -0.07785    -0.01857
  largest force 13.3 meV/Å
point 10
DAV:  14    -0.357433743426E+03   -0.45788E-07   -0.11783E-06  2288   0.165E-02
   1 F= -.35743374E+03 E0= -.35743374E+03  d E =-.477112E-22
  in kB      -2.32972    -2.85103    -3.70650    -1.32310    -0.10763    -0.01780
  largest force 19.1 meV/Å
point 11
DAV:  14    -0.357434156909E+03   -0.15192E-07   -0.10804E-06  2168   0.178E-02
   1 F= -.35743416E+03 E0= -.35743416E+03  d E =-.307143E-21
  in kB      -2.07660    -2.75347    -3.39140    -1.08048    -0.07933    -0.01985
  largest force 33.5 meV/Å
point 12
DAV:  14    -0.357434185611E+03   -0.11205E-06   -0.57482E-07  2000   0.150E-02
   1 F= -.35743419E+03 E0= -.35743419E+03  d E =-.110966E-20
  in kB      -2.04656    -2.78306    -3.37112    -1.02310    -0.06396    -0.02587
  largest force 11.3 meV/Å
point 13
DAV:  14    -0.357434216902E+03    0.84867E-07   -0.66272E-07  2192   0.167E-02
   1 F= -.35743422E+03 E0= -.35743422E+03  d E =-.152159E-20
  in kB      -1.97417    -2.73677    -3.30973    -0.96102    -0.07636    -0.04636
  largest force 10.9 meV/Å
point 14
DAV:  14    -0.357433962354E+03   -0.46426E-06   -0.25477E-06  2744   0.184E-02
   1 F= -.35743396E+03 E0= -.35743396E+03  d E =-.507174E-22
  in kB      -1.86787    -2.66678    -3.22269    -0.92120    -0.07457    -0.06389
  largest force 17.1 meV/Å
point 15
DAV:  14    -0.357434209291E+03   -0.39610E-07   -0.74939E-07  2192   0.203E-02
   1 F= -.35743421E+03 E0= -.35743421E+03  d E =-.765034E-21
  in kB      -1.98191    -2.75742    -3.32153    -0.95745    -0.07323    -0.04407
  largest force 12.7 meV/Å
point 16
DAV:  15    -0.357434146352E+03    0.44852E-06   -0.22980E-06  2464   0.205E-02
   1 F= -.35743415E+03 E0= -.35743415E+03  d E =-.193027E-21
  in kB      -1.93876    -2.72683    -3.32872    -0.95843    -0.06326    -0.03242
  largest force 18.4 meV/Å
point 17
DAV:  14    -0.357433981386E+03    0.16148E-06   -0.99378E-07  2240   0.190E-02
   1 F= -.35743398E+03 E0= -.35743398E+03  d E =-.884742E-22
  in kB      -2.02556    -2.75824    -3.45712    -1.00385    -0.04409     0.00487
  largest force 16.2 meV/Å
point 18
DAV:  14    -0.357434193675E+03    0.72585E-07   -0.74819E-07  2240   0.168E-02
   1 F= -.35743419E+03 E0= -.35743419E+03  d E =-.426604E-21
  in kB      -1.93600    -2.70727    -3.29576    -0.96993    -0.06836    -0.03707
  largest force 5.9 meV/Å
point 19
DAV:  14    -0.357434194082E+03   -0.17579E-07   -0.14103E-07  1880   0.553E-03
   1 F= -.35743419E+03 E0= -.35743419E+03  d E =-.424345E-21
  in kB      -1.94672    -2.71510    -3.29955    -0.97021    -0.06829    -0.03709
  largest force 4.0 meV/Å
```

For ε₆ = −0.75%, the points were:

```
point 1
DAV:  18    -0.357430839250E+03   -0.10316E-05   -0.12936E-05  3656   0.253E-02
   1 F= -.35743084E+03 E0= -.35743084E+03  d E =-.209852E-24
  in kB      -3.23559    -3.66508    -1.89515     3.14165    -0.03969    -0.08062
  largest force 55.0 meV/Å
point 2
DAV:  14    -0.357432553685E+03   -0.45660E-06   -0.58943E-06  3224   0.266E-02
   1 F= -.35743255E+03 E0= -.35743255E+03  d E =-.216991E-17
  in kB      -3.59951    -3.28615    -2.98703     1.54198    -0.03685    -0.10536
  largest force 25.2 meV/Å
point 3
DAV:  18    -0.357432100477E+03   -0.12256E-06   -0.32379E-06  2920   0.231E-02
   1 F= -.35743210E+03 E0= -.35743210E+03  d E =-.923941E-17
  in kB      -4.47602    -3.86445    -3.80337     0.86828    -0.03701     0.02760
  largest force 64.4 meV/Å
point 4
DAV:  18    -0.357432886429E+03   -0.96479E-08   -0.36108E-06  2648   0.187E-02
   1 F= -.35743289E+03 E0= -.35743289E+03  d E =-.103925E-15
  in kB      -3.72968    -3.38496    -3.09859     1.52258    -0.02616    -0.03546
  largest force 14.3 meV/Å
point 5
DAV:  14    -0.357432975754E+03   -0.22475E-07   -0.56425E-07  2048   0.151E-02
   1 F= -.35743298E+03 E0= -.35743298E+03  d E =-.182209E-15
  in kB      -3.71542    -3.41798    -2.92540     1.57351    -0.01471    -0.04590
  largest force 5.1 meV/Å
point 6
DAV:  14    -0.357432989272E+03   -0.10681E-06   -0.80059E-07  2056   0.166E-02
   1 F= -.35743299E+03 E0= -.35743299E+03  d E =-.368515E-15
  in kB      -3.73408    -3.41333    -2.92312     1.53976     0.00313    -0.04170
  largest force 25.3 meV/Å
point 7
DAV:  14    -0.357432982565E+03   -0.66721E-08   -0.68990E-07  2000   0.145E-02
   1 F= -.35743298E+03 E0= -.35743298E+03  d E =-.662718E-15
  in kB      -3.71686    -3.39837    -2.95628     1.54429    -0.00113    -0.04124
  largest force 7.0 meV/Å
point 8
DAV:  14    -0.357432976560E+03    0.15047E-07   -0.69235E-07  2000   0.129E-02
   1 F= -.35743298E+03 E0= -.35743298E+03  d E =-.188617E-14
  in kB      -3.66107    -3.33048    -2.88465     1.53067    -0.01505    -0.05338
  largest force 5.3 meV/Å
point 9
DAV:  14    -0.357432994046E+03   -0.13395E-07   -0.33396E-07  2000   0.118E-02
   1 F= -.35743299E+03 E0= -.35743299E+03  d E =-.662752E-14
  in kB      -3.64403    -3.28932    -2.90260     1.50011    -0.01353    -0.05467
  largest force 8.1 meV/Å
point 10
DAV:  14    -0.357432986096E+03   -0.93336E-07   -0.70089E-07  2000   0.164E-02
   1 F= -.35743299E+03 E0= -.35743299E+03  d E =-.117272E-13
  in kB      -3.63425    -3.26560    -2.88426     1.50340     0.00165    -0.04594
  largest force 14.9 meV/Å
point 11
DAV:  40    -0.357408206914E+03    0.98394E-06   -0.16621E-06  2152   0.229E-02
   1 F= -.35740821E+03 E0= -.35740821E+03  d E =-.217528E-16
  in kB      -4.26450    -3.33277    -3.56232     1.24951     0.47991     0.17182
  largest force 162.4 meV/Å
point 12
DAV:  41    -0.357432878885E+03   -0.49314E-06   -0.34212E-06  2184   0.223E-02
   1 F= -.35743288E+03 E0= -.35743288E+03  d E =-.330461E-12
  in kB      -3.08450    -2.76195    -2.31059     1.52566     0.03344    -0.04256
  largest force 11.5 meV/Å
point 13
DAV:  14    -0.357432975640E+03    0.47363E-06   -0.87157E-07  2032   0.154E-02
   1 F= -.35743298E+03 E0= -.35743298E+03  d E =-.726107E-12
  in kB      -3.65992    -3.29455    -2.87189     1.50537     0.00582    -0.04239
  largest force 6.0 meV/Å
point 14
DAV:  14    -0.357432981231E+03   -0.22839E-07   -0.38535E-07  2000   0.123E-02
   1 F= -.35743298E+03 E0= -.35743298E+03  d E =-.607968E-12
  in kB      -3.65493    -3.32700    -2.88821     1.50173     0.01706    -0.03888
  largest force 5.6 meV/Å
point 15
DAV:  14    -0.357432936464E+03   -0.12222E-06   -0.98557E-07  2000   0.191E-02
   1 F= -.35743294E+03 E0= -.35743294E+03  d E =-.393600E-12
  in kB      -3.69423    -3.40264    -2.95312     1.48656     0.03015    -0.04545
  largest force 24.0 meV/Å
point 16
DAV:  14    -0.357432981397E+03    0.13356E-06   -0.62353E-07  2000   0.163E-02
   1 F= -.35743298E+03 E0= -.35743298E+03  d E =-.599455E-12
  in kB      -3.69289    -3.33909    -2.96685     1.48152    -0.00160    -0.04745
  largest force 4.8 meV/Å
point 17
DAV:  14    -0.357432969078E+03   -0.84263E-07   -0.93406E-07  2024   0.180E-02
   1 F= -.35743297E+03 E0= -.35743297E+03  d E =-.837974E-12
  in kB      -3.66425    -3.32108    -2.93846     1.48855     0.00819    -0.02745
  largest force 25.8 meV/Å
point 18
DAV:  14    -0.357432997337E+03    0.21459E-06   -0.21616E-06  2264   0.213E-02
   1 F= -.35743300E+03 E0= -.35743300E+03  d E =-.119027E-11
  in kB      -3.65516    -3.26869    -2.94310     1.48021    -0.01139    -0.05317
  largest force 31.9 meV/Å
point 19
DAV:  14    -0.357432980996E+03    0.62617E-07   -0.91232E-07  2024   0.169E-02
   1 F= -.35743298E+03 E0= -.35743298E+03  d E =-.685702E-12
  in kB      -3.67142    -3.31855    -2.95229     1.48376     0.00150    -0.04146
  largest force 8.2 meV/Å
point 20
DAV:  14    -0.357432981593E+03   -0.47730E-08   -0.18261E-07  1832   0.846E-03
   1 F= -.35743298E+03 E0= -.35743298E+03  d E =-.703290E-12
  in kB      -3.68390    -3.33230    -2.96267     1.48415     0.00036    -0.04638
  largest force 4.5 meV/Å
```

Less the offset, the relaxed stress is -0.107 -0.030 0.028 0.007 0.004 0.097 GPa, and the opposite strain's 0.067 0.032 -0.005 0.000 0.005 -0.148. Half their difference is -0.087 -0.031 0.017 0.003 0.000 0.123 GPa. Doubled, that is -0.174 -0.062 0.034 0.007 -0.001 0.245 GPa, against the whole strain's -0.166 -0.060 0.034 0.006 -0.003 0.255. The difference has a part of 0.0032 GPa that is common to the three normal stresses, and at most 0.0094 GPa besides. The first is read as noise in the pressure, which any strain would have, and over a normal strain of 1% it is 0.32 GPa in a constant. The second holds noise as well as any curvature, and over the whole strain's smallest component, 1.5%, it is 0.63 GPa.

### The tensor

A least-squares fit of a tensor with the crystal's symmetry to all these stresses has 15 to spare. It leaves at most 0.39 GPa unexplained in a constant, and a standard deviation of 0.23 GPa. With the atoms relaxed it is, in GPa:

```
    65.7     20.5     16.5     -0.4      0.6    -11.2
    20.5     76.0     14.2     -0.4      0.7     -4.1
    16.5     14.2     54.2     -0.3     -0.9      2.2
    -0.4     -0.4     -0.3      5.5      1.1      0.5
     0.6      0.7     -0.9      1.1      6.4      0.1
   -11.2     -4.1      2.2      0.5      0.1     17.0
```

With the atoms clamped it is:

```
   105.3     41.8     47.6     -0.6     -0.3     -6.8
    41.8    116.6     35.0      0.5      0.1     -9.8
    47.6     35.0    127.8     -0.5     -0.1     16.2
    -0.6      0.5     -0.5     30.9     17.7      0.1
    -0.3      0.1     -0.1     17.7     43.9     -0.5
    -6.8     -9.8     16.2      0.1     -0.5     38.9
```

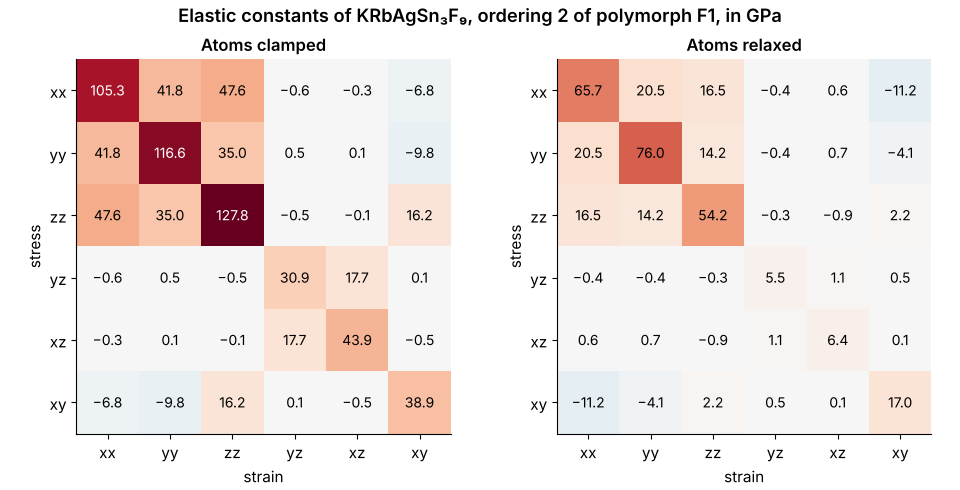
The elastic constants of ordering 2 of polymorph F1 in GPa, with the atoms carried along by the strain (left) and after they relax (right). The atoms' own relaxation lowers the six diagonal constants by 35 to 86%.

The error bar of a constant is taken as the root of the summed squares of the fit's scatter, the change with the mesh and the change with the size of the strain, which is √(0.23² + 0.05² + 0.63²) = 0.67 GPa. A constant with an index of 1, 2 or 3 also has the noise in the pressure, which makes √(0.67² + 0.32²) = 0.74 GPa. It covers those alone, as far as the runs here test them. It leaves out the cutoff, the Fourier grids, the limit on forces, the stress left in the unstrained cell, the functional's error and the effect of temperature.

A crystal is mechanically stable if every strain costs energy, which needs all six eigenvalues to be positive in Kelvin's form, where each shear's row and column is multiplied by √2. They are 9.4, 14.1, 24.3, 48.9, 53.0 and 103.8 GPa. It is mechanically stable, since the tensor's least eigenvalue is 9.4 GPa, for a strain in the proportions ε₄ = 1, ε₅ = −0.7. This tests uniform strains only. The atoms relax within each strained cell's own size and symmetry, so an unstable vibration need not show.

In 11 of the 15 cells, the unstrained one among them, the relaxation stopped above the limit on forces, at up to 14 meV/Å.

### A polycrystal's moduli

The compliance is the tensor's inverse. In 1/TPa it is:

```
   20.02    -3.60    -5.71     0.25    -2.51    13.05
   -3.60    14.77    -2.86     1.01    -1.85     1.54
   -5.71    -2.86    21.30     0.45     3.82    -7.20
    0.25     1.01     0.45   188.70   -33.59    -4.49
   -2.51    -1.85     3.82   -33.59   164.29    -2.56
   13.05     1.54    -7.20    -4.49    -2.56    68.86
```

Voigt's bound gives every grain the same strain. With A = C₁₁ + C₂₂ + C₃₃ = 195.9, B = C₁₂ + C₁₃ + C₂₃ = 51.2 and D = C₄₄ + C₅₅ + C₆₆ = 28.9 GPa, the bulk modulus is (A + 2B)/9 = 33.1 GPa and the shear modulus (A − B + 3D)/15 = 15.4 GPa. Reuss's bound gives every grain the same stress. The same sums of the compliance are A′ = 56.09, B′ = -12.18 and D′ = 421.85 per TPa, so the bulk modulus is 1/(A′ + 2B′) = 31.5 GPa and the shear modulus 15/(4A′ − 4B′ + 3D′) = 9.7 GPa.

Hill's means of the two bounds are K = 32.3 GPa and G = 12.6 GPa. Young's modulus is then 9KG/(3K + G) = 33.4 GPa, and Poisson's ratio (3K − 2G)/(6K + 2G) = 0.328. The universal index of anisotropy comes from the ratios of the bounds, as 5 × 15.419/9.749 + 33.145/31.511 − 6 = 2.96, where an isotropic solid has 0. The bounds are so far apart that the means are only a rough guide.

Pugh's ratio K/G is 2.57. The larger it is, the more easily the crystal shears for its resistance to compression.

### How it depends on direction

Written with four indices, C_ijkl is the entry of Voigt's matrix, and S_ijkl is that of the compliance above, halved for each of its two pairs of indices that is a shear. Along a unit vector n, Young's modulus is 1/(S_ijkl n_i n_j n_k n_l), and the linear compressibility, by which a pressure shortens that direction, is S_ijkk n_i n_j. The shear modulus and Poisson's ratio also depend on a second direction at right angles, so the table has their ranges. The squares of the three sound speeds are the eigenvalues of C_ijkl n_j n_l over the density. The directions are those of the conventional cell.

| direction | Young's modulus (GPa) | linear compressibility (1/TPa) | shear modulus (GPa) | Poisson's ratio | sound speeds (km/s) |
| --- | --- | --- | --- | --- | --- |
| [1 0 0] | 49.9 | 10.71 | 6.1 to 14.5 | 0.18 to 0.29 | 1.17, 1.78, 3.85 |
| [0 1 0] | 48.9 | 11.08 | 6.1 to 14.7 | 0.16 to 0.30 | 1.18, 1.78, 3.81 |
| [0 0 1] | 30.6 | 12.99 | 5.4 to 9.3 | 0.07 to 0.53 | 1.21, 1.59, 3.28 |
| [1 1 0] | 30.4 | 13.38 | 7.1 to 26.5 | 0.25 to 0.35 | 1.24, 2.40, 3.13 |
| [1 −1 0] | 57.4 | 5.63 | 4.7 to 26.5 | 0.02 to 0.65 | 1.01, 2.40, 4.10 |
| [1 0 1] | 22.3 | 12.86 | 7.4 to 15.3 | 0.09 to 0.62 | 1.60, 2.02, 3.01 |
| [1 0 −1] | 19.4 | 11.59 | 7.7 to 14.6 | 0.10 to 0.67 | 1.50, 2.18, 3.11 |
| [0 1 1] | 20.7 | 12.58 | 7.9 to 19.3 | 0.03 to 0.71 | 1.46, 2.20, 3.11 |
| [0 1 −1] | 32.1 | 12.10 | 5.5 to 8.4 | 0.11 to 0.50 | 1.20, 1.57, 3.32 |
| [1 1 1] | 23.2 | 13.46 | 10.2 to 12.5 | 0.15 to 0.54 | 1.74, 2.06, 3.00 |
| [1 1 −1] | 22.8 | 12.75 | 7.2 to 14.4 | 0.09 to 0.62 | 1.57, 1.98, 3.06 |
| [1 −1 1] | 18.4 | 10.35 | 8.2 to 16.9 | 0.14 to 0.67 | 1.54, 2.25, 3.08 |
| [1 −1 −1] | 16.3 | 10.35 | 10.7 to 25.5 | 0.13 to 0.70 | 1.83, 2.31, 3.16 |

Over all directions, given as Cartesian unit vectors, Young's modulus runs from 15.9 GPa along (-0.39, 0.59, 0.71) to 68.8 GPa along (0.92, -0.39, 0.01), and the linear compressibility runs from 5.52 per TPa along (-0.58, 0.81, -0.12) to 13.50 per TPa along (0.72, 0.58, 0.38). The shear modulus runs from 4.7 to 26.5 GPa, and Poisson's ratio from -0.02 to 0.77.

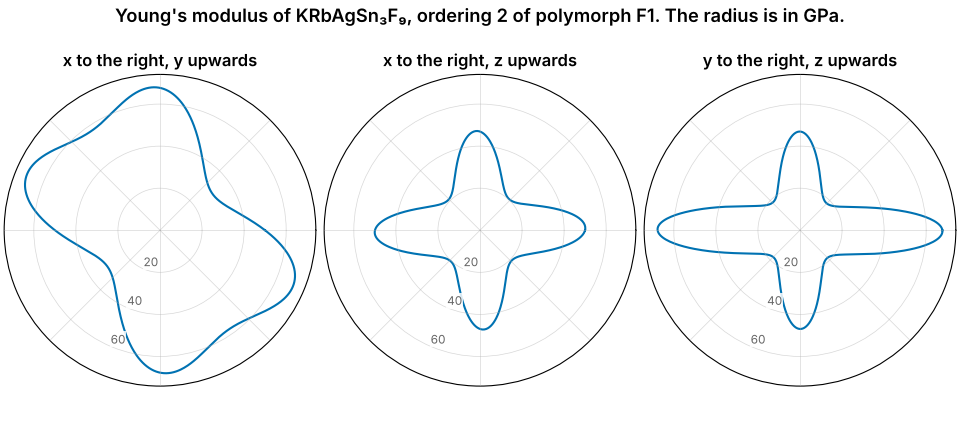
Young's modulus of ordering 2 of polymorph F1 along each direction in the three Cartesian planes. An isotropic solid would give three equal circles. Over all directions, in these planes or not, it runs from 15.9 to 68.8 GPa.

### Sound and the Debye temperature

With the standard atomic masses, the cell's 1519.10 u in 547.65 Å³ make a density ρ of 4.606 g/cm³. In a polycrystal the longitudinal speed is √((K + 4G/3)/ρ) = 3.265 km/s and the transverse √(G/ρ) = 1.653 km/s. With these as v_l and v_t, Debye's mean speed is v = [(2/v_t³ + 1/v_l³)/3]^(−1/3) = 1.853 km/s. Averaging the single crystal's own 1/v³ over directions gives 1.765 km/s instead. With 30 atoms in the cell, Debye's wave number is k_D = (6π² N/V)^(1/3) = 1.4803 per Å, and the Debye temperature is ħ k_D v/k_B = 210 K. It governs the lattice's heat capacity at low temperatures, and ignores the optical branches.

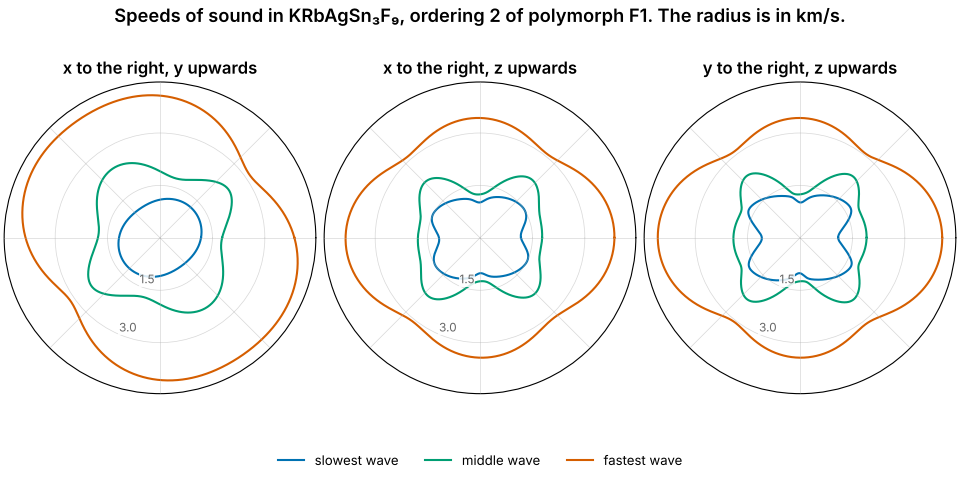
The phase speeds of the three sound waves of ordering 2 of polymorph F1 along each direction in the three Cartesian planes. In these planes the slowest falls to 1.01 km/s, and the fastest reaches 4.13 km/s.

For error bars, the working above was repeated on 1,000 tensors. In each, every independent constant was shifted by a Gaussian draw with a standard deviation of 0.67 GPa. The noise in the pressure, 0.32 GPa, was drawn once for all the constants whose indices are both at most 3, and separately for each that has one such index. Half the range that holds the middle 68% of the results gives K = 32.3 ± 0.4 GPa, G = 12.6 ± 0.5 GPa, a Young's modulus of 33.4 ± 1.1 GPa, a Poisson's ratio of 0.328 ± 0.006, a longitudinal speed of 3.27 ± 0.02 km/s, a transverse speed of 1.65 ± 0.03 km/s and a Debye temperature of 210 ± 4 K. These leave out the uncertainty of Hill's mean itself, which the bounds put within ±0.8 GPa for K and ±2.8 GPa for G.

### Films

A film that is held to a substrate has an equal strain e in its plane and no stress on its faces. Its energy per volume is M e², where M is the plane's biaxial modulus, and its strain along the normal is proportional to e. The tensor gives these for the low-index planes:

| plane | biaxial modulus (GPa) | normal strain over e | energy at a misfit of 2% (meV/atom) |
| --- | --- | --- | --- |
| (1 0 0) | 65.6 | -0.44 | 3.0 |
| (0 1 0) | 50.3 | -0.84 | 2.3 |
| (0 0 1) | 82.4 | -0.57 | 3.8 |
| (1 1 0) | 48.2 | -1.19 | 2.2 |
| (1 0 1) | 39.4 | -1.11 | 1.8 |
| (1 0 −1) | 41.3 | -1.09 | 1.9 |
| (1 −1 0) | 46.8 | -0.78 | 2.1 |
| (0 1 1) | 50.8 | -0.86 | 2.3 |
| (0 1 −1) | 38.8 | -1.16 | 1.8 |
| (1 1 1) | 51.9 | -1.12 | 2.4 |
| (1 1 −1) | 47.6 | -1.24 | 2.2 |
| (1 −1 1) | 31.0 | -1.21 | 1.4 |
| (1 −1 −1) | 45.4 | -0.85 | 2.1 |

### The polymorph's average

This polymorph has several orderings. The values are means over 2 of them, weighted by their shares at 300 K: ordering 1, F1-1, 30 atoms in P1, standing for 66% of the weight; ordering 2, F1-3, 30 atoms in P1, standing for 20% of the weight. Those shares are scaled to add to one, so the other orderings are not covered, and a mean's error bar is the same mean of their bars.

| ordering | share | K (GPa) | G (GPa) | E (GPa) | Poisson's ratio | Debye temperature (K) |
| --- | --- | --- | --- | --- | --- | --- |
| 1 | 0.657 | 33.0 | 12.7 | 33.8 | 0.329 | 210 |
| 2 | 0.196 | 32.3 | 12.6 | 33.4 | 0.328 | 210 |
| mean |  | 32.8 | 12.7 | 33.7 | 0.329 | 210 |

As a polycrystal, by Hill's mean, it has a bulk modulus of 32.8 ± 0.3 GPa, a shear modulus of 12.7 ± 0.3 GPa, a Young's modulus of 33.7 ± 0.6 GPa and a Poisson's ratio of 0.329 ± 0.004. Sound travels at 3.28 ± 0.01 km/s as a longitudinal wave and 1.66 ± 0.02 km/s as a transverse one, which gives a Debye temperature of 210 ± 2 K. Between the orderings the bulk and shear moduli have standard deviations of 0.3 and 0.1 GPa.

### How far to trust it

These are the constants of a perfect crystal at 0 K without vibrations. Warming usually softens a crystal, and pores soften a polycrystal much more. No error bar here covers the functional's own error. The cell has no centre of inversion, so a strain may polarise it. These constants are at zero electric field, and the sound speeds leave out the stiffening that such a polarisation would bring.

## Compression and biaxial strain of KRbAgSn3F9, polymorph F1

The elastic constants hold for small strains. These calculations go further, to see how the crystal stiffens under pressure, which of its bonds give way, and what it would cost to hold it to a substrate. They also follow its gap.

### Ordering 1 of polymorph F1, which stands for 66% of the weight at 300 K

The settings and the unstrained structure are those of the elastic constants: VASP with plane waves up to 600 eV and r²SCAN+rVV10, in a cell of 30 atoms with a 3×3×2 k-mesh. There is no spin polarisation or spin–orbit coupling. Normal stresses first have the finite basis's offset taken off, which the strained cells put at 0.307 GPa, with tension positive, times the unstrained volume over the cell's own. The unstrained cell keeps a stress of -0.071 -0.054 -0.067 -0.002 -0.001 -0.018 GPa, with tension positive and in the order xx, yy, zz, yz, xz, xy. All pressures, stresses and energies here are counted from the unstrained cell's. A gap is the least over the k-mesh and the two k-points at which an earlier k-mesh had its band edges, so an edge that moved elsewhere, or to another k-point that was equivalent before the strain, would be missed. The k-points are in the calculated cell's reciprocal vectors. A relaxation starts from a guess in the open learned potential PET-OMat, as far as that stays near the start, and DFT takes it to forces under 10 meV/Å, or 20 after eight points. One that doesn't get there may end by repeating its best geometry. For each point the listings have VASP's last cycle, its energy in eV and its stress, and then the largest force. The stress is in kbar, in the order xx, yy, zz, xy, yz, zx, and is positive in compression, so a tenth of the mean of the first three is a pressure in GPa. The unstrained cell's last point was:

```
DAV:  14    -0.357450583208E+03   -0.14290E-07   -0.12538E-07  1856   0.669E-03
   1 F= -.35745058E+03 E0= -.35745058E+03  d E =-.432382E-14
  in kB      -2.35498    -2.52981    -2.39042     0.18068     0.01661     0.01273
```

The levels, in eV, are:

```
on the mesh  k = 0.3333 0.0000 0.5000  highest filled 1.3109  lowest empty 4.3444
on the mesh  k = 0.0000 0.0000 0.0000  highest filled 1.1725  lowest empty 3.9775
at an edge   k = -0.2500 0.2500 0.5000  highest filled 1.3687  lowest empty 4.7279
at an edge   k = 0.0000 0.0000 0.0000  highest filled 1.1725  lowest empty 3.9775
```

The gap is 3.9775 − 1.3687 = 2.6088 eV.

### Under pressure

At each pressure the cell and the atoms relax to the least enthalpy, E + PV. The cell keeps its atoms and whatever symmetry it has, so a transition that needs a larger or less symmetric one would not show. Space groups are those found within 0.01 Å.

At a target of 2.00 GPa the points were:

```
point 1
DAV:  19    -0.357149939937E+03   -0.79624E-06   -0.83789E-06  3200   0.214E-02
   1 F= -.35714994E+03 E0= -.35714994E+03  d E =-.537352E-70
  in kB      13.93664    13.17457     9.37063     0.28046    -0.00547    -0.88373
  largest force 331.1 meV/Å
point 2
DAV:  26    -0.357203466710E+03   -0.11314E-05   -0.11216E-05  4184   0.370E-02
   1 F= -.35720347E+03 E0= -.35720347E+03  d E =-.355487E-67
  in kB      16.38908    17.10315    15.50268    -1.18216    -0.13691    -0.37241
  largest force 83.9 meV/Å
point 3
DAV:  27    -0.357216589392E+03   -0.59108E-06   -0.21364E-06  2632   0.254E-02
   1 F= -.35721659E+03 E0= -.35721659E+03  d E =-.325741E-55
  in kB      16.41366    16.02017    16.67871     0.24482     0.20912     0.30172
  largest force 104.0 meV/Å
point 4
DAV:  20    -0.357241036929E+03   -0.42067E-06   -0.10888E-05  2576   0.229E-02
   1 F= -.35724104E+03 E0= -.35724104E+03  d E =-.178041E-59
  in kB      17.41569    16.51564    16.36469     0.96568     0.37578     0.65245
  largest force 180.2 meV/Å
point 5
DAV:  38    -0.357255791447E+03    0.25651E-06   -0.30457E-06  2600   0.214E-02
   1 F= -.35725579E+03 E0= -.35725579E+03  d E =-.144618E-46
  in kB      17.32070    16.60918    15.11176     0.63416     0.64780     1.02051
  largest force 184.3 meV/Å
point 6
DAV:  24    -0.357242183688E+03    0.14652E-06   -0.34878E-06  2880   0.278E-02
   1 F= -.35724218E+03 E0= -.35724218E+03  d E =-.660843E-54
  in kB      20.94940    20.57076    17.78164     0.85738    -0.87535    -0.54389
  largest force 308.6 meV/Å
point 7
DAV:  21    -0.357253713719E+03   -0.10111E-06   -0.32101E-06  2584   0.213E-02
   1 F= -.35725371E+03 E0= -.35725371E+03  d E =-.106770E-45
  in kB      18.42667    18.42495    19.00138     0.15336    -0.20449    -0.08801
  largest force 97.6 meV/Å
point 8
DAV:  17    -0.357264182659E+03   -0.10588E-05   -0.55195E-06  3248   0.218E-02
   1 F= -.35726418E+03 E0= -.35726418E+03  d E =-.476964E-50
  in kB      17.78840    17.84594    16.07501    -0.02060     0.21589     0.04150
  largest force 98.1 meV/Å
point 9
DAV:  18    -0.357267495599E+03   -0.29471E-06   -0.28953E-06  2520   0.222E-02
   1 F= -.35726750E+03 E0= -.35726750E+03  d E =-.178215E-40
  in kB      17.73539    17.38848    17.97996     0.28673    -0.17715    -0.30895
  largest force 70.0 meV/Å
point 10
DAV:  13    -0.357267639692E+03   -0.37297E-06   -0.66043E-06  3112   0.290E-02
   1 F= -.35726764E+03 E0= -.35726764E+03  d E =-.428232E-44
  in kB      17.34930    17.12215    17.60825     0.31649    -0.02907     0.03629
  largest force 36.5 meV/Å
point 11
DAV:  15    -0.357262587968E+03   -0.10679E-05   -0.78907E-06  3160   0.308E-02
   1 F= -.35726259E+03 E0= -.35726259E+03  d E =-.856297E-44
  in kB      17.62579    17.64859    17.77363     0.14230     0.11137     0.05981
  largest force 32.8 meV/Å
point 12
DAV:  14    -0.357265501522E+03   -0.33357E-06   -0.37575E-06  2920   0.230E-02
   1 F= -.35726550E+03 E0= -.35726550E+03  d E =-.854482E-41
  in kB      17.74653    17.55985    17.57871     0.18613     0.04083    -0.03908
  largest force 16.3 meV/Å
```

The last point's cell, positions and forces are:

```
  volume of cell :      517.35
      direct lattice vectors                 reciprocal lattice vectors
     7.295099628 -0.027556067  0.003755041     0.136878447 -0.052736151  0.001303337
     2.622379438  6.805208136 -0.051205831     0.000575822  0.146390271 -0.044403403
     1.112745296  3.144754867 10.382138052    -0.000046667  0.000741086  0.096099800

 POSITION                                       TOTAL-FORCE (eV/Angst)
 -----------------------------------------------------------------------------------
      4.92589      5.86700      8.87683         0.001581      0.001578     -0.004557
      8.81722      5.86687      5.08815        -0.003269      0.003587     -0.008551
      3.45969      7.07128      6.70688         0.007050      0.003513      0.014303
      1.80056      3.38112      4.46092         0.000799     -0.001781     -0.003400
      3.98837      5.22096      4.33505         0.000011      0.000263     -0.001039
      7.43481      5.37978      1.74147        -0.006352      0.001393     -0.001621
      7.74842      2.83604      1.22478         0.001407      0.006105     -0.009351
      3.07751      7.68404      9.66470        -0.005883     -0.003498      0.001088
      5.27428      3.48551      1.79027         0.001515     -0.000709      0.000653
      7.73762      2.78199      7.81645         0.006810     -0.003040      0.003455
      4.29276      2.80086      5.33550        -0.002057      0.005392      0.006785
      6.67532      5.10838      6.94791         0.009797      0.008405     -0.008058
      6.57540      7.04685      4.49880        -0.001500      0.005951     -0.000465
      6.46184      1.60110      4.51619        -0.001573      0.000433      0.000860
      2.68761      1.63042      1.86914        -0.001914      0.004231      0.002284
      4.89227      5.91268      0.86777         0.002937      0.000202      0.002400
      7.11380      4.56252      9.96745         0.005974      0.004109      0.013280
      2.80906      7.12063      1.91247        -0.002512      0.005692      0.002432
      5.10322      1.03064      2.28651        -0.000078      0.001639     -0.001670
      4.17319      7.70853      4.11610         0.001525      0.001426     -0.003870
      2.72181      4.39650      1.99029         0.003145     -0.001130      0.002152
      6.53995      4.30171      4.19481        -0.003529     -0.001662     -0.003408
      2.94436      4.04071      8.35010        -0.004768     -0.002073      0.008843
      7.15245      8.42931      8.30613         0.007245     -0.005234      0.005535
      4.43211      7.91033      8.23845        -0.003481     -0.001755     -0.011124
      6.42984      4.30489      0.38332        -0.001838     -0.000589      0.001285
      2.90530      4.39670      5.77247        -0.001798     -0.005726      0.009758
      6.00689      3.96144      8.41819        -0.010564     -0.011421     -0.003253
      1.33822      1.03281      0.52359         0.003692     -0.010237     -0.012125
      7.90935      7.62195      5.87710        -0.002371     -0.005063     -0.002621
 -----------------------------------------------------------------------------------
    total drift:                                0.002890     -0.004664      0.009589
```

The levels, in eV, are:

```
on the mesh  k = 0.0000 0.3333 0.5000  highest filled 1.7504  lowest empty 4.7325
on the mesh  k = 0.0000 0.0000 0.0000  highest filled 1.6306  lowest empty 4.3935
at an edge   k = -0.2500 0.2500 0.5000  highest filled 1.7940  lowest empty 5.2409
at an edge   k = 0.0000 0.0000 0.0000  highest filled 1.6306  lowest empty 4.3934
```

The gap is 4.3934 − 1.7940 = 2.5994 eV.

Together, the points are:

| pressure (GPa) | volume (Å³/atom) | energy (meV/atom) | a, b, c (Å) | space group | gap (eV) | Ag–F (Å) | K–F (Å) | Rb–F (Å) | Sn–F (Å) |
| --- | --- | --- | --- | --- | --- | --- | --- | --- | --- |
| 0.000 | 18.206 | 0.00 | 7.4252, 7.4259, 11.1745 | P1 | 2.609 | 2.7865 | 2.6551 | 2.8628 | 2.0992 |
| 2.022 | 17.245 | 6.17 | 7.2952, 7.2932, 10.9049 | P1 | 2.599 | 2.7927 | 2.6004 | 2.8032 | 2.0932 |

By 2.02 GPa the crystal's lengths have changed by -1.79% on average, and its mean bond lengths by +0.22% for Ag–F, -2.06% for K–F, -2.08% for Rb–F and -0.29% for Sn–F. The columns of bonds follow the same pairs of atoms at every pressure, those that at rest are within 1.2 times an atom's nearest distance and under 1 Å longer than the sum of the covalent radii, or else under 1.1 times that sum, counting only a cation's distances to anions.

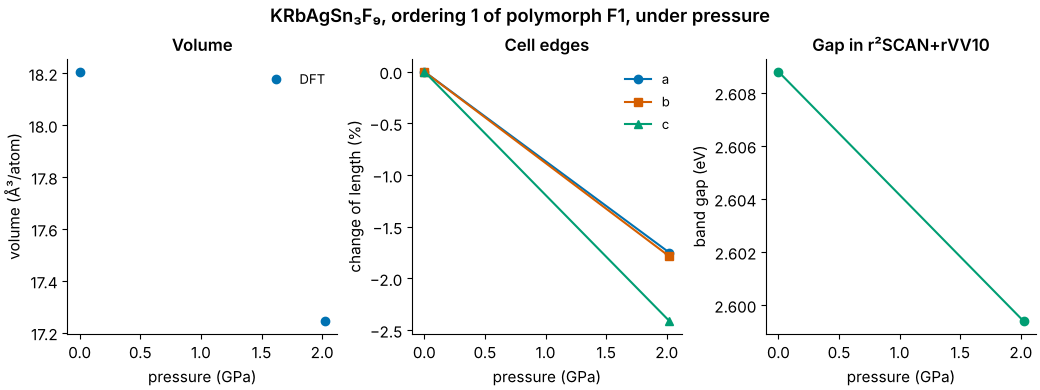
The volume of ordering 1 of polymorph F1 against pressure (left), and the change in its cell's edges (middle) and its gap in DFT (right). That is the conventional P1 cell of these runs, whose a, b and c at rest are 7.43, 7.43 and 11.17 Å. At 2.02 GPa the volume is 5.3% smaller than at rest.

### As a strained film

The (0 0 1) planes are the lattice's most widely spaced, with the normal (0.00, 0.00, 1.00), and are the one orientation tried for a film. That plane is stretched or squeezed equally in all directions, as a substrate would hold it, with a positive misfit for a stretch, while the atoms, the thickness and the tilt of the cell's third axis relax. The cell is bulk crystal, with no surface or interface.

At a misfit of -1.5% the points were:

```
point 1
DAV:  19    -0.357321521782E+03   -0.89767E-06   -0.10568E-05  3320   0.230E-02
   1 F= -.35732152E+03 E0= -.35732152E+03  d E =-.589554E-24
  in kB      21.53015    23.52069    11.01123    -2.62556    -0.06479    -0.10477
  largest force 533.9 meV/Å
point 2
DAV:  24    -0.357374015399E+03    0.13245E-05   -0.12740E-05  3776   0.286E-02
   1 F= -.35737402E+03 E0= -.35737402E+03  d E =-.256647E-36
  in kB       8.90059     9.27770    -3.24057    -0.80417    -0.29861    -0.27136
  largest force 98.9 meV/Å
point 3
DAV:  34    -0.357367014072E+03    0.11780E-05   -0.20306E-06  2272   0.186E-02
   1 F= -.35736701E+03 E0= -.35736701E+03  d E =-.756317E-33
  in kB       6.85448     8.41755    -5.82949    -2.05757     0.06549    -0.00673
  largest force 176.2 meV/Å
point 4
DAV:  35    -0.357352502156E+03   -0.18321E-06   -0.60255E-06  3112   0.228E-02
   1 F= -.35735250E+03 E0= -.35735250E+03  d E =-.396452E-31
  in kB       8.23313    10.75167    -4.32159    -2.72015     0.02854    -0.07683
  largest force 207.2 meV/Å
point 5
DAV:  18    -0.357374425234E+03   -0.14546E-05   -0.38783E-06  2744   0.255E-02
   1 F= -.35737443E+03 E0= -.35737443E+03  d E =-.165621E-21
  in kB       9.05404    10.64915    -2.22368    -2.01529    -0.02862    -0.19366
  largest force 71.1 meV/Å
point 6
DAV:  16    -0.357377012478E+03   -0.58179E-06   -0.56335E-06  2768   0.261E-02
   1 F= -.35737701E+03 E0= -.35737701E+03  d E =-.265294E-24
  in kB       9.99296    11.79143    -0.62367    -2.10106    -0.19894    -0.28006
  largest force 64.2 meV/Å
point 7
DAV:  16    -0.357378330276E+03   -0.54965E-06   -0.87486E-06  3224   0.304E-02
   1 F= -.35737833E+03 E0= -.35737833E+03  d E =-.310414E-24
  in kB       8.93122    10.22086    -2.18690    -1.42271     0.12420     0.10527
  largest force 45.0 meV/Å
point 8
DAV:  14    -0.357381288922E+03    0.12407E-05   -0.96793E-06  3416   0.309E-02
   1 F= -.35738129E+03 E0= -.35738129E+03  d E =-.700670E-23
  in kB       8.67864    10.01112    -2.80142    -1.60957     0.05328     0.09613
  largest force 52.1 meV/Å
point 9
DAV:  18    -0.357377670293E+03   -0.68328E-06   -0.72071E-06  3176   0.243E-02
   1 F= -.35737767E+03 E0= -.35737767E+03  d E =-.195501E-18
  in kB       9.17096    10.59264    -2.99141    -1.88660    -0.00764     0.06436
  largest force 75.8 meV/Å
point 10
DAV:  16    -0.357381855358E+03   -0.98327E-07   -0.40613E-06  3080   0.248E-02
   1 F= -.35738186E+03 E0= -.35738186E+03  d E =-.457393E-19
  in kB       9.22219    10.52766    -2.21932    -1.59002     0.01513     0.04382
  largest force 52.3 meV/Å
point 11
DAV:  13    -0.357382248745E+03   -0.45934E-06   -0.42036E-06  3080   0.245E-02
   1 F= -.35738225E+03 E0= -.35738225E+03  d E =-.282346E-17
  in kB       9.48200    10.71976    -2.05930    -1.64804     0.03727     0.01086
  largest force 30.9 meV/Å
point 12
DAV:  12    -0.357382798548E+03   -0.13426E-05   -0.14255E-05  4192   0.345E-02
   1 F= -.35738280E+03 E0= -.35738280E+03  d E =-.450472E-17
  in kB       9.22533    10.43546    -2.48762    -1.56910    -0.03541    -0.04031
  largest force 11.3 meV/Å
```

The last point's cell, positions and forces are:

```
  volume of cell :      534.96
      direct lattice vectors                 reciprocal lattice vectors
     7.313726245  0.002401456 -0.042813930     0.136760421 -0.053306899  0.002341924
     2.656978751  6.814809482 -0.039783499    -0.000303649  0.146602824 -0.043648058
     1.061035769  3.192942847 10.716908807     0.000545229  0.000331261  0.093157814

 POSITION                                       TOTAL-FORCE (eV/Angst)
 -----------------------------------------------------------------------------------
      4.88291      5.87201      9.08983         0.002747      0.000056      0.000812
      8.76854      5.95842      5.27785        -0.001369     -0.002357     -0.006120
      3.46263      7.12768      6.94930        -0.001187      0.002969      0.001666
      1.80623      3.45230      4.64459        -0.000701     -0.003031      0.000556
      3.92472      5.31589      4.53562         0.003680      0.000162     -0.002699
      7.45616      5.39144      1.76821         0.000768     -0.000040      0.000995
      7.82763      2.87087      1.13386        -0.000333     -0.000087      0.004791
      3.14121      7.71808      9.98851        -0.001349      0.000027     -0.000068
      5.35007      3.48288      1.81797        -0.001668     -0.000343      0.003961
      7.72664      2.81800      8.07070         0.004952     -0.001211      0.000738
      4.32992      2.93120      5.56657         0.002385     -0.000139      0.001940
      6.63132      5.10710      7.16522         0.000363      0.001723     -0.007253
      6.56606      7.20337      4.65273        -0.001085     -0.000327     -0.001106
      6.42965      1.67885      4.65689         0.001568      0.001024     -0.005174
      2.70573      1.60116      1.84531         0.001088     -0.000834      0.003463
      4.90804      5.88810      0.87313         0.001531     -0.002662     -0.001010
      7.08034      4.60516     10.20978        -0.000189      0.001903     -0.001403
      2.85333      7.15147      1.91045        -0.001224     -0.003694      0.000502
      5.12669      1.03113      2.36569        -0.002205     -0.000982      0.001862
      4.15102      7.79703      4.17107        -0.000532     -0.001999      0.000440
      2.75923      4.39541      2.08560        -0.003667     -0.002895     -0.002061
      6.51433      4.41749      4.31741        -0.000287      0.000018      0.002358
      2.88771      3.99348      8.60048        -0.000730      0.006213     -0.001151
      7.17845      8.42114      8.57041         0.001997      0.005822      0.002403
      4.43882      7.92362      8.50497        -0.006203      0.001226     -0.000772
      6.45554      4.33629      0.38337         0.001222      0.004528     -0.004981
      2.86611      4.48335      5.99889         0.000224     -0.000818      0.004924
      5.97925      3.97990      8.66030        -0.003279     -0.003618      0.004247
      1.35303      1.01766      0.48070         0.007782      0.000499     -0.008145
      7.89999      7.75253      6.05186        -0.004299     -0.001134      0.006286
 -----------------------------------------------------------------------------------
    total drift:                               -0.002856     -0.002145     -0.002754
```

The levels, in eV, are:

```
on the mesh  k = 0.3333 0.0000 0.5000  highest filled 1.5180  lowest empty 4.5193
on the mesh  k = 0.0000 0.0000 0.0000  highest filled 1.3844  lowest empty 4.1887
at an edge   k = -0.2500 0.2500 0.5000  highest filled 1.5700  lowest empty 4.9688
at an edge   k = 0.0000 0.0000 0.0000  highest filled 1.3843  lowest empty 4.1887
```

The gap is 4.1887 − 1.5700 = 2.6187 eV.

At a misfit of +1.5% the points were:

```
point 1
DAV:  19    -0.357344030673E+03   -0.10611E-06   -0.11019E-05  3512   0.242E-02
   1 F= -.35734403E+03 E0= -.35734403E+03  d E =-.911892E-50
  in kB     -22.63481   -24.33466   -13.86281     2.18071     0.10491     0.13785
  largest force 467.9 meV/Å
point 2
DAV:  20    -0.357392462250E+03    0.21274E-06   -0.50365E-06  2592   0.250E-02
   1 F= -.35739246E+03 E0= -.35739246E+03  d E =-.674416E-16
  in kB     -13.12312   -14.61647    -1.74951     2.26091     0.27392     0.37900
  largest force 49.9 meV/Å
point 3
DAV:  18    -0.357389806051E+03    0.69085E-06   -0.97015E-06  3272   0.322E-02
   1 F= -.35738981E+03 E0= -.35738981E+03  d E =-.935670E-27
  in kB     -12.38536   -14.59324    -2.22756     2.94045    -0.04091    -0.09156
  largest force 130.1 meV/Å
point 4
DAV:  21    -0.357376290220E+03   -0.13009E-06   -0.82689E-06  3384   0.338E-02
   1 F= -.35737629E+03 E0= -.35737629E+03  d E =-.172851E-19
  in kB     -10.52733   -13.05077    -2.62625     3.37538    -0.24946    -0.43063
  largest force 232.6 meV/Å
point 5
DAV:  17    -0.357389607286E+03   -0.14536E-05   -0.66558E-06  3152   0.254E-02
   1 F= -.35738961E+03 E0= -.35738961E+03  d E =-.612377E-23
  in kB     -12.81701   -14.89127    -3.17342     2.73413    -0.09743    -0.12703
  largest force 73.4 meV/Å
point 6
DAV:  15    -0.357392046318E+03   -0.13438E-05   -0.47182E-06  2952   0.290E-02
   1 F= -.35739205E+03 E0= -.35739205E+03  d E =-.297819E-25
  in kB     -13.01934   -14.96274    -3.22780     2.42821    -0.07769    -0.09911
  largest force 45.1 meV/Å
point 7
DAV:  17    -0.357392496581E+03    0.13458E-05   -0.61221E-06  2968   0.230E-02
   1 F= -.35739250E+03 E0= -.35739250E+03  d E =-.712584E-12
  in kB     -12.79861   -14.48071    -2.84067     2.13188    -0.01927    -0.09518
  largest force 47.0 meV/Å
point 8
DAV:  26    -0.357382145123E+03    0.60866E-06   -0.79360E-07  2024   0.156E-02
   1 F= -.35738215E+03 E0= -.35738215E+03  d E =-.107522E-17
  in kB     -13.33676   -14.70714    -3.30820     1.97278     0.02323    -0.07362
  largest force 184.4 meV/Å
point 9
DAV:  23    -0.357392201007E+03    0.88543E-06   -0.13710E-06  2272   0.193E-02
   1 F= -.35739220E+03 E0= -.35739220E+03  d E =-.292631E-27
  in kB     -12.76513   -14.42039    -1.62793     2.17655    -0.03952    -0.06559
  largest force 35.4 meV/Å
point 10
DAV:  17    -0.357393737173E+03   -0.68703E-06   -0.31143E-06  2592   0.206E-02
   1 F= -.35739374E+03 E0= -.35739374E+03  d E =-.742756E-12
  in kB     -13.14237   -14.76209    -2.75960     2.09627    -0.00456     0.03008
  largest force 81.6 meV/Å
point 11
DAV:  12    -0.357393235678E+03   -0.12527E-05   -0.11910E-05  3800   0.278E-02
   1 F= -.35739324E+03 E0= -.35739324E+03  d E =-.447951E-28
  in kB     -12.90219   -14.58712    -2.20799     2.17068    -0.01797    -0.01492
  largest force 18.2 meV/Å
```

The last point's cell, positions and forces are:

```
  volume of cell :      558.09
      direct lattice vectors                 reciprocal lattice vectors
     7.536570949  0.002530948  0.003383370     0.132702916 -0.051742132  0.001777144
     2.737997363  7.022425776  0.008467769    -0.000027602  0.142466065 -0.045087263
     1.160676950  3.339146714 10.550275741    -0.000042534 -0.000097752  0.094819870

 POSITION                                       TOTAL-FORCE (eV/Angst)
 -----------------------------------------------------------------------------------
      5.24022      6.03143      8.75438        -0.007938     -0.002832     -0.003489
      9.09315      6.22116      5.26891         0.000883     -0.000973     -0.004479
      3.65667      7.47165      6.87865         0.003434     -0.001425     -0.002812
      1.77357      3.63171      4.59043         0.000858     -0.002590     -0.003752
      4.02112      5.47201      4.47868        -0.000105     -0.002071      0.002249
      7.69750      5.54324      1.80895         0.000787     -0.000552      0.000596
      8.01289      2.95620      1.17984         0.002949     -0.001349      0.005372
      3.41505      7.70517      9.87111        -0.001235     -0.003113     -0.002343
      5.49547      3.64205      1.82215         0.001200      0.000040      0.000920
      8.10340      2.86812      8.24816        -0.000780     -0.002995     -0.000409
      4.28858      2.98387      5.47311         0.000857      0.002125      0.001501
      7.14493      5.10126      7.05911         0.007006      0.005885      0.003003
      6.77003      7.38876      4.61293         0.001069     -0.000226     -0.000881
      6.53714      1.77881      4.56369         0.001855     -0.000544      0.000490
      2.73579      1.70016      1.94082         0.002848     -0.000325     -0.001429
      5.10628      6.15746      0.91701         0.001062      0.001280     -0.002215
      7.31877      4.79297     10.13306        -0.002634     -0.001354      0.001222
      2.95575      7.38515      1.96113         0.002825     -0.001158      0.000256
      5.27046      1.08511      2.24700         0.000716     -0.000589     -0.000039
      4.23872      8.06160      4.28336         0.002770     -0.000511     -0.004722
      2.84270      4.55725      2.05484        -0.002326     -0.003113      0.013432
      6.66316      4.56940      4.30926         0.007415      0.006893     -0.004046
      3.17074      4.41482      8.52083        -0.017981      0.001815      0.002190
      7.39366      8.89128      8.49230        -0.010045      0.005444     -0.003087
      4.69083      8.17314      8.43220         0.001228     -0.001802      0.003403
      6.68097      4.47703      0.43787         0.001356      0.000914      0.003054
      2.90902      4.62605      5.90021        -0.001399      0.001903      0.001086
      6.32839      4.09596      8.55183        -0.000018     -0.001137     -0.002237
      1.43069      1.07997      0.55078         0.002302      0.002438      0.000232
      8.10413      7.99228      5.98774         0.001041     -0.000078     -0.003065
 -----------------------------------------------------------------------------------
    total drift:                                0.018897      0.001183      0.012835
```

The levels, in eV, are:

```
on the mesh  k = -0.3333 0.3333 0.0000  highest filled 1.1068  lowest empty 4.5109
on the mesh  k = 0.0000 0.0000 0.0000  highest filled 0.9450  lowest empty 3.7637
at an edge   k = -0.2500 0.2500 0.5000  highest filled 1.1500  lowest empty 4.4979
at an edge   k = 0.0000 0.0000 0.0000  highest filled 0.9450  lowest empty 3.7637
```

The gap is 3.7637 − 1.1500 = 2.6137 eV.

At a misfit of +3.0% the points were:

```
point 1
DAV:  20    -0.357032968775E+03   -0.89440E-06   -0.63936E-06  3112   0.213E-02
   1 F= -.35703297E+03 E0= -.35703297E+03  d E =-.596422E-27
  in kB     -39.81387   -42.49873   -23.66698     3.50397     0.19592     0.26022
  largest force 894.7 meV/Å
point 2
DAV:  21    -0.357213964713E+03   -0.14819E-05   -0.87875E-06  2560   0.223E-02
   1 F= -.35721396E+03 E0= -.35721396E+03  d E =-.883845E-60
  in kB     -23.38199   -26.74106    -2.23616     4.56158     0.20002     0.30826
  largest force 78.3 meV/Å
point 3
DAV:  20    -0.357223064629E+03   -0.35285E-06   -0.21754E-06  2512   0.155E-02
   1 F= -.35722306E+03 E0= -.35722306E+03  d E =-.169167E-57
  in kB     -21.81970   -24.76548    -2.19376     4.12244     0.18575     0.32456
  largest force 135.3 meV/Å
point 4
DAV:  19    -0.357229818133E+03    0.78144E-07   -0.33703E-06  2976   0.231E-02
   1 F= -.35722982E+03 E0= -.35722982E+03  d E =-.173717E-69
  in kB     -21.27866   -24.19089    -2.92014     3.92481     0.22123     0.22400
  largest force 123.0 meV/Å
point 5
DAV:  25    -0.357233009495E+03   -0.10062E-05   -0.17084E-06  2392   0.171E-02
   1 F= -.35723301E+03 E0= -.35723301E+03  d E =-.440898E-82
  in kB     -20.51547   -22.89770    -4.15335     2.91240     0.15037     0.19991
  largest force 74.9 meV/Å
point 6
DAV:  24    -0.357231323400E+03   -0.62659E-06   -0.14762E-06  2192   0.246E-02
   1 F= -.35723132E+03 E0= -.35723132E+03  d E =-.891308E-15
  in kB     -21.44797   -23.52099    -3.86453     1.40205     0.05464     0.23460
  largest force 254.5 meV/Å
point 7
DAV:  29    -0.357238220378E+03   -0.10217E-05   -0.65257E-06  2872   0.248E-02
   1 F= -.35723822E+03 E0= -.35723822E+03  d E =-.476916E-83
  in kB     -19.07750   -22.15415    -3.90233     2.18281    -0.00349     0.05624
  largest force 84.3 meV/Å
point 8
DAV:  21    -0.357242108344E+03    0.41859E-07   -0.30720E-06  2808   0.195E-02
   1 F= -.35724211E+03 E0= -.35724211E+03  d E =-.211679E-65
  in kB     -18.57354   -21.50049    -1.93929     1.88925     0.05933     0.22787
  largest force 130.9 meV/Å
point 9
DAV:  30    -0.357218008609E+03   -0.20083E-06   -0.12333E-05  3456   0.276E-02
   1 F= -.35721801E+03 E0= -.35721801E+03  d E =-.509519E-44
  in kB     -18.29493   -21.26302     1.28916     1.67621    -0.05595     0.05766
  largest force 195.5 meV/Å
point 10
DAV:  19    -0.357240471538E+03    0.25737E-06   -0.66755E-06  3168   0.284E-02
   1 F= -.35724047E+03 E0= -.35724047E+03  d E =-.260614E-49
  in kB     -18.09557   -21.67978     0.26719     1.96810    -0.01013    -0.23441
  largest force 167.1 meV/Å
point 11
DAV:  16    -0.357243375339E+03   -0.62926E-06   -0.65971E-06  3280   0.262E-02
   1 F= -.35724338E+03 E0= -.35724338E+03  d E =-.662837E-52
  in kB     -19.35550   -22.32307    -2.36038     1.86117     0.14208     0.36132
  largest force 128.9 meV/Å
point 12
DAV:  15    -0.357248350345E+03    0.14281E-05   -0.95132E-06  3280   0.274E-02
   1 F= -.35724835E+03 E0= -.35724835E+03  d E =-.303835E-53
  in kB     -18.81558   -21.88785    -2.90668     1.75507    -0.12671     0.03244
  largest force 70.9 meV/Å
point 13
DAV:  32    -0.357241790118E+03    0.20268E-06   -0.31218E-06  2664   0.180E-02
   1 F= -.35724179E+03 E0= -.35724179E+03  d E =-.511954E-59
  in kB     -18.34664   -21.95915    -4.22818     2.63321     0.24756     0.05501
  largest force 159.1 meV/Å
point 14
DAV:  55    -0.357250478242E+03    0.89758E-06   -0.52691E-06  2776   0.346E-02
   1 F= -.35725048E+03 E0= -.35725048E+03  d E =-.879729E-54
  in kB     -18.62402   -21.78566    -2.55447     2.21683    -0.09422    -0.07793
  largest force 64.3 meV/Å
point 15
DAV:  15    -0.357252191120E+03    0.98247E-06   -0.25963E-06  2592   0.231E-02
   1 F= -.35725219E+03 E0= -.35725219E+03  d E =-.463752E-54
  in kB     -18.95703   -22.20052    -2.77299     2.21308     0.26814     0.33382
  largest force 107.2 meV/Å
point 16
DAV:  17    -0.357253170698E+03    0.50073E-07   -0.30884E-06  2656   0.230E-02
   1 F= -.35725317E+03 E0= -.35725317E+03  d E =-.533465E-59
  in kB     -19.62404   -22.95123    -3.23887     2.36692     0.21999     0.17436
  largest force 160.2 meV/Å
point 17
DAV:  15    -0.357254168022E+03   -0.12841E-05   -0.46305E-06  2728   0.223E-02
   1 F= -.35725417E+03 E0= -.35725417E+03  d E =-.288620E-55
  in kB     -18.73751   -21.72092    -1.98487     2.34040     0.06538     0.14342
  largest force 31.0 meV/Å
point 18
DAV:  15    -0.357254621596E+03   -0.78042E-07   -0.19542E-06  2536   0.203E-02
   1 F= -.35725462E+03 E0= -.35725462E+03  d E =-.215937E-57
  in kB     -18.63480   -21.50752    -1.85873     2.42748    -0.35415    -0.26711
  largest force 99.1 meV/Å
point 19
DAV:  11    -0.357256291674E+03    0.14221E-05   -0.12152E-05  4200   0.415E-02
   1 F= -.35725629E+03 E0= -.35725629E+03  d E =-.116019E-58
  in kB     -18.66502   -21.52810    -1.98902     2.35226     0.03862     0.06071
  largest force 58.5 meV/Å
point 20
DAV:  20    -0.357247939617E+03    0.82186E-06   -0.10755E-05  3816   0.400E-02
   1 F= -.35724794E+03 E0= -.35724794E+03  d E =-.287474E-63
  in kB     -18.20211   -21.53842    -3.84056     2.19283     0.47849    -0.19174
  largest force 227.6 meV/Å
point 21
DAV:  16    -0.357257847861E+03   -0.27972E-06   -0.56737E-06  2736   0.218E-02
   1 F= -.35725785E+03 E0= -.35725785E+03  d E =-.420736E-60
  in kB     -18.89575   -22.08271    -2.12867     2.81750     0.11815    -0.02043
  largest force 42.2 meV/Å
point 22
DAV:  16    -0.357259083928E+03    0.29012E-06   -0.48401E-06  3104   0.238E-02
   1 F= -.35725908E+03 E0= -.35725908E+03  d E =-.490948E-64
  in kB     -18.78193   -21.88646    -2.68524     2.63832     0.20967     0.15981
  largest force 63.3 meV/Å
point 23
DAV:  15    -0.357259126550E+03    0.40454E-06   -0.85084E-06  3408   0.440E-02
   1 F= -.35725913E+03 E0= -.35725913E+03  d E =-.268843E-71
  in kB     -18.84381   -21.82343    -3.47828     2.56788     0.36582     0.26780
  largest force 115.4 meV/Å
point 24
DAV:  12    -0.357260621685E+03   -0.10322E-05   -0.12606E-05  3680   0.285E-02
   1 F= -.35726062E+03 E0= -.35726062E+03  d E =-.559595E-69
  in kB     -18.77461   -21.94063    -2.73161     2.82857     0.19008     0.02843
  largest force 36.2 meV/Å
point 25
DAV:  13    -0.357260834740E+03   -0.14797E-05   -0.70483E-06  3040   0.302E-02
   1 F= -.35726083E+03 E0= -.35726083E+03  d E =-.186646E-71
  in kB     -19.01212   -21.91363    -2.23358     3.10427     0.04077     0.19307
  largest force 47.1 meV/Å
point 26
DAV:  23    -0.357246321264E+03    0.13666E-05   -0.75236E-06  3392   0.234E-02
   1 F= -.35724632E+03 E0= -.35724632E+03  d E =-.710452E-11
  in kB     -20.21682   -22.34483    -2.01959     3.97030    -0.21762     0.50698
  largest force 215.9 meV/Å
point 27
DAV:  24    -0.357260850598E+03    0.14978E-05   -0.18031E-06  2312   0.226E-02
   1 F= -.35726085E+03 E0= -.35726085E+03  d E =-.129346E-75
  in kB     -19.14074   -22.17625    -2.36767     3.28127    -0.11578     0.01639
  largest force 48.2 meV/Å
point 28
DAV:  13    -0.357261599335E+03   -0.39730E-06   -0.67260E-06  3272   0.331E-02
   1 F= -.35726160E+03 E0= -.35726160E+03  d E =-.274497E-80
  in kB     -18.94508   -21.88273    -2.47666     3.15037    -0.02888     0.08257
  largest force 40.2 meV/Å
point 29
DAV:  19    -0.357257253910E+03   -0.59718E-06   -0.84497E-06  3112   0.246E-02
   1 F= -.35725725E+03 E0= -.35725725E+03  d E =-.202176E-12
  in kB     -18.59543   -21.39244    -3.30963     2.66710     0.31004     0.18232
  largest force 81.3 meV/Å
point 30
DAV:  21    -0.357261596217E+03   -0.10203E-05   -0.12007E-05  3544   0.234E-02
   1 F= -.35726160E+03 E0= -.35726160E+03  d E =-.149359E-21
  in kB     -18.99040   -21.93685    -2.52298     3.15066    -0.03025     0.09983
  largest force 38.0 meV/Å
point 31
DAV:  14    -0.357262308624E+03   -0.13532E-05   -0.11355E-05  3552   0.274E-02
   1 F= -.35726231E+03 E0= -.35726231E+03  d E =-.338486E-15
  in kB     -18.41980   -21.49750    -2.28952     2.97691     0.00931     0.00405
  largest force 22.1 meV/Å
```

The last point's cell, positions and forces are:

```
  volume of cell :      565.62
      direct lattice vectors                 reciprocal lattice vectors
     7.647883128  0.002524953 -0.030794484     0.130780640 -0.050977395  0.002154102
     2.778368608  7.126144062 -0.039256986    -0.000227818  0.140168794 -0.045086114
     1.129221364  3.334832840 10.361998402     0.000387800  0.000379539  0.096342071

 POSITION                                       TOTAL-FORCE (eV/Angst)
 -----------------------------------------------------------------------------------
      5.50294      6.02229      8.02491         0.000876     -0.013435      0.000467
      9.17914      6.32971      5.08159        -0.000666     -0.000497     -0.001603
      3.55595      7.82525      6.72015        -0.002105      0.005841      0.000209
      1.78878      3.67810      4.49099        -0.000732      0.000675     -0.000540
      4.02146      5.54017      4.34385         0.000792      0.000646      0.002712
      7.69437      5.60560      1.69130         0.001058     -0.000870     -0.000991
      8.12516      2.99617      1.16987        -0.003732     -0.000326     -0.001327
      3.66414      7.28691      9.55249         0.000667      0.004825      0.000823
      5.53740      3.68682      1.75033        -0.000037     -0.000029     -0.001406
     10.99427      9.85673      8.71887         0.004467     -0.007484      0.001940
      4.30750      3.07958      5.46478        -0.000803     -0.000903      0.000571
      7.61728      4.69334      6.92488         0.001979      0.001091      0.001069
      6.82250      7.52300      4.51254         0.000018     -0.000251     -0.000580
      6.55735      1.82264      4.43789         0.000749      0.000868      0.002288
      2.72028      1.57230      1.89177        -0.000297      0.002933     -0.000671
      4.93224      6.17790      0.63806        -0.000021      0.000215      0.002377
      7.30331      5.07081      9.94628        -0.004110      0.003357      0.000186
      2.91227      7.47539      1.81715        -0.002001     -0.000231     -0.000521
      5.29148      1.07456      2.17568        -0.001435     -0.000902      0.000371
      4.22679      8.17152      4.14509        -0.000830     -0.000199      0.000763
      2.82934      4.58258      1.94159         0.002327      0.002072     -0.003484
      6.72289      4.64756      4.22633        -0.000172      0.001537      0.001062
      3.19345      5.02917      8.38307         0.021946      0.001560      0.001989
      7.47662      9.09126      8.31783        -0.005536      0.012020      0.000137
      4.76164      8.31860      8.23859        -0.003237     -0.002002      0.003241
      6.78619      4.38827      0.34843        -0.002495     -0.004509     -0.000828
      2.91847      4.69252      5.78477        -0.003828     -0.000193     -0.003382
      6.45290      4.10847      8.40953        -0.000217     -0.000864     -0.003834
      1.40161      1.01437      0.47597        -0.001250     -0.003284     -0.001216
      8.23203      8.08885      5.83664        -0.001376     -0.001664      0.000182
 -----------------------------------------------------------------------------------
    total drift:                                0.022696      0.012679      0.004627
```

The levels, in eV, are:

```
on the mesh  k = -0.3333 0.3333 0.5000  highest filled 0.9120  lowest empty 4.4925
on the mesh  k = 0.0000 0.0000 0.0000  highest filled 0.7849  lowest empty 3.7477
at an edge   k = -0.2500 0.2500 0.5000  highest filled 0.9436  lowest empty 4.4934
at an edge   k = 0.0000 0.0000 0.0000  highest filled 0.7853  lowest empty 3.7479
```

The gap is 3.7477 − 0.9436 = 2.8041 eV.

The stress that the unstrained cell keeps does work on any strain, which would favour one sign. So the strain energy is the energy less V₀ σ₀:ε, where ε is the whole strain of the relaxed cell. Together, the points are:

| misfit (%) | energy (meV/atom) | strain energy (meV/atom) | from the elastic tensor (meV/atom) | mean tension in the plane (GPa) | strain along the normal (%) | space group | gap (eV) |
| --- | --- | --- | --- | --- | --- | --- | --- |
| -1.5 | 2.26 | 2.12 | 2.10 | -1.234 | 0.95 | P1 | 2.619 |
| 0.0 | 0.00 | 0.00 | 0.00 | 0.000 | 0.00 | P1 | 2.609 |
| 1.5 | 1.91 | 2.06 | 2.10 | 1.137 | -0.82 | P1 | 2.614 |
| 3.0 | 6.28 | 6.52 | 8.41 | 1.762 | -2.39 | P1 | 2.804 |

The elastic tensor gives this plane a biaxial modulus M of 82.3 GPa, an energy of M e² per volume, and a strain along the normal of -0.52 e. The strain energies depart from that as the response stops being linear.

A strain can split a band edge or change which band it is, so the gap's slope is given for each side, from the unstrained point and the nearest other. For each 1% by which the misfit rises it is -7 meV when squeezed and +3 ± 62 meV when stretched.

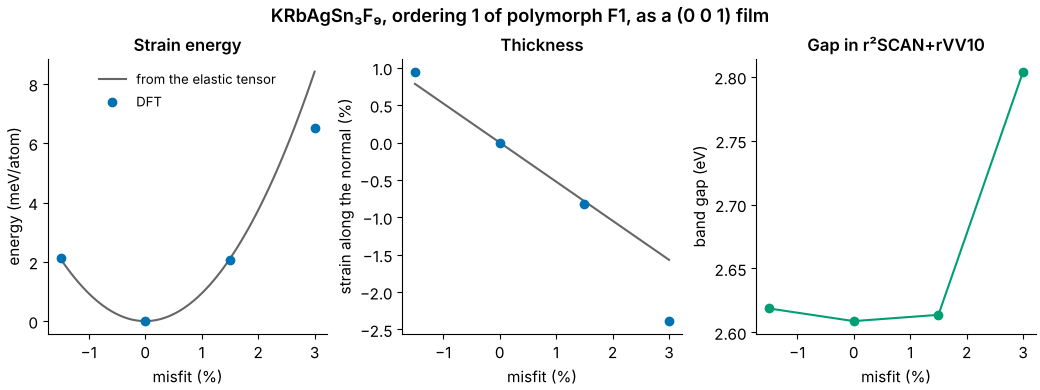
The strain energy of ordering 1 of polymorph F1 when its (0 0 1) plane is stretched or squeezed equally in all directions (left), and its strain along the normal (middle) and its gap in DFT (right). The grey lines are what the elastic tensor predicts.

Of the relaxations that are used, 1 stopped short of the limits, with forces of up to 22 meV/Å.

Too few pressures are left for a fit.

### Runs that are left out

The relaxation at -1 GPa is left out, since under that tension the cell had swollen by 3% and had not settled. Its last point was:

```
DAV:  13    -0.357395639491E+03   -0.59661E-06   -0.62435E-06  2480   0.214E-02
   1 F= -.35739564E+03 E0= -.35739564E+03  d E =-.148319E-83
  in kB     -11.82775   -11.92829   -11.70884    -0.00518    -0.07007    -0.18745
```

The last point's cell, positions and forces are:

```
  volume of cell :      565.26
      direct lattice vectors                 reciprocal lattice vectors
     7.512727644  0.025269918 -0.003600798     0.133284633 -0.052417084  0.001825536
     2.750532175  6.994034415  0.001761349    -0.000502749  0.143187806 -0.044066849
     1.157906612  3.319479551 10.772879688     0.000044632 -0.000040931  0.092833506

 POSITION                                       TOTAL-FORCE (eV/Angst)
 -----------------------------------------------------------------------------------
      5.16514      5.94696      8.85562        -0.000537      0.007137      0.004015
      9.04964      6.21582      5.37504         0.003955      0.004258     -0.001576
      3.65252      7.44932      7.02447        -0.003360     -0.000315     -0.017985
      1.83077      3.62149      4.68144        -0.004093      0.003319      0.002124
      4.01808      5.48261      4.61354         0.002571      0.008380     -0.002838
      7.69917      5.55535      1.82744         0.001260      0.006247      0.003250
      8.01361      2.97551      1.18350         0.004081      0.000901     -0.003316
      3.46976      7.63152     10.09528        -0.024717     -0.004975      0.029491
      5.51556      3.66454      1.86754        -0.005265     -0.001014      0.004853
      8.08588      2.83499      8.47785        -0.001502      0.014070     -0.005539
      4.35742      3.03698      5.63780        -0.000099      0.004088     -0.010838
      7.10754      5.01139      7.21726         0.023653      0.025056     -0.033620
      6.77275      7.44100      4.70139        -0.002780      0.004462     -0.004704
      6.53801      1.80207      4.67544         0.006367      0.008315     -0.014799
      2.76263      1.70868      1.91993         0.004046      0.002782     -0.000320
      5.13420      6.14424      0.91671        -0.000497      0.003513      0.009797
      7.23720      4.78280     10.30883         0.010681      0.011076      0.016340
      3.00190      7.37457      1.96909         0.000953      0.003023     -0.000214
      5.28771      1.11407      2.30073         0.002847      0.001311      0.004105
      4.25177      8.04906      4.32394        -0.003210      0.004673     -0.002720
      2.85947      4.55959      2.11067         0.000476     -0.003224      0.004077
      6.67470      4.60323      4.39960         0.003080      0.006746     -0.004284
      2.98201      4.25254      8.67408         0.003651     -0.014033      0.052096
      7.37230      8.80927      8.66637        -0.021073     -0.085321     -0.030969
      4.69012      8.07975      8.60678         0.036481      0.026395     -0.025334
      6.66499      4.50717      0.45275         0.009048      0.001491     -0.010618
      2.90325      4.63865      6.03648        -0.000038     -0.001641      0.005072
      6.27340      4.04658      8.72669        -0.035065     -0.036064      0.022715
      1.44210      1.10230      0.53774        -0.008830     -0.001401     -0.006583
      8.09838      8.02466      6.09977        -0.002082      0.000745      0.018320
 -----------------------------------------------------------------------------------
    total drift:                               -0.005177     -0.106507      0.027335
```

The relaxation at 1 GPa is left out, since its atoms were still moving when it stopped, with a force of 65 meV/Å. Its last point was:

```
DAV:  17    -0.357394866589E+03   -0.63409E-06   -0.93035E-06  2520   0.273E-02
   1 F= -.35739487E+03 E0= -.35739487E+03  d E =-.528796E-53
  in kB       7.21387     7.01086     6.62838     0.19085     0.11140     0.09741
```

The last point's cell, positions and forces are:

```
  volume of cell :      531.12
      direct lattice vectors                 reciprocal lattice vectors
     7.348696533 -0.021467745 -0.023398166     0.135931770 -0.052467667  0.002038303
     2.647444719  6.857739758 -0.030535648     0.000283209  0.145512894 -0.044559672
     1.084190862  3.217319498 10.513284809     0.000303350  0.000305869  0.094992864

 POSITION                                       TOTAL-FORCE (eV/Angst)
 -----------------------------------------------------------------------------------
      4.97033      5.92854      8.90489        -0.006793      0.004375      0.006667
      8.83332      5.98482      5.17841         0.004279     -0.008800     -0.011445
      3.48898      7.19256      6.80980        -0.005833     -0.000840     -0.001061
      1.76055      3.47670      4.55494         0.000165     -0.000737     -0.005875
      3.94766      5.32395      4.43212         0.002362     -0.000748      0.002545
      7.49536      5.39675      1.78067        -0.002191      0.002732     -0.000597
      7.81256      2.86057      1.15145         0.001371     -0.005937      0.006288
      3.15113      7.73016      9.81003        -0.004988     -0.006342      0.000917
      5.33375      3.51048      1.80807        -0.003138     -0.000750     -0.004770
      7.78280      2.81864      7.95210        -0.003099      0.000442      0.001728
      4.27394      2.88837      5.41436         0.003072     -0.008342      0.004359
      6.76378      5.13964      7.03335        -0.003446     -0.014204      0.003150
      6.58404      7.17806      4.54446        -0.001745     -0.002209     -0.001352
      6.44022      1.67083      4.52868        -0.001678      0.003878      0.006393
      2.68378      1.64740      1.87244        -0.002875      0.000056      0.006266
      4.95488      5.96322      0.91069        -0.003261     -0.019784      0.000563
      7.10624      4.59522     10.07788         0.012412      0.000245     -0.012968
      2.83669      7.18519      1.92875        -0.003927     -0.003512     -0.002436
      5.12658      1.02821      2.25957         0.000283     -0.001863      0.003093
      4.15099      7.83335      4.17204         0.001469     -0.002451      0.001311
      2.74954      4.42761      2.04542         0.007395      0.001663     -0.009675
      6.52433      4.40625      4.26152         0.003428      0.007040     -0.008706
      3.02304      4.04718      8.46357        -0.034867      0.038111      0.040216
      7.21874      8.48907      8.41091        -0.008797      0.018283      0.004553
      4.46649      7.99666      8.35540         0.008435     -0.012396     -0.009578
      6.47188      4.36167      0.40478         0.004805     -0.006167     -0.017500
      2.86566      4.49225      5.87509        -0.008535      0.008322      0.003323
      6.04459      4.00853      8.49129         0.015203      0.009873      0.022657
      1.34682      1.03342      0.51196         0.031588      0.012148     -0.034516
      7.91395      7.76184      5.92378        -0.001093     -0.012086      0.006448
 -----------------------------------------------------------------------------------
    total drift:                                0.026203      0.043052      0.008208
```

The relaxation at 4 GPa is left out, since its atoms were still moving when it stopped, with a force of 42 meV/Å. By then one Rb–F contact had come from 3.82 Å at rest to a bond's 2.98, so the structure was rearranging. Its last point was:

```
DAV:  13    -0.356680802324E+03   -0.12609E-05   -0.14874E-05  3448   0.361E-02
   1 F= -.35668080E+03 E0= -.35668080E+03  d E =-.160022E-14
  in kB      39.07773    38.31473    38.47552     0.71344    -0.15065     0.02663
```

The last point's cell, positions and forces are:

```
  volume of cell :      486.89
      direct lattice vectors                 reciprocal lattice vectors
     7.163950647  0.135568789  0.081629899     0.140730342 -0.057980909 -0.003979251
     2.729625819  6.657342292 -0.466816440    -0.002415513  0.148743437 -0.035040488
     1.277380323  2.405645804 10.123674525    -0.001246129  0.007326278  0.097194684

 POSITION                                       TOTAL-FORCE (eV/Angst)
 -----------------------------------------------------------------------------------
      4.86607      5.36968      8.70796        -0.007411      0.029796     -0.004007
      8.95062      5.14291      4.72465         0.027672      0.021319      0.014128
      3.59087      6.21897      6.27807         0.005783     -0.007263      0.006426
      2.45026      2.58225      4.06942         0.007015      0.007020      0.005467
      4.33622      4.58885      4.03795        -0.000870      0.004635      0.006660
      6.98167      5.60253      1.68055         0.008971      0.000511     -0.005507
      7.65067      3.19427      1.08121        -0.001669      0.006158     -0.014476
     10.40234      7.59726      9.19426         0.015063     -0.009110      0.004873
      5.10247      3.54663      1.59531         0.001205      0.006325     -0.006806
      7.68940      2.37525      7.39829        -0.022492     -0.005754     -0.002832
      4.92356      2.37324      5.25802        -0.030415     -0.011143      0.011127
      6.45997      4.66092      6.66834        -0.005547     -0.001662      0.009150
      6.82446      6.52958      4.30439         0.001225      0.008836     -0.013615
      9.55339      7.57701      4.08849        -0.008216     -0.014412      0.002791
      2.61035      1.68188      1.48722         0.004263      0.006427     -0.003283
      4.51729      5.85622      0.56502        -0.037000      0.007492      0.007530
      7.19998      4.24279      9.60013        -0.009176      0.005155     -0.004767
      7.05888      0.79928      1.91616         0.006772     -0.005187      0.012294
      4.76355      1.35411      2.70389         0.011967      0.014054     -0.006110
      4.64902      6.84651      3.12603         0.003720     -0.012416      0.019744
      2.54017      4.51631      1.79781         0.002298      0.002356      0.012814
      6.89753      3.66937      3.93532        -0.004790     -0.004443     -0.027713
      2.97646      3.28206      7.97344         0.016491     -0.024147     -0.013590
      7.39809      7.69252      7.87821         0.006094     -0.003418      0.002930
      4.61603      7.22938      7.68674         0.031891      0.014434      0.023545
      6.18440      4.47293      0.22050        -0.002958     -0.016073      0.030244
      3.29337      3.73827      5.47257         0.015866     -0.021440      0.002414
      5.99262      3.47011      8.19025        -0.026312     -0.009531     -0.012515
      1.07108      1.14453      0.32307         0.002308      0.004308     -0.018715
      8.33626      6.99169      5.54839        -0.011748      0.007174     -0.038203
 -----------------------------------------------------------------------------------
    total drift:                                0.033614     -0.031606      0.005140
```

The relaxation at 7 GPa is left out, since its atoms were still moving when it stopped, with a force of 42 meV/Å. By then one Ag–F contact had come from 3.87 Å at rest to a bond's 2.64, so the structure was rearranging. Its last point was:

```
DAV:  15    -0.355543681548E+03    0.11403E-06   -0.27129E-06  2680   0.257E-02
   1 F= -.35554368E+03 E0= -.35554368E+03  d E =-.365236E-11
  in kB      66.66703    66.61319    66.61262     0.19604     0.10150     0.02797
```

The last point's cell, positions and forces are:

```
  volume of cell :      445.79
      direct lattice vectors                 reciprocal lattice vectors
     7.112581841  0.277569535  0.218381899     0.143219545 -0.062106847 -0.006510442
     2.841449497  6.587972663 -0.339010907    -0.004731639  0.151832047 -0.038875856
     1.516988841  2.495773734  9.562762776    -0.003438403  0.006800935  0.103342773

 POSITION                                       TOTAL-FORCE (eV/Angst)
 -----------------------------------------------------------------------------------
      4.79774      5.45996      8.31598         0.004447      0.023678     -0.006315
      9.17522      5.28489      4.35834         0.027053      0.014399      0.005827
      3.97984      6.33483      5.81156         0.013676      0.002546      0.007756
      2.62555      2.43836      3.99120        -0.005232      0.002424     -0.000236
      4.49063      4.45617      4.04666        -0.007274      0.009632     -0.004896
      7.31775      5.62599      1.77214         0.005212      0.001504      0.009864
      7.86461      3.05956      1.46805         0.006936      0.000709     -0.007140
     10.55040      7.88136      8.92692         0.012936     -0.001412     -0.006670
      5.44057      3.69742      1.83668        -0.000710      0.013620     -0.007017
      7.75050      2.56854      7.03770         0.023239     -0.005070     -0.003089
      5.07332      2.47465      5.40111         0.003459     -0.011531      0.011699
      6.65151      4.87319      6.62709        -0.005476     -0.008951      0.005124
      7.00143      6.68107      4.31905         0.001695     -0.000859      0.009040
      9.75731      7.76661      3.97158        -0.005757     -0.002342     -0.000976
      2.91359      1.42411      1.07650        -0.017504     -0.005550     -0.009126
      4.79708      5.66592      0.41926         0.019306     -0.011180     -0.007911
      7.12582      4.34093      9.41887        -0.009695     -0.006899     -0.007548
     10.01629      7.22776      1.48444        -0.009179      0.009962     -0.004958
      4.92881      1.43726      2.56642         0.012850      0.004457     -0.000190
      4.89128      6.65589      3.00932        -0.002870      0.002162     -0.009591
      2.87554      4.23963      1.65101        -0.025346     -0.012159      0.011143
      7.05464      3.81288      4.08230        -0.026625     -0.021206      0.011435
      9.01880      5.36408      7.69359         0.005097      0.003129     -0.018223
      7.46461      7.83408      7.58444        -0.020888     -0.005990      0.001206
      4.83432      7.40088      7.27121         0.000715      0.001738      0.005699
      6.60780      4.38345      0.40418        -0.008098     -0.022169     -0.005360
      3.30593      3.67335      5.43074        -0.002840     -0.009572      0.002061
      5.92555      3.61646      8.00616         0.033129      0.024326     -0.005805
      1.18682      0.99673      0.08959        -0.004085      0.005979      0.035529
      8.65546      6.99874      5.40393        -0.018171      0.004624     -0.011331
 -----------------------------------------------------------------------------------
    total drift:                                0.021610      0.020294      0.013671
```

The relaxation at a misfit of -3% is left out, since its atoms were still moving when it stopped, with a force of 132 meV/Å. Its last point was:

```
DAV:  14    -0.357194802570E+03   -0.36954E-06   -0.87641E-06  3024   0.292E-02
   1 F= -.35719480E+03 E0= -.35719480E+03  d E =-.294045E-23
  in kB      19.91992    21.48930    -2.53192    -2.40489    -0.01399    -0.09531
```

The last point's cell, positions and forces are:

```
  volume of cell :      526.22
      direct lattice vectors                 reciprocal lattice vectors
     7.202276050  0.002319587 -0.080352759     0.138894596 -0.054120990  0.002883366
     2.616454980  6.710992438 -0.071411061    -0.000523548  0.148759723 -0.042632952
     0.988453874  3.115202743 10.857779500     0.001024443  0.000577864  0.091840806

 POSITION                                       TOTAL-FORCE (eV/Angst)
 -----------------------------------------------------------------------------------
      4.72707      5.81373      9.26091         0.006888     -0.010168      0.000125
      8.57433      5.79521      5.31633        -0.000933      0.002572     -0.005552
      3.30581      6.96841      7.05440        -0.000774     -0.005799     -0.000692
      1.80954      3.32711      4.70401         0.000647     -0.007584      0.001340
      3.84097      5.21258      4.58255        -0.003435     -0.006387     -0.007391
      7.29714      5.30669      1.76417         0.008332     -0.002124     -0.002829
      7.75582      2.84066      1.06460         0.005082     -0.007604      0.002449
      3.01874      7.74039     10.06768         0.001259     -0.009151     -0.003429
      5.27349      3.36134      1.78469         0.006993     -0.006094      0.003672
      7.54419      2.81920      8.01212         0.007524     -0.006633     -0.001772
      4.33996      2.88797      5.67380         0.002087      0.003056      0.006929
      6.35217      5.09833      7.20175         0.007334     -0.002905      0.001542
      6.42247      7.09289      4.75245        -0.002061      0.003710      0.004192
      6.35965      1.59061      4.76836         0.002657     -0.001132     -0.000361
      2.67270      1.51964      1.81043         0.008877     -0.011217      0.002142
      4.75652      5.73476      0.84053         0.000503     -0.007094     -0.007600
      7.00780      4.59226     10.20613         0.005304     -0.016087      0.002863
      2.74285      7.04868      1.81873         0.004233     -0.011034     -0.002898
      5.01993      0.98582      2.53277         0.006373     -0.005322     -0.000919
      4.07448      7.63435      4.06427         0.000450     -0.001443     -0.001957
      2.70413      4.30656      2.10837         0.007993     -0.013613     -0.011057
      6.40680      4.30936      4.32791         0.000100      0.008801     -0.000101
      2.83668      3.91629      8.68994         0.014752      0.124202     -0.018194
      7.07006      8.23005      8.67039        -0.120943      0.023169      0.047390
      4.31297      7.82175      8.56441         0.009095      0.001955      0.002843
      6.33572      4.25765      0.34255         0.003293     -0.009795     -0.005988
      2.82814      4.37675      6.07987         0.003330     -0.007239     -0.002601
      5.83328      3.93477      8.72455         0.005996     -0.005879     -0.001727
      1.31495      0.97732      0.42284         0.003706     -0.010005     -0.003045
      7.78635      7.58993      6.15136         0.005339     -0.003157      0.002626
 -----------------------------------------------------------------------------------
    total drift:                               -0.082138      0.170299      0.042512
```

### Ordering 2 of polymorph F1, which stands for 20% of the weight at 300 K

The settings and the unstrained structure are those of the elastic constants: VASP with plane waves up to 600 eV and r²SCAN+rVV10, in a cell of 30 atoms with a 3×3×2 k-mesh. There is no spin polarisation or spin–orbit coupling. Normal stresses first have the finite basis's offset taken off, which the strained cells put at 0.302 GPa, with tension positive, times the unstrained volume over the cell's own. The unstrained cell keeps a stress of -0.024 -0.003 0.013 0.005 0.004 -0.023 GPa, with tension positive and in the order xx, yy, zz, yz, xz, xy. All pressures, stresses and energies here are counted from the unstrained cell's. A gap is the least over the k-mesh and the two k-points at which an earlier k-mesh had its band edges, so an edge that moved elsewhere, or to another k-point that was equivalent before the strain, would be missed. The k-points are in the calculated cell's reciprocal vectors. A relaxation starts from a guess in the open learned potential PET-OMat, as far as that stays near the start, and DFT takes it to forces under 10 meV/Å, or 20 after eight points. One that doesn't get there may end by repeating its best geometry. For each point the listings have VASP's last cycle, its energy in eV and its stress, and then the largest force. The stress is in kbar, in the order xx, yy, zz, xy, yz, zx, and is positive in compression, so a tenth of the mean of the first three is a pressure in GPa. The unstrained cell's last point was:

```
DAV:  14    -0.357435113434E+03   -0.54497E-08   -0.10060E-07  2250   0.573E-03
   1 F= -.35743511E+03 E0= -.35743511E+03  d E =-.227599E-78
  in kB      -2.77944    -2.98473    -3.14775     0.23422    -0.04992    -0.03765
```

The levels, in eV, are:

```
on the mesh  k = 0.3333 0.0000 0.5000  highest filled 1.2942  lowest empty 4.3203
on the mesh  k = 0.0000 0.0000 0.0000  highest filled 1.1484  lowest empty 3.9777
at an edge   k = -0.2500 0.2500 0.5000  highest filled 1.3432  lowest empty 4.7034
at an edge   k = 0.0000 0.0000 0.0000  highest filled 1.1485  lowest empty 3.9777
```

The gap is 3.9777 − 1.3432 = 2.6345 eV.

### Under pressure

At each pressure the cell and the atoms relax to the least enthalpy, E + PV. The cell keeps its atoms and whatever symmetry it has, so a transition that needs a larger or less symmetric one would not show. Space groups are those found within 0.01 Å.

At a target of -1.00 GPa the points were:

```
point 1
DAV:  20    -0.357435110138E+03    0.64961E-06   -0.13416E-05  3584   0.260E-02
   1 F= -.35743511E+03 E0= -.35743511E+03  d E =-.123619E-48
  in kB      -2.90797    -3.11208    -3.27405     0.23443    -0.04996    -0.03775
  largest force 6.7 meV/Å
point 2
DAV:  19    -0.357390237165E+03   -0.67407E-06   -0.63051E-06  2864   0.233E-02
   1 F= -.35739024E+03 E0= -.35739024E+03  d E =-.381785E-24
  in kB     -11.11656   -11.49525   -11.37840     0.36929     0.13801     0.15121
  largest force 41.9 meV/Å
point 3
DAV:  18    -0.357354728407E+03    0.59954E-06   -0.37742E-06  2632   0.254E-02
   1 F= -.35735473E+03 E0= -.35735473E+03  d E =-.504548E-15
  in kB     -14.23143   -14.32386   -14.73193     0.28520    -0.40283    -0.51706
  largest force 51.7 meV/Å
point 4
DAV:  14    -0.357371059611E+03    0.51918E-06   -0.36097E-06  2752   0.306E-02
   1 F= -.35737106E+03 E0= -.35737106E+03  d E =-.599793E-82
  in kB     -12.93496   -13.12183   -13.18805     0.17068     0.04426     0.04251
  largest force 25.7 meV/Å
point 5
DAV:  16    -0.357375181874E+03    0.33349E-06   -0.10479E-05  3584   0.220E-02
   1 F= -.35737518E+03 E0= -.35737518E+03  d E =-.467239E-75
  in kB     -12.50252   -12.64645   -12.88577     0.16333    -0.07352    -0.05811
  largest force 15.7 meV/Å
point 6
DAV:  17    -0.357373835374E+03   -0.58209E-06   -0.63197E-06  3168   0.266E-02
   1 F= -.35737384E+03 E0= -.35737384E+03  d E =-.675518E-73
  in kB     -12.50229   -12.63517   -13.04787     0.20054    -0.05849    -0.05028
  largest force 47.1 meV/Å
point 7
DAV:  16    -0.357372660090E+03   -0.86689E-06   -0.12877E-05  4384   0.305E-02
   1 F= -.35737266E+03 E0= -.35737266E+03  d E =-.407042E-72
  in kB     -12.93791   -13.16957   -13.34791     0.26643    -0.05930    -0.04079
  largest force 11.2 meV/Å
point 8
DAV:  14    -0.357374176468E+03    0.43290E-06   -0.21032E-06  2536   0.195E-02
   1 F= -.35737418E+03 E0= -.35737418E+03  d E =-.778365E-74
  in kB     -12.61824   -12.85238   -12.98381     0.29391    -0.02969    -0.03534
  largest force 16.7 meV/Å
point 9
DAV:  12    -0.357374170508E+03   -0.14455E-05   -0.76439E-06  3296   0.306E-02
   1 F= -.35737417E+03 E0= -.35737417E+03  d E =-.448067E-71
  in kB     -12.65685   -12.85300   -13.00520     0.25208    -0.05688    -0.03753
  largest force 18.6 meV/Å
point 10
DAV:   9    -0.357375522215E+03   -0.49712E-06   -0.22764E-06  2696   0.227E-02
   1 F= -.35737552E+03 E0= -.35737552E+03  d E =-.359196E-71
  in kB     -12.49672   -12.65853   -12.81136     0.20060    -0.02498    -0.03856
  largest force 14.1 meV/Å
```

The last point's cell, positions and forces are:

```
  volume of cell :      566.73
      direct lattice vectors                 reciprocal lattice vectors
     7.518891925  0.038859650  0.000204604     0.133266213 -0.051831900 -0.000408597
     2.729947832  7.019028909  0.000497923    -0.000736559  0.142759611 -0.046326285
     1.393886686  3.499028562 10.760484606    -0.000002500 -0.000005620  0.092934769

 POSITION                                       TOTAL-FORCE (eV/Angst)
 -----------------------------------------------------------------------------------
      7.73205      8.01002      8.84992         0.001381     -0.000777     -0.001385
      3.85762      7.72176      5.36430        -0.000645     -0.000321      0.001031
      9.24061      6.55360      7.06886         0.000776      0.001012     -0.002110
      8.35699      3.31556      4.61759         0.001352      0.001607     -0.001403
      8.91445      8.50192      4.59977        -0.003089     -0.001870     -0.003715
      2.28361      1.60977      1.85849        -0.001413     -0.000705      0.001246
      2.48853      4.19454      1.18620        -0.000908      0.000856      0.000046
      9.36659      6.33365     10.22751         0.001136      0.000287      0.003379
      4.81398      3.01998      1.82435         0.001475      0.001099      0.001153
      2.10098      4.19254      8.46486         0.000445     -0.001986      0.000598
      5.85529      3.93018      5.63333        -0.002584      0.002983     -0.002748
      5.75139      8.96142      7.16441        -0.000933     -0.002917     -0.005647
      6.17243      6.53541      4.71862         0.000775      0.000873     -0.000719
      3.63275      5.13624      4.71773        -0.001467     -0.000013     -0.001601
      7.54833      4.97657      1.92181        -0.001997     -0.000068      0.002261
      4.50006      0.41472      0.91374        -0.001986      0.001904      0.002851
      5.59678      9.17323     10.16447        -0.001996     -0.003197      0.005165
      9.72507      6.81069      1.93940         0.000296      0.001222      0.000861
      7.33240      2.39275      2.21434        -0.001308      0.000157      0.000381
      8.68532      5.91464      4.32787        -0.001071      0.000231     -0.000213
      3.51832      2.34804      4.37663         0.006479      0.000682     -0.000130
      4.88611      5.84260      2.17912         0.004349      0.000863      0.001115
     10.17318      9.78818      8.65182        -0.010529     -0.008233      0.004495
      5.58989      5.10477      8.65211         0.001000     -0.003589     -0.004273
      8.22342      5.90933      8.65459        -0.002322     -0.004200      0.000107
      3.47170      2.41079      0.45086        -0.001470      0.002022      0.000352
      7.30390      2.33277      6.01525         0.004058      0.000534      0.005366
      3.91819      2.89283      8.65415         0.005119      0.008250      0.001104
      8.68911      5.83684      0.52597         0.004282      0.000889     -0.008742
      4.83991      5.94624      6.10757         0.000793      0.002404      0.001173
 -----------------------------------------------------------------------------------
    total drift:                                0.007575     -0.007768     -0.000659
```

The levels, in eV, are:

```
on the mesh  k = -0.3333 0.3333 0.0000  highest filled 1.0641  lowest empty 4.3810
on the mesh  k = 0.0000 0.0000 0.0000  highest filled 0.8789  lowest empty 3.7216
at an edge   k = -0.2500 0.2500 0.5000  highest filled 1.0995  lowest empty 4.3943
at an edge   k = 0.0000 0.0000 0.0000  highest filled 0.8789  lowest empty 3.7216
```

The gap is 3.7216 − 1.0995 = 2.6221 eV.

At a target of 1.00 GPa the points were:

```
point 1
DAV:  22    -0.357275045981E+03   -0.12159E-05   -0.62831E-06  2888   0.225E-02
   1 F= -.35727505E+03 E0= -.35727505E+03  d E =-.159632E-44
  in kB       7.01822     7.39827     6.08187     0.28392     0.00633     0.10131
  largest force 123.3 meV/Å
point 2
DAV:  26    -0.357346891636E+03   -0.43749E-06   -0.12671E-06  2240   0.204E-02
   1 F= -.35734689E+03 E0= -.35734689E+03  d E =-.197737E-36
  in kB       6.35240     7.13695     6.69291    -0.67298     0.32122     0.16279
  largest force 85.8 meV/Å
point 3
DAV:  46    -0.357372876537E+03   -0.27278E-06   -0.24437E-06  2240   0.219E-02
   1 F= -.35737288E+03 E0= -.35737288E+03  d E =-.380259E-24
  in kB       5.44824     5.36485     5.00138     0.00656     0.58219     0.58827
  largest force 155.7 meV/Å
point 4
DAV:  29    -0.357382437918E+03    0.10908E-05   -0.24202E-06  2432   0.164E-02
   1 F= -.35738244E+03 E0= -.35738244E+03  d E =-.771005E-32
  in kB       6.68148     5.27650     4.75263     1.21846    -0.23903    -0.07636
  largest force 101.5 meV/Å
point 5
DAV:  15    -0.357381837672E+03    0.82757E-07   -0.88948E-06  3368   0.328E-02
   1 F= -.35738184E+03 E0= -.35738184E+03  d E =-.518391E-34
  in kB       7.03921     6.15593     5.68420     0.90644     0.38100     0.72701
  largest force 161.1 meV/Å
point 6
DAV:  20    -0.357379040125E+03    0.14935E-05   -0.21743E-06  2544   0.206E-02
   1 F= -.35737904E+03 E0= -.35737904E+03  d E =-.101989E-22
  in kB       8.15653     8.30289     8.37263    -0.28511     0.16440     0.07212
  largest force 154.7 meV/Å
point 7
DAV:  19    -0.357358919474E+03   -0.79242E-07   -0.75233E-06  3112   0.289E-02
   1 F= -.35735892E+03 E0= -.35735892E+03  d E =-.423888E-20
  in kB       8.83282    10.05958    10.43171    -1.52200    -0.50231    -0.88369
  largest force 333.4 meV/Å
point 8
DAV:  20    -0.357370473065E+03   -0.35352E-06   -0.62866E-06  2696   0.233E-02
   1 F= -.35737047E+03 E0= -.35737047E+03  d E =-.708059E-28
  in kB       6.48870     7.09954     8.34342    -0.63844    -1.09780    -0.91816
  largest force 312.6 meV/Å
point 9
DAV:  23    -0.357365549829E+03   -0.12933E-05   -0.13664E-05  3736   0.355E-02
   1 F= -.35736555E+03 E0= -.35736555E+03  d E =-.285378E-30
  in kB       6.23047     6.09922     5.09430     0.25803     0.77514     0.42875
  largest force 290.1 meV/Å
point 10
DAV:  25    -0.357383106677E+03    0.13997E-05   -0.34251E-06  2600   0.244E-02
   1 F= -.35738311E+03 E0= -.35738311E+03  d E =-.282825E-24
  in kB       7.16194     7.01842     7.57598    -0.02359    -0.15990     0.01972
  largest force 76.1 meV/Å
point 11
DAV:  16    -0.357379131621E+03   -0.92085E-06   -0.12307E-05  3600   0.316E-02
   1 F= -.35737913E+03 E0= -.35737913E+03  d E =-.938052E-27
  in kB       7.81031     7.25473     6.74516     0.91659     0.16090     0.18354
  largest force 81.6 meV/Å
point 12
DAV:  16    -0.357379267809E+03   -0.79569E-06   -0.12382E-05  3128   0.373E-02
   1 F= -.35737927E+03 E0= -.35737927E+03  d E =-.437984E-25
  in kB       6.98383     6.29968     5.02176     0.79087     0.29208     0.51115
  largest force 160.7 meV/Å
point 13
DAV:  15    -0.357385705677E+03   -0.14328E-05   -0.12746E-05  3344   0.336E-02
   1 F= -.35738571E+03 E0= -.35738571E+03  d E =-.210782E-24
  in kB       6.84058     6.45561     6.06047     0.42454     0.01854     0.10279
  largest force 89.5 meV/Å
point 14
DAV:  14    -0.357387986483E+03   -0.62569E-06   -0.70443E-06  3232   0.262E-02
   1 F= -.35738799E+03 E0= -.35738799E+03  d E =-.445286E-23
  in kB       5.95280     5.96964     5.81041    -0.44728    -0.20055    -0.05160
  largest force 106.3 meV/Å
point 15
DAV:  12    -0.357385968722E+03   -0.11913E-05   -0.11271E-05  3488   0.354E-02
   1 F= -.35738597E+03 E0= -.35738597E+03  d E =-.127585E-23
  in kB       6.85591     6.49101     6.35006     0.38024    -0.07606    -0.01713
  largest force 17.4 meV/Å
```

The last point's cell, positions and forces are:

```
  volume of cell :      531.97
      direct lattice vectors                 reciprocal lattice vectors
     7.364952181 -0.014058910  0.005847781     0.135679962 -0.051730956 -0.000635267
     2.625420952  6.886090089 -0.011032015     0.000314363  0.145024717 -0.047262423
     1.349631905  3.411165636 10.476136772    -0.000075406  0.000181596  0.095405619

 POSITION                                       TOTAL-FORCE (eV/Angst)
 -----------------------------------------------------------------------------------
      7.52566      7.73619      8.88593        -0.002362      0.005209     -0.003791
      3.70707      7.56745      5.14841         0.002374      0.000053      0.000875
      9.02206      6.50928      6.87277        -0.000268     -0.002599      0.004954
      8.18180      3.20762      4.44658        -0.002835     -0.000977      0.002919
      8.62299      8.29216      4.42264         0.003570      0.001938      0.002813
      2.18448      1.54719      1.80277         0.002146     -0.002550      0.001169
      2.37227      4.10787      1.22231         0.004763     -0.001224     -0.002601
      9.31499      6.01966      9.95893         0.001360      0.002813     -0.002910
      4.70126      2.98511      1.76456        -0.001142     -0.003383     -0.000231
      2.13162      4.08482      7.98575        -0.002858      0.005199      0.000216
      5.71803      3.84889      5.43783         0.001006     -0.011196      0.004065
      5.67883      8.54305      6.96608         0.001559      0.002787      0.002424
      6.01168      6.42773      4.58757        -0.002580     -0.003462      0.002425
      3.47702      5.00747      4.61932         0.003053      0.001968      0.005150
      7.29657      4.83942      1.89521         0.000228     -0.000966      0.001672
      4.39470      0.39591      0.92232         0.003389     -0.002353     -0.000685
      5.29744      9.01756      9.88322         0.003812     -0.000685     -0.007696
      9.48190      6.65133      1.93888        -0.001416     -0.002532     -0.002401
      7.14051      2.30538      2.14090         0.001120     -0.001645      0.000505
      8.43965      5.74711      4.22507         0.002156      0.001251      0.000594
      3.42195      2.30165      4.22705         0.000828      0.001037      0.001857
      4.72198      5.72821      2.15416         0.001348     -0.004076     -0.003429
      9.97086      9.54894      8.41484        -0.014639      0.000369      0.003499
      5.46284      4.96321      8.41836        -0.001324      0.016611      0.004974
      8.08548      5.69334      8.42817         0.003717      0.001511     -0.004094
      3.34506      2.38436      0.40704        -0.005221      0.003201     -0.000134
      7.11812      2.24439      5.84057        -0.004262      0.007895     -0.002773
      6.49685      9.61776      8.42038        -0.000975     -0.011851      0.000483
      8.45094      5.69721      0.52141         0.003413     -0.003349     -0.001617
      4.68419      5.85757      5.97665         0.000041      0.001006     -0.008234
 -----------------------------------------------------------------------------------
    total drift:                                0.006473     -0.014210      0.007103
```

The levels, in eV, are:

```
on the mesh  k = 0.3333 0.0000 0.5000  highest filled 1.5268  lowest empty 4.5395
on the mesh  k = 0.0000 0.0000 0.0000  highest filled 1.4000  lowest empty 4.1942
at an edge   k = -0.2500 0.2500 0.5000  highest filled 1.5661  lowest empty 4.9657
at an edge   k = 0.0000 0.0000 0.0000  highest filled 1.4001  lowest empty 4.1942
```

The gap is 4.1942 − 1.5661 = 2.6281 eV.

At a target of 2.00 GPa the points were:

```
point 1
DAV:  19    -0.357172689332E+03   -0.43564E-06   -0.89329E-06  3272   0.222E-02
   1 F= -.35717269E+03 E0= -.35717269E+03  d E =-.334964E-61
  in kB      13.35246    14.21380    11.88764     0.70408     0.35856     0.61187
  largest force 192.6 meV/Å
point 2
DAV:  29    -0.357222344254E+03   -0.10207E-05   -0.14716E-06  2336   0.183E-02
   1 F= -.35722234E+03 E0= -.35722234E+03  d E =-.825327E-56
  in kB      16.37725    17.05075    16.55149    -0.77672     0.32414     0.21632
  largest force 104.5 meV/Å
point 3
DAV:  22    -0.357249908246E+03    0.29350E-06   -0.64883E-06  2584   0.248E-02
   1 F= -.35724991E+03 E0= -.35724991E+03  d E =-.645871E-49
  in kB      15.70306    15.45362    14.81292     0.12344     0.58062     0.49336
  largest force 189.8 meV/Å
point 4
DAV:  29    -0.357246097563E+03    0.48178E-06   -0.31836E-06  2488   0.180E-02
   1 F= -.35724610E+03 E0= -.35724610E+03  d E =-.616780E-44
  in kB      17.11377    16.78151    15.95784     0.60348    -0.00534     0.06524
  largest force 47.6 meV/Å
point 5
DAV:  25    -0.357241970243E+03    0.78628E-06   -0.31554E-06  2512   0.227E-02
   1 F= -.35724197E+03 E0= -.35724197E+03  d E =-.102843E-43
  in kB      17.38257    17.24975    15.87590     0.37146     0.63692     1.13979
  largest force 242.1 meV/Å
point 6
DAV:  23    -0.357250501074E+03   -0.11056E-05   -0.97669E-06  3728   0.322E-02
   1 F= -.35725050E+03 E0= -.35725050E+03  d E =-.184189E-38
  in kB      17.48737    17.31538    17.61317     0.12413    -0.04394    -0.11101
  largest force 93.3 meV/Å
point 7
DAV:  18    -0.357254855100E+03   -0.12516E-05   -0.10316E-05  3472   0.285E-02
   1 F= -.35725486E+03 E0= -.35725486E+03  d E =-.390206E-42
  in kB      16.78415    16.57185    16.64986     0.17040     0.19077     0.20956
  largest force 43.6 meV/Å
point 8
DAV:  12    -0.357253675893E+03   -0.50398E-06   -0.79415E-06  3096   0.278E-02
   1 F= -.35725368E+03 E0= -.35725368E+03  d E =-.405509E-44
  in kB      17.11403    16.74015    16.74216     0.37116    -0.02308     0.02242
  largest force 34.0 meV/Å
point 9
DAV:  14    -0.357256808227E+03   -0.68795E-06   -0.82207E-06  3096   0.316E-02
   1 F= -.35725681E+03 E0= -.35725681E+03  d E =-.890383E-45
  in kB      17.22108    16.92195    16.73503     0.29252    -0.16409    -0.11360
  largest force 43.8 meV/Å
point 10
DAV:  16    -0.357261234035E+03    0.52838E-06   -0.63604E-06  2976   0.249E-02
   1 F= -.35726123E+03 E0= -.35726123E+03  d E =-.155934E-50
  in kB      17.22713    17.06607    16.69327     0.16596    -0.28301    -0.31139
  largest force 67.2 meV/Å
point 11
DAV:  20    -0.357261003101E+03    0.53857E-07   -0.27731E-06  2664   0.204E-02
   1 F= -.35726100E+03 E0= -.35726100E+03  d E =-.170343E-61
  in kB      17.30288    16.99276    15.68369     0.15865    -0.34413    -0.29063
  largest force 206.7 meV/Å
point 12
DAV:  16    -0.357261527503E+03   -0.71376E-06   -0.13974E-05  3216   0.309E-02
   1 F= -.35726153E+03 E0= -.35726153E+03  d E =-.140035E-50
  in kB      16.92723    16.68623    16.57356     0.26548    -0.03202     0.02140
  largest force 70.3 meV/Å
point 13
DAV:  17    -0.357259694728E+03    0.21292E-06   -0.75940E-06  3160   0.258E-02
   1 F= -.35725969E+03 E0= -.35725969E+03  d E =-.308551E-46
  in kB      16.72151    16.43926    16.01641     0.42778     0.08834     0.16863
  largest force 54.3 meV/Å
point 14
DAV:  13    -0.357258602368E+03   -0.10071E-05   -0.14876E-05  3488   0.325E-02
   1 F= -.35725860E+03 E0= -.35725860E+03  d E =-.494772E-42
  in kB      17.17185    16.89885    16.48477     0.33043     0.02076     0.02415
  largest force 35.6 meV/Å
point 15
DAV:  13    -0.357259711267E+03   -0.54683E-06   -0.72570E-06  3416   0.287E-02
   1 F= -.35725971E+03 E0= -.35725971E+03  d E =-.309417E-42
  in kB      17.24066    16.99117    16.87016     0.16443    -0.09415    -0.10435
  largest force 27.6 meV/Å
point 16
DAV:  13    -0.357260423010E+03    0.26048E-06   -0.14628E-05  3744   0.400E-02
   1 F= -.35726042E+03 E0= -.35726042E+03  d E =-.587171E-46
  in kB      17.07255    16.92624    17.12286     0.16765    -0.10827    -0.23258
  largest force 43.5 meV/Å
point 17
DAV:  12    -0.357261240900E+03   -0.45543E-06   -0.93656E-06  3728   0.345E-02
   1 F= -.35726124E+03 E0= -.35726124E+03  d E =-.197488E-46
  in kB      16.89199    16.74469    16.65976     0.22162    -0.03685    -0.08113
  largest force 37.1 meV/Å
point 18
DAV:  20    -0.357235012764E+03    0.42323E-06   -0.91951E-06  2832   0.296E-02
   1 F= -.35723501E+03 E0= -.35723501E+03  d E =-.115836E-47
  in kB      16.66431    16.20915    12.98555     1.13450     0.26930     1.09658
  largest force 326.1 meV/Å
point 19
DAV:  23    -0.357261496136E+03    0.31631E-06   -0.95879E-06  3192   0.302E-02
   1 F= -.35726150E+03 E0= -.35726150E+03  d E =-.554989E-42
  in kB      16.88815    16.68509    16.21074     0.29482     0.04373     0.12718
  largest force 38.8 meV/Å
point 20
DAV:  17    -0.357259728689E+03   -0.59465E-06   -0.79874E-06  3032   0.245E-02
   1 F= -.35725973E+03 E0= -.35725973E+03  d E =-.869490E-42
  in kB      16.90857    16.64850    16.03744     0.31983     0.00861     0.12185
  largest force 49.9 meV/Å
point 21
DAV:  16    -0.357260332971E+03   -0.11011E-05   -0.10700E-05  3400   0.269E-02
   1 F= -.35726033E+03 E0= -.35726033E+03  d E =-.447964E-40
  in kB      17.00257    16.75564    16.42793     0.27118    -0.01869     0.06188
  largest force 29.1 meV/Å
point 22
DAV:  12    -0.357259352362E+03   -0.86339E-06   -0.83299E-06  3336   0.255E-02
   1 F= -.35725935E+03 E0= -.35725935E+03  d E =-.225007E-40
  in kB      17.09641    16.89620    16.63125     0.20461    -0.02326     0.01608
  largest force 48.7 meV/Å
point 23
DAV:  12    -0.357259313264E+03   -0.72775E-06   -0.68501E-06  3128   0.264E-02
   1 F= -.35725931E+03 E0= -.35725931E+03  d E =-.553289E-40
  in kB      17.08918    16.92534    16.87522     0.17224    -0.04842    -0.02225
  largest force 17.6 meV/Å
```

The last point's cell, positions and forces are:

```
  volume of cell :      518.42
      direct lattice vectors                 reciprocal lattice vectors
     7.303158620 -0.034331700  0.006136922     0.136684532 -0.051711917 -0.000681026
     2.584457486  6.831402990 -0.014068891     0.000726451  0.146009784 -0.047682488
     1.329834291  3.378496019 10.365640741    -0.000079937  0.000228789  0.096408255

 POSITION                                       TOTAL-FORCE (eV/Angst)
 -----------------------------------------------------------------------------------
      7.44226      7.63231      8.84788        -0.000139     -0.000529     -0.000621
      3.64720      7.51830      5.06197         0.000706      0.001050      0.001704
      8.94832      6.46512      6.79172         0.002011     -0.000032     -0.000379
      8.09985      3.17532      4.36989         0.001512      0.000841      0.000706
      8.50507      8.21334      4.34842         0.001020      0.000019      0.000144
      2.15517      1.51028      1.78550         0.001323      0.000796      0.000050
      2.33698      4.06037      1.23741         0.001285      0.001642     -0.001787
      9.27086      5.92321      9.84868        -0.000977     -0.000233     -0.001242
      4.66406      2.96162      1.75460         0.000921      0.002078      0.000287
      2.13421      4.04193      7.83734        -0.004602     -0.000707      0.002882
      5.64744      3.81889      5.36356         0.001747      0.001175     -0.001420
      5.63165      8.40933      6.88461        -0.001406     -0.000427     -0.001483
      5.94525      6.38948      4.54587         0.000203      0.002461      0.000847
      3.40828      4.96804      4.58392         0.000254      0.001473      0.000395
      7.20813      4.77138      1.88566         0.001676      0.002004      0.001268
      4.37016      0.38335      0.93619         0.004458      0.002258      0.003526
      5.20346      8.93428      9.77777        -0.000811     -0.003494      0.006710
      9.40069      6.56976      1.93428         0.001999      0.000525     -0.001540
      7.07134      2.25564      2.09890        -0.000323      0.001366      0.004112
      8.33754      5.68883      4.18309        -0.001523      0.000066     -0.002271
      3.37856      2.29635      4.17702        -0.001834     -0.009042      0.004400
      4.67213      5.67351      2.15215        -0.007089     -0.010742     -0.011976
      9.83882      9.45930      8.32176        -0.004277      0.006288     -0.007235
      5.40122      4.92593      8.32856        -0.002713      0.004309     -0.000738
      8.02446      5.60664      8.32994         0.003852     -0.005579      0.002495
      3.31129      2.35993      0.40027        -0.000989     -0.000068      0.002279
      7.03682      2.22296      5.76460         0.000060      0.002704      0.001541
      6.43355      9.50732      8.33103         0.000301      0.000363     -0.005295
      8.36756      5.62427      0.51880         0.002923     -0.001571      0.004461
      4.61091      5.83510      5.92894         0.000433      0.001003     -0.001820
 -----------------------------------------------------------------------------------
    total drift:                               -0.009435      0.004864     -0.009693
```

The levels, in eV, are:

```
on the mesh  k = 0.3333 0.0000 0.5000  highest filled 1.7403  lowest empty 4.7351
on the mesh  k = 0.0000 0.0000 0.0000  highest filled 1.6237  lowest empty 4.3960
at an edge   k = -0.2500 0.2500 0.5000  highest filled 1.7715  lowest empty 5.1845
at an edge   k = 0.0000 0.0000 0.0000  highest filled 1.6239  lowest empty 4.3962
```

The gap is 4.3960 − 1.7715 = 2.6245 eV.

At a target of 4.00 GPa the points were:

```
point 1
DAV:  22    -0.356850675816E+03   -0.64866E-06   -0.51859E-06  2840   0.189E-02
   1 F= -.35685068E+03 E0= -.35685068E+03  d E =-.466993E-27
  in kB      30.99877    32.46647    29.96469    -0.09059     0.09490     0.26843
  largest force 226.1 meV/Å
point 2
DAV:  36    -0.356838843893E+03    0.32497E-06   -0.27646E-06  2256   0.232E-02
   1 F= -.35683884E+03 E0= -.35683884E+03  d E =-.939717E-18
  in kB      35.67435    36.53697    35.62100    -0.65080     0.02259     0.02734
  largest force 89.0 meV/Å
point 3
DAV:  26    -0.356843750690E+03   -0.50804E-06   -0.12498E-06  2200   0.188E-02
   1 F= -.35684375E+03 E0= -.35684375E+03  d E =-.167970E-18
  in kB      36.71708    36.76340    36.40386    -0.21806     0.51759     0.49653
  largest force 139.3 meV/Å
point 4
DAV:  18    -0.356855017943E+03    0.14613E-05   -0.83742E-06  3408   0.304E-02
   1 F= -.35685502E+03 E0= -.35685502E+03  d E =-.468747E-16
  in kB      36.90702    36.64848    36.68128     0.40183     0.00605    -0.31369
  largest force 52.8 meV/Å
point 5
DAV:  15    -0.356862573531E+03   -0.24520E-07   -0.93487E-06  3224   0.291E-02
   1 F= -.35686257E+03 E0= -.35686257E+03  d E =-.268642E-13
  in kB      36.98272    36.54237    36.55010     0.36952     0.08797    -0.07960
  largest force 22.8 meV/Å
point 6
DAV:  22    -0.356859765318E+03   -0.24476E-06   -0.19817E-06  2504   0.191E-02
   1 F= -.35685977E+03 E0= -.35685977E+03  d E =-.514012E-15
  in kB      36.97361    36.54012    36.57789     0.05440     0.00273     0.03314
  largest force 68.0 meV/Å
point 7
DAV:  13    -0.356858944903E+03   -0.79080E-06   -0.79994E-06  3344   0.301E-02
   1 F= -.35685894E+03 E0= -.35685894E+03  d E =-.709463E-15
  in kB      36.74334    36.60747    36.28411     0.15403     0.13330     0.15381
  largest force 31.6 meV/Å
point 8
DAV:  16    -0.356854285881E+03   -0.54992E-07   -0.89080E-06  2704   0.280E-02
   1 F= -.35685429E+03 E0= -.35685429E+03  d E =-.552334E-14
  in kB      37.05836    36.86960    36.50891     0.45741     0.03078    -0.07401
  largest force 51.0 meV/Å
point 9
DAV:  20    -0.356856619655E+03   -0.71501E-07   -0.58562E-06  3120   0.291E-02
   1 F= -.35685662E+03 E0= -.35685662E+03  d E =-.109700E-13
  in kB      36.94064    36.74905    36.75633     0.26676     0.01337    -0.02231
  largest force 76.0 meV/Å
point 10
DAV:   9    -0.356853547572E+03   -0.13079E-05   -0.13339E-05  3336   0.307E-02
   1 F= -.35685355E+03 E0= -.35685355E+03  d E =-.100670E-12
  in kB      37.24696    37.07722    37.40789     0.23872    -0.11192    -0.24554
  largest force 112.5 meV/Å
point 11
DAV:  11    -0.356856850642E+03    0.59990E-07   -0.37976E-06  2936   0.198E-02
   1 F= -.35685685E+03 E0= -.35685685E+03  d E =-.381297E-13
  in kB      37.07128    36.87363    36.93316     0.24172    -0.05358    -0.13602
  largest force 30.1 meV/Å
point 12
DAV:  10    -0.356857721422E+03    0.11061E-05   -0.39111E-06  2648   0.398E-02
   1 F= -.35685772E+03 E0= -.35685772E+03  d E =-.276578E-13
  in kB      37.07470    36.81907    36.76814     0.26285    -0.03739    -0.10370
  largest force 18.5 meV/Å
```

The last point's cell, positions and forces are:

```
  volume of cell :      496.88
      direct lattice vectors                 reciprocal lattice vectors
     7.222184596 -0.053304806  0.006403429     0.138080184 -0.051883137 -0.000967743
     2.537919806  6.755216717 -0.046915182     0.001129528  0.147276280 -0.047962321
     1.307260021  3.290086961 10.133545402    -0.000082024  0.000714629  0.098460706

 POSITION                                       TOTAL-FORCE (eV/Angst)
 -----------------------------------------------------------------------------------
      7.31941      7.47331      8.74944        -0.007273     -0.007273      0.010193
      3.57789      7.39790      4.86183        -0.002584     -0.007991     -0.004174
      8.84621      6.42558      6.62173         0.005616      0.011477     -0.013435
      8.01673      3.09305      4.20796         0.003459     -0.003337     -0.002567
      8.36203      8.07402      4.19846         0.000263      0.002296      0.002995
      2.08592      1.46539      1.72836        -0.000961     -0.003436      0.000113
      2.28149      4.00858      1.24371         0.000851     -0.001636     -0.001274
      9.23251      5.80950      9.62067         0.002254      0.008886      0.001446
      4.59568      2.92381      1.71304        -0.002498     -0.003977      0.004492
      2.17038      3.99814      7.55438         0.015300      0.002978      0.003427
      5.59480      3.75413      5.20550         0.008161      0.005296      0.003425
      5.55104      8.19774      6.70212        -0.000088     -0.002687     -0.002286
      5.87306      6.30110      4.42340         0.001237     -0.001457     -0.002759
      3.33256      4.86010      4.48851         0.001753     -0.002961      0.005954
      7.06418      4.67834      1.84512         0.000060     -0.002089     -0.008343
      4.28736      0.35056      0.92871        -0.005089     -0.003093     -0.001773
      5.07052      8.83833      9.51884        -0.005491      0.008359      0.003425
      9.25418      6.47213      1.89973        -0.003566     -0.001929      0.002648
      6.95318      2.19229      2.01505         0.000677      0.000232     -0.002234
      8.21770      5.57316      4.09403         0.000942     -0.000947     -0.004163
      3.33121      2.23661      4.06962         0.000234      0.004377      0.005719
      4.57119      5.59684      2.09664         0.000378      0.002185      0.002833
      9.83998      9.28433      8.10521        -0.006955      0.000236     -0.011736
      5.37758      4.80089      8.12541        -0.007324     -0.013727      0.004583
      7.96236      5.48174      8.12662        -0.008629      0.006726      0.010879
      3.23620      2.33939      0.36347        -0.002940     -0.005479     -0.001472
      6.95988      2.16692      5.61590        -0.001086     -0.000166      0.002421
      6.38089      9.32621      8.11160         0.007976      0.008760     -0.005548
      8.22300      5.52755      0.48916         0.000123      0.000071     -0.002968
      4.53410      5.76620      5.80214         0.005197      0.000304      0.000179
 -----------------------------------------------------------------------------------
    total drift:                               -0.011370     -0.002749      0.005305
```

The levels, in eV, are:

```
on the mesh  k = 0.3333 0.0000 0.5000  highest filled 2.1081  lowest empty 5.0632
on the mesh  k = 0.0000 0.0000 0.0000  highest filled 2.0084  lowest empty 4.7361
at an edge   k = -0.2500 0.2500 0.5000  highest filled 2.1232  lowest empty 5.5006
at an edge   k = 0.0000 0.0000 0.0000  highest filled 2.0084  lowest empty 4.7360
```

The gap is 4.7360 − 2.1232 = 2.6128 eV.

At a target of 7.00 GPa the points were:

```
point 1
DAV:  20    -0.356109053106E+03   -0.79547E-06   -0.93540E-06  3184   0.227E-02
   1 F= -.35610905E+03 E0= -.35610905E+03  d E =-.532107E-26
  in kB      58.54598    58.35895    55.53204     0.65939     0.37483     0.33570
  largest force 235.9 meV/Å
point 2
DAV:  28    -0.355989921686E+03   -0.91492E-06   -0.30464E-06  2488   0.256E-02
   1 F= -.35598992E+03 E0= -.35598992E+03  d E =-.128390E-13
  in kB      65.89291    66.63332    65.89140     0.50682     0.10633     0.14481
  largest force 79.2 meV/Å
point 3
DAV:  21    -0.355983920814E+03   -0.23442E-06   -0.44421E-06  2608   0.246E-02
   1 F= -.35598392E+03 E0= -.35598392E+03  d E =-.200491E-23
  in kB      66.61281    67.10537    66.79052    -0.10867     0.32081     0.00657
  largest force 41.4 meV/Å
point 4
DAV:  26    -0.355982431769E+03   -0.59241E-06   -0.15588E-06  2128   0.214E-02
   1 F= -.35598243E+03 E0= -.35598243E+03  d E =-.279905E-16
  in kB      67.85516    67.68278    67.69537    -0.04206    -0.03028    -0.46052
  largest force 52.0 meV/Å
point 5
DAV:  15    -0.356005169679E+03    0.97277E-06   -0.74224E-06  3224   0.369E-02
   1 F= -.35600517E+03 E0= -.35600517E+03  d E =-.292395E-12
  in kB      66.32319    65.98790    65.82028     0.26489    -0.03049    -0.34606
  largest force 33.7 meV/Å
point 6
DAV:  17    -0.355996113568E+03    0.38216E-06   -0.89956E-06  3312   0.296E-02
   1 F= -.35599611E+03 E0= -.35599611E+03  d E =-.191378E-86
  in kB      65.85641    65.87248    65.49372     0.15662     0.20229    -0.09721
  largest force 23.5 meV/Å
point 7
DAV:  26    -0.355925301819E+03   -0.14322E-05   -0.30402E-06  2392   0.268E-02
   1 F= -.35592530E+03 E0= -.35592530E+03  d E =-.541985E-12
  in kB      64.81509    66.28485    64.37994    -0.22445     0.93145     0.73759
  largest force 142.6 meV/Å
point 8
DAV:  36    -0.355824644761E+03    0.12878E-05   -0.95884E-06  3496   0.274E-02
   1 F= -.35582464E+03 E0= -.35582464E+03  d E =-.212474E-26
  in kB      64.66693    67.55547    63.16649    -0.56702     0.80552     2.00450
  largest force 248.4 meV/Å
point 9
DAV:  25    -0.355881835289E+03   -0.98275E-06   -0.96653E-06  3464   0.270E-02
   1 F= -.35588184E+03 E0= -.35588184E+03  d E =-.115669E-15
  in kB      66.18599    67.58469    65.92561    -0.29673     0.79764     0.70118
  largest force 125.5 meV/Å
point 10
DAV:   5    -0.355841774513E+03   -0.14028E-05   -0.45845E-06  2392   0.193E-02
   1 F= -.35584177E+03 E0= -.35584177E+03  d E =-.529117E-31
  in kB      67.73126    68.48168    67.63304    -0.39246     0.34227     0.23916
  largest force 68.7 meV/Å
point 11
DAV:  23    -0.355839319248E+03   -0.87306E-06   -0.54291E-06  2824   0.253E-02
   1 F= -.35583932E+03 E0= -.35583932E+03  d E =-.288182E-25
  in kB      68.11773    67.96095    66.99796    -0.13679    -0.25907    -0.13423
  largest force 94.1 meV/Å
point 12
DAV:  18    -0.355886237204E+03   -0.12903E-05   -0.91813E-06  3008   0.284E-02
   1 F= -.35588624E+03 E0= -.35588624E+03  d E =-.464995E-17
  in kB      67.77479    66.75182    67.13216     0.37786    -0.10422    -0.35948
  largest force 59.6 meV/Å
point 13
DAV:  20    -0.355865944855E+03   -0.12684E-05   -0.11142E-05  3448   0.274E-02
   1 F= -.35586594E+03 E0= -.35586594E+03  d E =-.251100E-16
  in kB      66.45370    66.33379    65.96824     0.31727     0.23310     0.71098
  largest force 80.3 meV/Å
point 14
DAV:  22    -0.355895391046E+03   -0.37468E-06   -0.41860E-06  2632   0.281E-02
   1 F= -.35589539E+03 E0= -.35589539E+03  d E =-.178483E-13
  in kB      66.12605    66.13602    65.47769     0.38095     0.25050    -0.01993
  largest force 55.2 meV/Å
point 15
DAV:  17    -0.355896855642E+03   -0.13890E-05   -0.14216E-05  2824   0.254E-02
   1 F= -.35589686E+03 E0= -.35589686E+03  d E =-.801599E-15
  in kB      66.54734    66.33174    65.72047     0.17866    -0.13465    -0.29883
  largest force 44.6 meV/Å
point 16
DAV:  30    -0.355887042651E+03   -0.13712E-05   -0.53866E-06  3032   0.279E-02
   1 F= -.35588704E+03 E0= -.35588704E+03  d E =-.354557E-20
  in kB      67.25751    66.37324    65.83754     0.20585    -0.29207    -0.15835
  largest force 86.4 meV/Å
point 17
DAV:  24    -0.355887698055E+03    0.64756E-06   -0.33497E-06  2448   0.238E-02
   1 F= -.35588770E+03 E0= -.35588770E+03  d E =-.855441E-16
  in kB      66.92860    66.60719    66.61698     0.23533    -0.09772    -0.03987
  largest force 24.8 meV/Å
point 18
DAV:  19    -0.355888871338E+03    0.12471E-05   -0.35328E-06  2848   0.228E-02
   1 F= -.35588887E+03 E0= -.35588887E+03  d E =-.534562E-19
  in kB      66.56227    66.51749    66.18816     0.12840    -0.00446     0.12922
  largest force 68.8 meV/Å
point 19
DAV:  16    -0.355894900822E+03   -0.56531E-06   -0.13145E-05  4048   0.297E-02
   1 F= -.35589490E+03 E0= -.35589490E+03  d E =-.553818E-23
  in kB      66.49154    66.93473    66.28155    -0.09559     0.08483     0.19504
  largest force 198.9 meV/Å
point 20
DAV:  19    -0.355908431169E+03   -0.77397E-06   -0.37084E-06  2872   0.228E-02
   1 F= -.35590843E+03 E0= -.35590843E+03  d E =-.481984E-12
  in kB      67.40011    68.27355    67.38216    -0.49669     0.27528     0.34564
  largest force 345.1 meV/Å
point 21
DAV:  20    -0.355942975536E+03   -0.90338E-06   -0.42528E-06  2800   0.218E-02
   1 F= -.35594298E+03 E0= -.35594298E+03  d E =-.760600E-17
  in kB      63.86037    65.14262    63.27767    -0.73457     0.50948     0.42307
  largest force 147.4 meV/Å
point 22
DAV:  21    -0.355974157073E+03   -0.41215E-06   -0.53190E-06  2912   0.204E-02
   1 F= -.35597416E+03 E0= -.35597416E+03  d E =-.300821E-11
  in kB      64.87323    64.72917    64.24034    -0.07131     0.04283    -0.26495
  largest force 96.1 meV/Å
point 23
DAV:   5    -0.355883309961E+03    0.11068E-06   -0.17503E-06  2344   0.208E-02
   1 F= -.35588331E+03 E0= -.35588331E+03  d E =-.196150E-24
  in kB      69.42767    68.44852    67.92273     0.44225    -0.00922    -0.40600
  largest force 109.4 meV/Å
point 24
DAV:  15    -0.355879483042E+03   -0.69956E-06   -0.14213E-05  4304   0.318E-02
   1 F= -.35587948E+03 E0= -.35587948E+03  d E =-.633942E-28
  in kB      68.63465    68.52061    67.63040     0.45948    -0.20384     0.46304
  largest force 63.3 meV/Å
point 25
DAV:  15    -0.355946484875E+03   -0.11985E-05   -0.83188E-06  2976   0.218E-02
   1 F= -.35594648E+03 E0= -.35594648E+03  d E =-.695114E-19
  in kB      64.96757    65.19992    65.48384     0.50876    -0.00373     0.11825
  largest force 71.0 meV/Å
point 26
DAV:  20    -0.355918714481E+03    0.12953E-05   -0.29824E-06  2752   0.205E-02
   1 F= -.35591871E+03 E0= -.35591871E+03  d E =-.510104E-17
  in kB      66.70337    66.60610    67.15786     0.10508    -0.04176    -0.08993
  largest force 31.9 meV/Å
point 27
DAV:  12    -0.355920783939E+03    0.55104E-06   -0.40957E-06  2912   0.292E-02
   1 F= -.35592078E+03 E0= -.35592078E+03  d E =-.107284E-15
  in kB      67.20251    66.83490    66.92684     0.13902    -0.04542    -0.15266
  largest force 19.2 meV/Å
```

The last point's cell, positions and forces are:

```
  volume of cell :      468.71
      direct lattice vectors                 reciprocal lattice vectors
     7.026364143 -0.188583674 -0.133631684     0.141046810 -0.049651618  0.003066160
     2.342299953  6.658849031  0.081107385     0.003012823  0.149761044 -0.052931272
     1.016602753  3.503628085  9.970851351     0.001865835 -0.001883666  0.100763999

 POSITION                                       TOTAL-FORCE (eV/Angst)
 -----------------------------------------------------------------------------------
      6.76992      7.38912      8.48469        -0.006023      0.009079      0.000635
      3.08723      7.60482      4.76645        -0.000132      0.002566      0.002957
      8.41911      6.36487      6.40902         0.007955      0.000461     -0.011521
      7.58641      3.22971      3.92204         0.006528     -0.001212     -0.007224
      5.38910      1.47032      3.92503        -0.004532     -0.004099     -0.003587
      2.16537      1.20405      1.75777         0.002951     -0.002266      0.003964
      2.21990      3.73481      1.30964         0.001365     -0.003791      0.001488
      8.74910      5.76468      9.33992        -0.002915     -0.000990     -0.000223
      4.57171      2.80419      1.71636         0.006417      0.000095      0.007055
      1.85014      4.05320      7.50782        -0.004114      0.005114     -0.000612
      5.23960      3.97878      4.88604        -0.003609      0.003039     -0.003804
      4.79385      8.27529      6.73371         0.003576      0.000077      0.000428
      5.44206      6.58787      4.63372        -0.005280      0.003600     -0.001054
      2.85089      5.06679      4.54512        -0.003395      0.008890      0.003036
      6.84076      4.37934      1.62120        -0.001460     -0.014284      0.002887
      4.51672      0.26905      0.92691         0.000722      0.001068      0.006897
      4.71924      8.79025      9.66389         0.000876     -0.003246     -0.004539
      9.14965      6.06006      1.88604         0.004618     -0.003856      0.002045
      6.85846      1.88464      1.82128        -0.000153     -0.001188     -0.003641
      7.58995      5.68167      3.86900         0.001821     -0.004261      0.001046
      3.00413      2.52513      3.99467         0.001499      0.003145     -0.001306
      4.55027      5.32633      2.37318        -0.005358      0.007177      0.006379
      8.87565      9.23154      7.91486         0.010514     -0.013003      0.000253
      4.88157      4.88270      7.94826        -0.005549      0.003191      0.002846
      7.47371      5.40375      7.87161         0.000686     -0.005451      0.007053
      3.28425      2.10352      0.39989        -0.007230     -0.003601     -0.007028
      6.47590      2.35977      5.29521        -0.004059      0.006225      0.008820
      5.82746      9.28227      8.10410        -0.012436     -0.005575      0.002158
      8.15466      5.20161      0.41883         0.013564      0.012698     -0.004991
      3.94676      6.08543      5.85971         0.003155      0.000395     -0.010415
 -----------------------------------------------------------------------------------
    total drift:                               -0.001975      0.003744      0.000251
```

The levels, in eV, are:

```
on the mesh  k = 0.0000 0.3333 0.5000  highest filled 2.6164  lowest empty 5.6156
on the mesh  k = 0.0000 0.0000 0.0000  highest filled 2.5110  lowest empty 5.2336
at an edge   k = -0.2500 0.2500 0.5000  highest filled 2.6298  lowest empty 6.0414
at an edge   k = 0.0000 0.0000 0.0000  highest filled 2.5110  lowest empty 5.2336
```

The gap is 5.2336 − 2.6298 = 2.6038 eV.

Together, the points are:

| pressure (GPa) | volume (Å³/atom) | energy (meV/atom) | a, b, c (Å) | space group | gap (eV) | Ag–F (Å) | K–F (Å) | Rb–F (Å) | Sn–F (Å) |
| --- | --- | --- | --- | --- | --- | --- | --- | --- | --- |
| -0.979 | 18.891 | 1.99 | 7.5190, 7.5312, 11.4006 | P1 | 2.622 | 2.8277 | 2.7010 | 2.9098 | 2.1028 |
| 0.000 | 18.255 | 0.00 | 7.4290, 7.4352, 11.2521 | P1 | 2.635 | 2.8201 | 2.6640 | 2.8719 | 2.0991 |
| 0.963 | 17.732 | 1.64 | 7.3650, 7.3696, 11.0999 | P1 | 2.628 | 2.8437 | 2.6343 | 2.8435 | 2.0971 |
| 2.010 | 17.281 | 5.86 | 7.3032, 7.3039, 10.9831 | P1 | 2.624 | 2.8440 | 2.6070 | 2.8162 | 2.0939 |
| 4.017 | 16.563 | 19.25 | 7.2224, 7.2164, 10.7342 | P1 | 2.613 | 2.8815 | 2.5655 | 2.7746 | 2.0901 |
| 7.047 | 15.624 | 50.48 | 7.0302, 7.0593, 10.6173 | P1 | 2.604 | 2.7851 | 2.5456 | 2.7426 | 2.0922 |

By 7.05 GPa the crystal's lengths have changed by -5.06% on average, and its mean bond lengths by -1.24% for Ag–F, -4.45% for K–F, -4.50% for Rb–F and -0.33% for Sn–F. The columns of bonds follow the same pairs of atoms at every pressure, those that at rest are within 1.2 times an atom's nearest distance and under 1 Å longer than the sum of the covalent radii, or else under 1.1 times that sum, counting only a cation's distances to anions.

The Birch–Murnaghan equation of third order is P = (3K/2)(x⁷ − x⁵)[1 + (3/4)(K′ − 4)(x² − 1)], with x = (V₀/V)^(1/3). With V₀ held at 18.255 Å³/atom, a fit to 6 points gives K = 32.9 ± 1.1 GPa and K′ = 4.16 ± 0.45, where the error bars are the standard errors of the fit. It returns the pressures -1.049 0.000 1.015 2.022 3.918 7.080 GPa, and misses none by more than 0.099. The same equation fitted to the energies, with V₀ free, gives V₀ = 18.268 Å³/atom, K = 33.4 GPa and K′ = 3.62. A single crystal under pressure has the same stress everywhere, so K should equal Reuss's bound from the elastic tensor, which is 31.5 GPa.

The parabola through the three points nearest to zero pressure gives the gap a slope of +2.9 ± 3.8 meV/GPa. Against the logarithm of the volume the slope, which is the gap's deformation potential, is -0.05 ± 0.06 eV. The error bar is the largest change as further points join the fit.

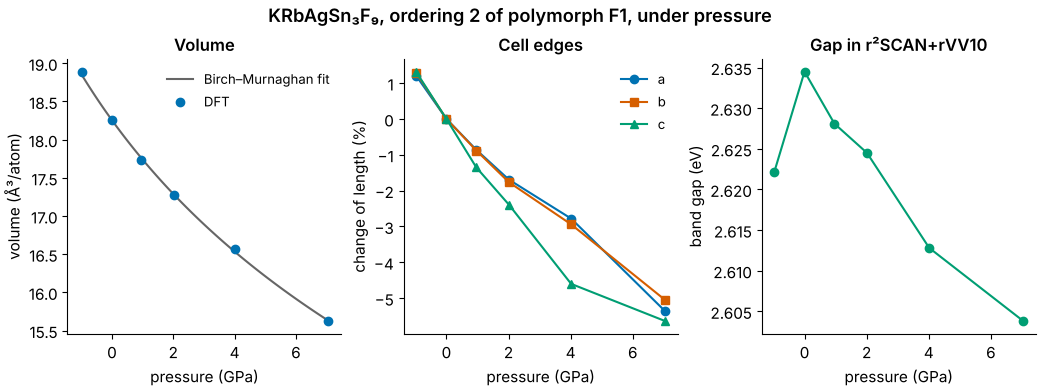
The volume of ordering 2 of polymorph F1 against pressure (left), and the change in its cell's edges (middle) and its gap in DFT (right). That is the conventional P1 cell of these runs, whose a, b and c at rest are 7.43, 7.44 and 11.25 Å. At 7.05 GPa the volume is 14.4% smaller than at rest.

### As a strained film

The (0 0 1) planes are the lattice's most widely spaced, with the normal (0.00, 0.00, 1.00), and are the one orientation tried for a film. That plane is stretched or squeezed equally in all directions, as a substrate would hold it, with a positive misfit for a stretch, while the atoms, the thickness and the tilt of the cell's third axis relax. The cell is bulk crystal, with no surface or interface.

At a misfit of -3.0% the points were:

```
point 1
DAV:  21    -0.356914704487E+03   -0.13796E-05   -0.14549E-05  3656   0.250E-02
   1 F= -.35691470E+03 E0= -.35691470E+03  d E =-.328292E-25
  in kB      49.20502    53.79135    25.60926    -6.50592    -0.03600     0.00912
  largest force 1088.7 meV/Å
point 2
DAV:  24    -0.357135199530E+03    0.78084E-06   -0.13020E-05  3616   0.331E-02
   1 F= -.35713520E+03 E0= -.35713520E+03  d E =-.671764E-50
  in kB      26.96801    30.54203    -0.20297    -5.67223    -0.28512     0.01759
  largest force 73.5 meV/Å
point 3
DAV:  16    -0.357140731189E+03    0.79701E-07   -0.12616E-05  3712   0.314E-02
   1 F= -.35714073E+03 E0= -.35714073E+03  d E =-.297338E-35
  in kB      21.18797    25.28179    -5.81550    -4.90880    -0.09343     0.21913
  largest force 186.4 meV/Å
point 4
DAV:  19    -0.357158902136E+03   -0.11746E-05   -0.10502E-05  2600   0.271E-02
   1 F= -.35715890E+03 E0= -.35715890E+03  d E =-.103272E-33
  in kB      19.31791    23.25038    -5.31614    -4.68962    -0.30331     0.08565
  largest force 143.1 meV/Å
point 5
DAV:  25    -0.357160050968E+03   -0.10546E-05   -0.88344E-06  3160   0.293E-02
   1 F= -.35716005E+03 E0= -.35716005E+03  d E =-.177195E-34
  in kB      21.86610    26.18358    -2.51298    -4.87217     0.11165     0.31446
  largest force 71.0 meV/Å
point 6
DAV:  17    -0.357163778277E+03    0.10134E-05   -0.89125E-06  2680   0.325E-02
   1 F= -.35716378E+03 E0= -.35716378E+03  d E =-.300424E-29
  in kB      22.16579    25.58270    -2.60023    -4.18977    -0.24105    -0.09344
  largest force 56.3 meV/Å
point 7
DAV:  37    -0.357165379349E+03    0.16434E-05   -0.29160E-05  2504   0.719E-02
   1 F= -.35716538E+03 E0= -.35716538E+03  d E =-.733866E-37
  in kB      20.60444    24.11732    -3.84672    -4.16202    -0.04263     0.16873
  largest force 59.0 meV/Å
point 8
DAV:  14    -0.357166328359E+03   -0.84306E-06   -0.12084E-05  3864   0.343E-02
   1 F= -.35716633E+03 E0= -.35716633E+03  d E =-.157699E-30
  in kB      20.12419    24.15068    -3.64749    -4.11881    -0.10350     0.15570
  largest force 44.4 meV/Å
point 9
DAV:  14    -0.357167587278E+03   -0.40888E-06   -0.39278E-06  2528   0.224E-02
   1 F= -.35716759E+03 E0= -.35716759E+03  d E =-.948143E-27
  in kB      21.10917    24.73507    -3.03801    -4.30659    -0.12006     0.00931
  largest force 27.2 meV/Å
point 10
DAV:  13    -0.357167927885E+03   -0.40897E-06   -0.31566E-06  2576   0.218E-02
   1 F= -.35716793E+03 E0= -.35716793E+03  d E =-.574218E-27
  in kB      20.70120    24.39162    -3.39834    -4.14327    -0.07763     0.15296
  largest force 22.3 meV/Å
point 11
DAV:  13    -0.357167873126E+03   -0.98746E-06   -0.95188E-06  4072   0.319E-02
   1 F= -.35716787E+03 E0= -.35716787E+03  d E =-.210910E-27
  in kB      20.17794    23.84464    -3.71963    -3.89377    -0.10940     0.13031
  largest force 31.7 meV/Å
point 12
DAV:  13    -0.357168201159E+03   -0.15418E-07   -0.13547E-06  2240   0.205E-02
   1 F= -.35716820E+03 E0= -.35716820E+03  d E =-.177610E-26
  in kB      20.42309    24.16784    -3.37820    -4.13451    -0.10980     0.08125
  largest force 30.9 meV/Å
point 13
DAV:  14    -0.357165149965E+03   -0.76792E-06   -0.85597E-06  3288   0.284E-02
   1 F= -.35716515E+03 E0= -.35716515E+03  d E =-.147938E-22
  in kB      21.62395    25.38872    -2.19525    -4.43968    -0.16842    -0.13727
  largest force 69.4 meV/Å
point 14
DAV:  14    -0.357168203631E+03   -0.12864E-07   -0.11734E-05  3776   0.263E-02
   1 F= -.35716820E+03 E0= -.35716820E+03  d E =-.277569E-24
  in kB      20.59958    24.31449    -3.20974    -4.12236    -0.12652     0.07039
  largest force 9.3 meV/Å
```

The last point's cell, positions and forces are:

```
  volume of cell :      526.80
      direct lattice vectors                 reciprocal lattice vectors
     7.206096753  0.003383967  0.051294112     0.138806905 -0.053285427 -0.001475307
     2.584723519  6.733043095  0.002978886     0.000254653  0.148443656 -0.045568300
     1.394503231  3.331907794 10.861842287    -0.000655573  0.000210925  0.092084878

 POSITION                                       TOTAL-FORCE (eV/Angst)
 -----------------------------------------------------------------------------------
      7.47156      7.55428      9.36661         0.003387      0.004619      0.003740
      3.74641      7.45719      5.41024        -0.000442      0.000260     -0.002193
      8.92737      6.41686      7.24141         0.003924      0.002102     -0.003111
      7.98437      3.20521      4.74633         0.001624      0.000347     -0.000026
      8.50691      8.07410      4.70019        -0.001647      0.000851      0.000075
      2.16327      1.53908      1.89752        -0.001812     -0.001986     -0.002445
      2.38890      4.05283      1.26964        -0.000427      0.000297      0.002581
      9.23955      5.79034     10.33037         0.003010      0.003317      0.005451
      4.64165      2.87450      1.86526         0.001056     -0.000371      0.000523
      2.17334      3.94167      8.19082        -0.003972      0.000141      0.000469
      5.48357      3.70093      5.70930         0.002649      0.000865      0.000798
      5.79788      8.29851      7.29083        -0.002794      0.000497     -0.000776
      5.93050      6.20955      4.79865         0.000989      0.001416     -0.000277
      3.38942      4.94210      4.83300        -0.000527     -0.002752      0.000042
      7.17327      4.72849      1.89075        -0.002720      0.000198      0.002508
      4.24595      0.35821      0.92261        -0.001199     -0.000972     -0.003082
      5.27556      8.88700     10.27585        -0.002956     -0.005078      0.004426
      9.29549      6.57807      1.91989        -0.000901      0.001900      0.002010
      7.02587      2.28652      2.40472         0.000095      0.000237     -0.000554
      8.29051      5.63231      4.19464        -0.000248     -0.000367      0.001991
      3.36713      2.23997      4.40576         0.000436     -0.002208     -0.002797
      4.64205      5.59935      2.28479        -0.003869      0.000209     -0.000332
      7.03312      2.70172      8.75418         0.004608     -0.001934     -0.001817
      5.31886      5.05058      8.75501         0.001428     -0.004001      0.006690
      8.00484      5.54893      8.78301        -0.005886     -0.001699     -0.006983
      3.32185      2.30507      0.45761         0.000634      0.001458     -0.004742
      6.97531      2.19181      6.15829        -0.001579      0.001143     -0.001256
      3.89156      2.68902      8.78002         0.003623      0.002157     -0.005999
      8.32982      5.56735      0.48729        -0.000344     -0.003768      0.003661
      4.61989      5.69208      6.22769         0.003858      0.003123      0.001423
 -----------------------------------------------------------------------------------
    total drift:                                0.013336     -0.017926     -0.004023
```

The levels, in eV, are:

```
on the mesh  k = 0.3333 0.0000 0.5000  highest filled 1.7127  lowest empty 4.6862
on the mesh  k = 0.0000 0.0000 0.0000  highest filled 1.5951  lowest empty 4.4048
at an edge   k = -0.2500 0.2500 0.5000  highest filled 1.7492  lowest empty 5.1317
at an edge   k = 0.0000 0.0000 0.0000  highest filled 1.5951  lowest empty 4.4048
```

The gap is 4.4048 − 1.7492 = 2.6556 eV.

At a misfit of -1.5% the points were:

```
point 1
DAV:  19    -0.357310495579E+03   -0.13598E-05   -0.13708E-05  3512   0.253E-02
   1 F= -.35731050E+03 E0= -.35731050E+03  d E =-.129816E-30
  in kB      21.13647    22.94964    10.17796    -2.64672    -0.04864    -0.01482
  largest force 518.0 meV/Å
point 2
DAV:  20    -0.357359883114E+03    0.36781E-06   -0.11918E-05  3816   0.312E-02
   1 F= -.35735988E+03 E0= -.35735988E+03  d E =-.424533E-45
  in kB       9.26049    10.06858    -3.17450    -1.49122    -0.36353    -0.11973
  largest force 54.0 meV/Å
point 3
DAV:  21    -0.357357116554E+03   -0.14526E-05   -0.96840E-06  3744   0.327E-02
   1 F= -.35735712E+03 E0= -.35735712E+03  d E =-.998766E-33
  in kB       7.60845     9.80087    -5.92528    -2.71734     0.08472     0.32607
  largest force 135.4 meV/Å
point 4
DAV:  17    -0.357366629391E+03    0.11281E-05   -0.40095E-06  2616   0.293E-02
   1 F= -.35736663E+03 E0= -.35736663E+03  d E =-.664626E-24
  in kB       9.08854    10.61960    -3.23398    -2.35984    -0.07907     0.08670
  largest force 22.1 meV/Å
point 5
DAV:  14    -0.357366395011E+03   -0.13987E-05   -0.11768E-05  3888   0.320E-02
   1 F= -.35736640E+03 E0= -.35736640E+03  d E =-.446004E-18
  in kB       9.50789    11.54787    -2.98209    -2.63195     0.04199     0.10565
  largest force 33.0 meV/Å
point 6
DAV:  19    -0.357367271005E+03   -0.11864E-05   -0.23656E-06  2312   0.196E-02
   1 F= -.35736727E+03 E0= -.35736727E+03  d E =-.151054E-18
  in kB       9.41956    11.08293    -3.01412    -2.30937    -0.09332     0.04005
  largest force 30.4 meV/Å
point 7
DAV:  12    -0.357367406007E+03    0.86181E-06   -0.20362E-06  2536   0.237E-02
   1 F= -.35736741E+03 E0= -.35736741E+03  d E =-.935118E-18
  in kB       9.33281    11.18016    -3.25601    -2.41608    -0.07014     0.00965
  largest force 13.0 meV/Å
point 8
DAV:  12    -0.357367563597E+03    0.12787E-06   -0.85418E-06  3624   0.289E-02
   1 F= -.35736756E+03 E0= -.35736756E+03  d E =-.273030E-18
  in kB       9.26043    11.00865    -3.25359    -2.34785    -0.06301     0.02094
  largest force 31.7 meV/Å
point 9
DAV:  14    -0.357365872629E+03   -0.12987E-05   -0.12924E-05  3776   0.350E-02
   1 F= -.35736587E+03 E0= -.35736587E+03  d E =-.145883E-21
  in kB       9.05100    10.52884    -3.29076    -2.18312    -0.05449     0.00081
  largest force 38.6 meV/Å
point 10
DAV:  15    -0.357367598511E+03   -0.13434E-06   -0.68846E-06  3184   0.262E-02
   1 F= -.35736760E+03 E0= -.35736760E+03  d E =-.103386E-18
  in kB       9.26063    10.95273    -3.20127    -2.35520    -0.05856    -0.02052
  largest force 21.0 meV/Å
point 11
DAV:  12    -0.357367669429E+03   -0.28788E-06   -0.28088E-06  2720   0.217E-02
   1 F= -.35736767E+03 E0= -.35736767E+03  d E =-.309470E-18
  in kB       9.30578    10.99738    -3.21130    -2.35649    -0.07666    -0.02981
  largest force 9.4 meV/Å
```

The last point's cell, positions and forces are:

```
  volume of cell :      536.18
      direct lattice vectors                 reciprocal lattice vectors
     7.317563066  0.003416282  0.024357719     0.136685022 -0.052471251 -0.000903718
     2.624694471  6.837161662  0.002208540     0.000086046  0.146241466 -0.046360929
     1.375184530  3.397653598 10.720151288    -0.000310586  0.000089094  0.093293870

 POSITION                                       TOTAL-FORCE (eV/Angst)
 -----------------------------------------------------------------------------------
      7.54744      7.70620      9.09983        -0.000170     -0.002195      0.000518
      3.74475      7.54304      5.31607         0.000941      0.002396     -0.001297
      8.99243      6.45216      7.07013         0.004329      0.002922     -0.000693
      8.13248      3.23198      4.63248        -0.001730     -0.000459     -0.001584
      8.62350      8.24733      4.57760         0.000900      0.000263      0.002995
      2.19893      1.55552      1.86420         0.002028     -0.001020      0.001351
      2.39984      4.09342      1.24212        -0.001237      0.002745      0.002539
      9.26988      5.94781     10.19053        -0.003045      0.001317      0.000438
      4.70037      2.95447      1.81976        -0.000319     -0.001088      0.001477
      2.11636      4.01812      8.17706         0.006318      0.001352     -0.002602
      5.64480      3.81332      5.59791        -0.001065     -0.000315     -0.001781
      5.74656      8.50181      7.15509         0.000861      0.002848     -0.000836
      6.00437      6.36159      4.71613        -0.000198     -0.000141     -0.000745
      3.47515      5.00113      4.73373        -0.000011      0.000432     -0.000646
      7.29562      4.82766      1.92501         0.001571      0.001247     -0.001200
      4.36361      0.40391      0.94017        -0.000974     -0.000738      0.002864
      5.34499      8.97132     10.13811         0.000688      0.002447     -0.000920
      9.45426      6.64483      1.94720        -0.002063     -0.003752     -0.000183
      7.12895      2.32008      2.26626         0.000982      0.000358      0.002986
      8.42010      5.73662      4.26805         0.001394      0.000734      0.001113
      3.41657      2.28812      4.34147        -0.000056      0.001316     -0.002787
      4.72387      5.69161      2.22374         0.000981      0.000367      0.001642
      9.76364      9.53504      8.63634        -0.007579     -0.005360     -0.001171
      5.38925      5.04435      8.62994         0.000020     -0.001428     -0.000093
      8.05322      5.65610      8.63904        -0.001149      0.001432      0.001513
      3.36344      2.35068      0.44490         0.000322     -0.004216     -0.005173
      7.08433      2.23926      6.02343        -0.001391     -0.002855      0.001324
      3.87286      2.74479      8.63876        -0.000755     -0.000460      0.003024
      8.44550      5.66861      0.52465         0.001260      0.003451     -0.006088
      4.68717      5.79815      6.11905        -0.000854     -0.001599      0.004016
 -----------------------------------------------------------------------------------
    total drift:                               -0.009009     -0.014430      0.004010
```

The levels, in eV, are:

```
on the mesh  k = 0.3333 0.0000 0.5000  highest filled 1.5089  lowest empty 4.5135
on the mesh  k = 0.0000 0.0000 0.0000  highest filled 1.3721  lowest empty 4.1996
at an edge   k = -0.2500 0.2500 0.5000  highest filled 1.5518  lowest empty 4.9294
at an edge   k = 0.0000 0.0000 0.0000  highest filled 1.3721  lowest empty 4.1997
```

The gap is 4.1996 − 1.5518 = 2.6478 eV.

At a misfit of +1.5% the points were:

```
point 1
DAV:  21    -0.357324104689E+03   -0.78804E-06   -0.85112E-06  3032   0.214E-02
   1 F= -.35732410E+03 E0= -.35732410E+03  d E =-.171138E-33
  in kB     -23.04279   -24.63514   -14.51433     2.29948    -0.04377    -0.04379
  largest force 462.7 meV/Å
point 2
DAV:  24    -0.357373813997E+03    0.20610E-06   -0.43796E-06  2984   0.250E-02
   1 F= -.35737381E+03 E0= -.35737381E+03  d E =-.113650E-26
  in kB     -13.43414   -15.49759    -3.57535     2.83935    -0.05931    -0.20475
  largest force 43.5 meV/Å
point 3
DAV:  16    -0.357374949645E+03   -0.33269E-06   -0.42367E-06  2984   0.214E-02
   1 F= -.35737495E+03 E0= -.35737495E+03  d E =-.344780E-18
  in kB     -13.53351   -15.24203    -2.41204     2.73323    -0.03889    -0.11608
  largest force 53.4 meV/Å
point 4
DAV:  16    -0.357376623188E+03    0.45545E-06   -0.21127E-06  2528   0.195E-02
   1 F= -.35737662E+03 E0= -.35737662E+03  d E =-.592455E-19
  in kB     -13.40921   -15.01595    -3.08820     2.65921    -0.04466    -0.06328
  largest force 23.0 meV/Å
point 5
DAV:  18    -0.357371236142E+03   -0.68147E-06   -0.64267E-06  3048   0.213E-02
   1 F= -.35737124E+03 E0= -.35737124E+03  d E =-.896659E-21
  in kB     -12.51224   -13.62658    -4.35860     2.43382    -0.06124     0.00806
  largest force 73.7 meV/Å
point 6
DAV:  16    -0.357369679617E+03    0.16807E-06   -0.45115E-06  3000   0.223E-02
   1 F= -.35736968E+03 E0= -.35736968E+03  d E =-.217636E-21
  in kB     -12.30530   -13.08956    -4.17000     2.29537    -0.08866    -0.08602
  largest force 117.5 meV/Å
point 7
DAV:  18    -0.357357651114E+03   -0.11720E-05   -0.10186E-05  3096   0.240E-02
   1 F= -.35735765E+03 E0= -.35735765E+03  d E =-.174081E-15
  in kB     -12.74728   -13.68229    -0.54834     2.49698    -0.15590    -0.39646
  largest force 262.6 meV/Å
point 8
DAV:  23    -0.357373444494E+03   -0.17485E-06   -0.21719E-06  2544   0.180E-02
   1 F= -.35737344E+03 E0= -.35737344E+03  d E =-.476414E-18
  in kB     -12.33045   -13.17488    -2.74287     2.41565    -0.05942     0.00932
  largest force 49.1 meV/Å
point 9
DAV:  17    -0.357374066384E+03   -0.12104E-05   -0.52024E-06  3104   0.247E-02
   1 F= -.35737407E+03 E0= -.35737407E+03  d E =-.201002E-17
  in kB     -13.01397   -14.09302    -1.92332     2.61397    -0.11432    -0.00010
  largest force 70.9 meV/Å
point 10
DAV:  17    -0.357375497801E+03   -0.10303E-05   -0.11787E-05  3240   0.287E-02
   1 F= -.35737550E+03 E0= -.35737550E+03  d E =-.958392E-16
  in kB     -13.23263   -14.72873    -2.52929     2.73095    -0.01178    -0.06586
  largest force 24.8 meV/Å
point 11
DAV:  16    -0.357376184256E+03   -0.58281E-06   -0.44505E-06  3160   0.221E-02
   1 F= -.35737618E+03 E0= -.35737618E+03  d E =-.531453E-16
  in kB     -13.32851   -14.77551    -3.32172     2.66509    -0.03386    -0.10964
  largest force 23.0 meV/Å
point 12
DAV:  12    -0.357376270287E+03   -0.36186E-06   -0.23698E-06  2664   0.262E-02
   1 F= -.35737627E+03 E0= -.35737627E+03  d E =-.417869E-16
  in kB     -13.37006   -14.80266    -3.12839     2.73383    -0.05286    -0.02552
  largest force 12.9 meV/Å
point 13
DAV:  22    -0.357364211296E+03   -0.82249E-06   -0.77993E-06  3024   0.249E-02
   1 F= -.35736421E+03 E0= -.35736421E+03  d E =-.771975E-18
  in kB     -14.82785   -15.83981    -3.39874     2.95172     0.10294     0.63543
  largest force 130.7 meV/Å
point 14
DAV:  59    -0.357376904808E+03    0.11690E-05   -0.14109E-06  2112   0.195E-02
   1 F= -.35737690E+03 E0= -.35737690E+03  d E =-.273013E-15
  in kB     -14.76858   -15.97747    -3.80837     3.01324    -0.06057    -0.01713
  largest force 792.1 meV/Å
point 15
DAV:  14    -0.357376262167E+03    0.39471E-06   -0.11477E-05  3624   0.393E-02
   1 F= -.35737626E+03 E0= -.35737626E+03  d E =-.106689E-15
  in kB     -13.34208   -14.74574    -2.87057     2.76054    -0.05432     0.01789
  largest force 44.7 meV/Å
point 16
DAV:  11    -0.357376420297E+03   -0.15363E-06   -0.10112E-05  3664   0.307E-02
   1 F= -.35737642E+03 E0= -.35737642E+03  d E =-.347332E-15
  in kB     -13.39547   -14.79672    -3.01274     2.69725    -0.03186     0.03297
  largest force 11.9 meV/Å
```

The last point's cell, positions and forces are:

```
  volume of cell :      558.99
      direct lattice vectors                 reciprocal lattice vectors
     7.540472399  0.003495825 -0.009078453     0.132640928 -0.050919724 -0.000303090
     2.704646744  7.045392375 -0.008525465    -0.000122680  0.141926661 -0.047245281
     1.368821537  3.503030436 10.519685339     0.000114369  0.000071078  0.095021327

 POSITION                                       TOTAL-FORCE (eV/Angst)
 -----------------------------------------------------------------------------------
      7.69685      7.98363      8.67908         0.001259     -0.002046     -0.000294
      3.80483      7.73288      5.20690        -0.000235      0.002131     -0.000583
      9.26572      6.57602      6.88738        -0.003600      0.000667      0.005475
      8.36178      3.27482      4.45802         0.002957      0.001389     -0.000606
      8.86591      8.49475      4.46531         0.001762      0.001753     -0.001316
      2.25271      1.60031      1.79715         0.000734      0.001828      0.001263
      2.44678      4.20481      1.18025        -0.002114      0.000667     -0.001713
      9.41809      6.33257     10.00343        -0.000207      0.001828     -0.000431
      4.79338      3.03348      1.76513        -0.000542      0.002499      0.000455
      2.13026      4.22287      8.24722        -0.001566      0.002704      0.000772
      5.87324      3.91551      5.50463         0.001267     -0.001057     -0.002849
      5.70457      8.93551      6.98530        -0.005254     -0.003575     -0.007600
      6.14708      6.56071      4.60313         0.000894      0.003212     -0.001346
      3.60310      5.13148      4.61696        -0.000277      0.000881     -0.000411
      7.50548      4.95810      1.88558         0.002700     -0.000401      0.002336
      4.50393      0.38243      0.87955         0.003377      0.000272      0.001741
      5.51610      9.17048      9.91630         0.002208     -0.000680     -0.001031
      9.70067      6.79441      1.93084         0.003194      0.000827      0.001221
      7.31024      2.36070      2.12614        -0.001266     -0.000919     -0.000996
      8.65980      5.88829      4.25646        -0.001958      0.000962      0.001977
      3.51093      2.35226      4.26087        -0.002700      0.001664      0.000574
      4.85422      5.86378      2.12387        -0.000326      0.000177     -0.001339
     10.29641      9.79488      8.44658         0.000170     -0.005829     -0.005000
      5.62838      5.05310      8.44911        -0.001722     -0.011552      0.002320
      8.24840      5.89693      8.45530         0.000355     -0.002290     -0.004424
      3.41911      2.45767      0.40827         0.003542     -0.000571     -0.001775
      7.29527      2.31765      5.85920        -0.003736      0.000585     -0.002291
      3.92999      2.85154      8.45711         0.007332      0.002028      0.005926
      8.64994      5.84265      0.51725        -0.007669      0.005196      0.004601
      4.79430      6.00063      5.98213         0.001423     -0.002348      0.005345
 -----------------------------------------------------------------------------------
    total drift:                               -0.009170     -0.007108      0.009668
```

The levels, in eV, are:

```
on the mesh  k = -0.3333 0.3333 0.0000  highest filled 1.0954  lowest empty 4.5151
on the mesh  k = 0.0000 0.0000 0.0000  highest filled 0.9349  lowest empty 3.7797
at an edge   k = -0.2500 0.2500 0.5000  highest filled 1.1301  lowest empty 4.5119
at an edge   k = 0.0000 0.0000 0.0000  highest filled 0.9349  lowest empty 3.7797
```

The gap is 3.7797 − 1.1301 = 2.6496 eV.

At a misfit of +3.0% the points were:

```
point 1
DAV:  21    -0.357008660577E+03   -0.77720E-06   -0.88474E-06  3304   0.216E-02
   1 F= -.35700866E+03 E0= -.35700866E+03  d E =-.133993E-15
  in kB     -40.19872   -42.64891   -24.20072     3.67236    -0.04073    -0.05701
  largest force 879.3 meV/Å
point 2
DAV:  39    -0.357192644120E+03    0.63679E-06   -0.13723E-06  2152   0.203E-02
   1 F= -.35719264E+03 E0= -.35719264E+03  d E =-.566002E-42
  in kB     -23.90564   -27.58216    -4.51305     5.34403    -0.06324    -0.20552
  largest force 75.8 meV/Å
point 3
DAV:  17    -0.357208701123E+03   -0.14131E-05   -0.86451E-06  2968   0.270E-02
   1 F= -.35720870E+03 E0= -.35720870E+03  d E =-.308640E-40
  in kB     -21.60700   -23.50906    -4.09205     3.40453    -0.09157    -0.34200
  largest force 190.6 meV/Å
point 4
DAV:  22    -0.357209444762E+03    0.88364E-06   -0.12637E-06  2272   0.185E-02
   1 F= -.35720944E+03 E0= -.35720944E+03  d E =-.134108E-43
  in kB     -22.04397   -23.24808    -2.95229     3.59964    -0.56159    -0.55256
  largest force 182.1 meV/Å
point 5
DAV:  20    -0.357217947812E+03    0.13377E-05   -0.50524E-06  2904   0.241E-02
   1 F= -.35721795E+03 E0= -.35721795E+03  d E =-.358314E-43
  in kB     -21.19484   -22.22962    -3.85399     3.34353     0.15616     0.22229
  largest force 70.8 meV/Å
point 6
DAV:  17    -0.357204749208E+03   -0.87466E-06   -0.67690E-06  3192   0.221E-02
   1 F= -.35720475E+03 E0= -.35720475E+03  d E =-.570806E-35
  in kB     -21.67209   -21.98822    -1.92596     1.91546     0.37495    -0.00098
  largest force 244.0 meV/Å
point 7
DAV:  16    -0.357220401431E+03   -0.14624E-05   -0.85211E-06  3328   0.208E-02
   1 F= -.35722040E+03 E0= -.35722040E+03  d E =-.305492E-38
  in kB     -21.64835   -22.48764    -3.07709     2.98308    -0.18279    -0.12913
  largest force 36.7 meV/Å
point 8
DAV:  13    -0.357219384173E+03   -0.11533E-05   -0.95950E-06  2696   0.270E-02
   1 F= -.35721938E+03 E0= -.35721938E+03  d E =-.363743E-38
  in kB     -22.01345   -22.91936    -2.95842     3.23098     0.05430    -0.08010
  largest force 93.3 meV/Å
point 9
DAV:  17    -0.357219993386E+03   -0.20993E-06   -0.31877E-06  2960   0.181E-02
   1 F= -.35721999E+03 E0= -.35721999E+03  d E =-.134824E-39
  in kB     -21.71358   -22.22836    -3.28536     2.87616     0.10732     0.13013
  largest force 64.1 meV/Å
point 10
DAV:  18    -0.357213207169E+03   -0.10102E-05   -0.88122E-06  3312   0.230E-02
   1 F= -.35721321E+03 E0= -.35721321E+03  d E =-.224747E-50
  in kB     -20.35854   -19.89188    -4.57411     1.75218    -0.12496     0.16787
  largest force 288.2 meV/Å
point 11
DAV:  17    -0.357221405541E+03    0.10059E-06   -0.12217E-05  3536   0.303E-02
   1 F= -.35722141E+03 E0= -.35722141E+03  d E =-.171759E-43
  in kB     -21.25049   -21.69216    -2.96594     2.83150    -0.09109     0.00308
  largest force 48.3 meV/Å
point 12
DAV:  16    -0.357220021394E+03   -0.10251E-06   -0.45595E-06  3016   0.205E-02
   1 F= -.35722002E+03 E0= -.35722002E+03  d E =-.478865E-44
  in kB     -21.22226   -21.71294    -3.31097     2.76891    -0.26546    -0.22169
  largest force 71.5 meV/Å
point 13
DAV:  16    -0.357221724223E+03   -0.22369E-06   -0.11137E-06  2336   0.190E-02
   1 F= -.35722172E+03 E0= -.35722172E+03  d E =-.852530E-42
  in kB     -21.54694   -21.91378    -3.34603     2.72636    -0.05741    -0.10398
  largest force 35.2 meV/Å
point 14
DAV:  11    -0.357221928320E+03   -0.32613E-06   -0.40320E-06  2864   0.263E-02
   1 F= -.35722193E+03 E0= -.35722193E+03  d E =-.314557E-41
  in kB     -21.59013   -21.96364    -3.14422     2.83987    -0.04666    -0.02503
  largest force 19.2 meV/Å
```

The last point's cell, positions and forces are:

```
  volume of cell :      568.73
      direct lattice vectors                 reciprocal lattice vectors
     7.651911736  0.003545034 -0.012549354     0.130709225 -0.050177621 -0.000193730
     2.744608006  7.149517011 -0.000866161    -0.000143538  0.139918876 -0.047996208
     1.385101367  3.567950893 10.397172648     0.000157754 -0.000048908  0.096175761

 POSITION                                       TOTAL-FORCE (eV/Angst)
 -----------------------------------------------------------------------------------
      7.79624      8.11171      8.39460        -0.002237     -0.001082     -0.001948
      3.85418      7.85606      5.11943        -0.001758      0.001383      0.000014
      9.48429      6.59826      6.80879        -0.003662     -0.001459      0.006950
      8.44710      3.33158      4.38981        -0.001313     -0.001576      0.000552
      8.98997      8.62175      4.42956         0.000546     -0.000737      0.002163
      2.28865      1.64741      1.74116        -0.001759     -0.000799      0.000372
      2.47348      4.28649      1.20622        -0.001191     -0.000158     -0.000816
      9.51782      6.55755      9.89344        -0.004334      0.001606     -0.001185
      4.84184      3.08260      1.71577        -0.002248     -0.001442     -0.000800
      2.15885      4.31213      8.32845        -0.001508      0.000018      0.004286
      5.95440      3.91544      5.52193        -0.002279      0.001978      0.000161
      5.67497      9.17318      6.91768         0.000482      0.003602      0.004794
      6.22164      6.65472      4.59260        -0.000922     -0.000315     -0.000718
      3.66903      5.21904      4.58045        -0.000740     -0.000328      0.000220
      7.60942      5.04490      1.87618        -0.000160     -0.000546     -0.000663
      4.56358      0.33840      0.79004         0.000950     -0.002425     -0.000559
      5.64346      9.20688      9.79270         0.001556      0.002122     -0.003305
      9.80803      6.91032      1.91499        -0.001637     -0.001216     -0.000277
      7.40306      2.40662      2.07870        -0.000104      0.000890     -0.000300
      8.78124      5.97969      4.22884        -0.001300      0.001037      0.001326
      3.55136      2.40760      4.20959        -0.000264      0.000076      0.001224
      4.91629      5.98407      2.10336         0.000849      0.000309      0.001681
     10.68682      9.80913      8.35186         0.010419     -0.000962      0.007123
      5.78311      5.05923      8.35983         0.012707      0.000061     -0.014372
      8.38409      6.00159      8.35539         0.007675      0.005610     -0.005176
      3.41798      2.59233      0.36843         0.001539     -0.000243      0.001556
      7.38419      2.37079      5.79346        -0.002563     -0.000940     -0.003857
      3.99745      2.88538      8.35776        -0.004786     -0.004914     -0.002123
      8.74242      5.95042      0.51307        -0.003179      0.002299      0.001565
      4.80863      6.16069      5.94798         0.001220     -0.001851      0.002112
 -----------------------------------------------------------------------------------
    total drift:                                0.019934     -0.002415      0.003601
```

The levels, in eV, are:

```
on the mesh  k = -0.3333 0.3333 0.0000  highest filled 0.8960  lowest empty 4.4339
on the mesh  k = 0.0000 0.0000 0.0000  highest filled 0.7336  lowest empty 3.6419
at an edge   k = -0.2500 0.2500 0.5000  highest filled 0.9176  lowest empty 4.4380
at an edge   k = 0.0000 0.0000 0.0000  highest filled 0.7336  lowest empty 3.6419
```

The gap is 3.6419 − 0.9176 = 2.7243 eV.

The stress that the unstrained cell keeps does work on any strain, which would favour one sign. So the strain energy is the energy less V₀ σ₀:ε, where ε is the whole strain of the relaxed cell. Together, the points are:

| misfit (%) | energy (meV/atom) | strain energy (meV/atom) | from the elastic tensor (meV/atom) | mean tension in the plane (GPa) | strain along the normal (%) | space group | gap (eV) |
| --- | --- | --- | --- | --- | --- | --- | --- |
| -3.0 | 8.90 | 8.77 | 8.45 | -2.546 | 2.23 | P1 | 2.656 |
| -1.5 | 2.25 | 2.19 | 2.11 | -1.310 | 0.91 | P1 | 2.648 |
| 0.0 | 0.00 | 0.00 | 0.00 | 0.000 | 0.00 | P1 | 2.635 |
| 1.5 | 1.96 | 2.02 | 2.11 | 1.128 | -0.92 | P1 | 2.650 |
| 3.0 | 7.11 | 7.23 | 8.45 | 1.901 | -2.11 | P1 | 2.724 |

The elastic tensor gives this plane a biaxial modulus M of 82.4 GPa, an energy of M e² per volume, and a strain along the normal of -0.57 e. The strain energies depart from that as the response stops being linear.

A strain can split a band edge or change which band it is, so the gap's slope is given for each side, from the unstrained point and the nearest other. For each 1% by which the misfit rises it is -9 ± 2 meV when squeezed and +10 ± 20 meV when stretched. The error bar is the change when the further point is used instead.

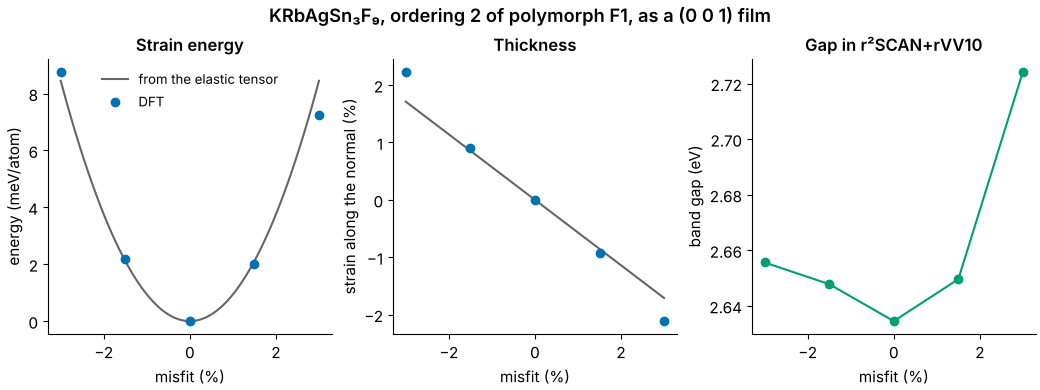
The strain energy of ordering 2 of polymorph F1 when its (0 0 1) plane is stretched or squeezed equally in all directions (left), and its strain along the normal (middle) and its gap in DFT (right). The grey lines are what the elastic tensor predicts.

### The polymorph's average

This polymorph has several orderings. The values are means over 2 of them, weighted by their shares at 300 K: ordering 1, F1-1, 30 atoms in P1, standing for 66% of the weight; ordering 2, F1-3, 30 atoms in P1, standing for 20% of the weight. Those shares are scaled to add to one, so the other orderings are not covered, and a mean's error bar is the same mean of their bars.

| ordering | share | K (GPa) | K′ | gap's slope (meV/GPa) | deformation potential (eV) |
| --- | --- | --- | --- | --- | --- |
| 1 | 0.657 | — | — | — | — |
| 2 | 0.196 | 32.9 | 4.16 | 2.9 | -0.05 |
| mean |  | 32.9 ± 1.1 | 4.16 ± 0.45 | 2.9 ± 3.8 | -0.05 ± 0.06 |
| spread |  | — | — | — | — |

### How far to trust it

The error bars are those of the fits, and leave out the functional's error and the effect of temperature. These runs follow this polymorph alone, in its own cell and symmetry, so they would miss most transitions. These gaps are those of r²SCAN+rVV10, which are usually too small, so their changes mean more than their sizes.

The gap's error bars under pressure are too small, as a fourth point hardly moves a fitted parabola's slope at rest. Spanning that of a cubic through four points as well gives for ordering 2 ±3.8 meV/GPa on the slope (more than its size) and ±0.12 eV on the deformation potential (more than its size).

## Ideal strength of KRbAgSn3F9, polymorph F1

The ideal strength is the highest stress that a perfect crystal bears before it gives way. A real one fails at its flaws far sooner, but the ideal strength sets the limit, and shows which bonds go first and whether shear or tension is the easier way to fail.

This polymorph has several orderings, and the values are for one of them: ordering 1, F1-1, 30 atoms in P1, standing for 66% of the weight at 300 K.

The settings and the unstrained structure are those of the elastic constants: VASP with plane waves up to 600 eV and r²SCAN+rVV10, in a cell of 30 atoms with a 3×3×2 k-mesh. There is no spin polarisation or spin–orbit coupling. A load is applied in steps, each to the last one's relaxed cell. One strain is imposed, and the other five and the atoms relax until those stresses match the unstrained cell's, to forces under 10 meV/Å, or 20 after eight points. A relaxation starts from a guess in the open learned potential PET-OMat, where that stays near the start. That guess could break a bond too soon, so where the stress falls by over 3% straight after its highest, the step is done again without it. A load ends once its stress has fallen by about 2% from its highest, or after twelve steps, or at a step that doesn't settle. So only the first peak is found, which may be a slip or a change of structure rather than a fracture. The first pull is across the most widely spaced planes. The shear slides the most widely spaced planes along their shortest repeat, in one sense only. The cell keeps whatever symmetry the load leaves it, so a weaker way of failing that breaks that symmetry, or needs a larger cell, would be missed. The numbers of k-points and of points in the Fourier grids stay as they were, so along a stretch the k-mesh gets finer and the grids coarser.

For each point the listings have VASP's last cycle, its energy in eV and its stress, and then the largest force. The stress is in kbar, in the order xx, yy, zz, xy, yz, zx, and is positive in compression. In the tables it is multiplied by −0.1 and resolved on the load. It is the true stress, and the strain is the engineering one. Normal stresses first have the finite basis's offset taken off, which is 0.307 GPa, with tension positive, times the unstrained volume over the cell's own. The unstrained cell keeps a stress of -0.071 -0.054 -0.067 -0.002 -0.001 -0.018 GPa, with tension positive and in the order xx, yy, zz, yz, xz, xy. Indices are the conventional cell's, and Cartesian directions refer to the frame that has x along a and y in the plane of a and b. The unstrained cell's last point was:

```
DAV:  14    -0.357450583208E+03   -0.14290E-07   -0.12538E-07  1856   0.669E-03
   1 F= -.35745058E+03 E0= -.35745058E+03  d E =-.432382E-14
  in kB      -2.35498    -2.52981    -2.39042     0.18068     0.01661     0.01273
```

Gaps are followed on the k-mesh alone, whose points are in the calculated cell's reciprocal vectors, so the true one may be smaller.

The levels, in eV, are:

```
on the mesh  k = 0.3333 0.0000 0.5000  highest filled 1.3109  lowest empty 4.3444
on the mesh  k = 0.0000 0.0000 0.0000  highest filled 1.1725  lowest empty 3.9775
```

The gap is 3.9775 − 1.3109 = 2.6666 eV.

### The pull across (0 0 1)

In Cartesian axes the pull is along (0.00, 0.00, 1.00). Each step adds a strain of 3% to the last cell. Step 5, where the stress falls, started without a guess.

Step 1:

```
point 1
DAV:  21    -0.357273486295E+03   -0.61246E-06   -0.83071E-06  2912   0.284E-02
   1 F= -.35727349E+03 E0= -.35727349E+03  d E =-.601890E-63
  in kB     -15.05320   -12.05501   -36.91511    -3.92025     0.39223     0.37559
  largest force 662.1 meV/Å
point 2
DAV:  25    -0.357377358690E+03    0.47762E-06   -0.28583E-06  2720   0.328E-02
   1 F= -.35737736E+03 E0= -.35737736E+03  d E =-.322313E-13
  in kB      -1.91618    -2.21155   -15.79059     0.39686    -0.15444    -0.16138
  largest force 56.9 meV/Å
point 3
DAV:  22    -0.357365358889E+03    0.57633E-07   -0.70606E-06  2736   0.213E-02
   1 F= -.35736536E+03 E0= -.35736536E+03  d E =-.307273E-23
  in kB      -1.14142    -1.58934   -14.82026     0.56173    -0.00310     0.06392
  largest force 94.4 meV/Å
point 4
DAV:  36    -0.357376909166E+03   -0.83430E-06   -0.23447E-06  2424   0.231E-02
   1 F= -.35737691E+03 E0= -.35737691E+03  d E =-.151418E-18
  in kB      -2.34905    -2.48819   -16.23378     0.12443    -0.01375    -0.09157
  largest force 60.0 meV/Å
point 5
DAV:  15    -0.357378139985E+03   -0.38915E-06   -0.57715E-06  3032   0.222E-02
   1 F= -.35737814E+03 E0= -.35737814E+03  d E =-.313482E-15
  in kB      -2.30805    -2.43116   -16.37626     0.09099     0.08540     0.04788
  largest force 50.7 meV/Å
point 6
DAV:  27    -0.357375578349E+03    0.98931E-06   -0.14397E-06  2128   0.168E-02
   1 F= -.35737558E+03 E0= -.35737558E+03  d E =-.778008E-84
  in kB      -2.10182    -2.36260   -16.65668     0.24674     0.11951     0.23228
  largest force 94.4 meV/Å
point 7
DAV:  32    -0.357356855976E+03   -0.54528E-05   -0.58585E-05  3088   0.569E-02
   1 F= -.35735686E+03 E0= -.35735686E+03  d E =-.175797E-19
  in kB      -1.92426    -2.37530   -17.30292     0.55602     0.15348     0.35192
  largest force 168.4 meV/Å
point 8
DAV:  19    -0.357374226797E+03   -0.12820E-05   -0.75546E-06  3128   0.203E-02
   1 F= -.35737423E+03 E0= -.35737423E+03  d E =-.225126E-16
  in kB      -2.00385    -2.25888   -16.39945     0.28712     0.07468     0.12923
  largest force 117.2 meV/Å
point 9
DAV:  16    -0.357375345861E+03   -0.44524E-06   -0.95684E-06  3488   0.303E-02
   1 F= -.35737535E+03 E0= -.35737535E+03  d E =-.385263E-14
  in kB      -2.25945    -2.51830   -16.52541     0.41850    -0.04270    -0.06029
  largest force 66.8 meV/Å
point 10
DAV:  16    -0.357376582154E+03   -0.39020E-06   -0.83942E-06  3256   0.450E-02
   1 F= -.35737658E+03 E0= -.35737658E+03  d E =-.318275E-23
  in kB      -2.55579    -2.65130   -16.89769     0.06770    -0.07659    -0.13820
  largest force 34.6 meV/Å
point 11
DAV:  15    -0.357377514742E+03   -0.63275E-06   -0.70059E-06  3296   0.270E-02
   1 F= -.35737751E+03 E0= -.35737751E+03  d E =-.145346E-17
  in kB      -2.65944    -2.68999   -16.76014    -0.04844     0.00075     0.04759
  largest force 29.6 meV/Å
point 12
DAV:  15    -0.357378010302E+03   -0.82201E-06   -0.53633E-06  3176   0.206E-02
   1 F= -.35737801E+03 E0= -.35737801E+03  d E =-.300634E-16
  in kB      -2.16741    -2.29657   -16.34190     0.10927     0.00035     0.03901
  largest force 19.7 meV/Å
point 13
DAV:  13    -0.357378891408E+03    0.19247E-06   -0.99590E-06  3840   0.314E-02
   1 F= -.35737889E+03 E0= -.35737889E+03  d E =-.133331E-16
  in kB      -2.12094    -2.34892   -16.33945     0.22261     0.02772     0.00765
  largest force 19.1 meV/Å
```

The last point's cell, positions and forces are:

```
  volume of cell :      556.05
      direct lattice vectors                 reciprocal lattice vectors
     7.371289314 -0.025584005 -0.025178787     0.135487443 -0.052231230  0.002121694
     2.651811925  6.878224975 -0.013697610     0.000356287  0.145162968 -0.043193231
     1.083215771  3.254520521 10.946664257     0.000312085  0.000061504  0.091302862

 POSITION                                       TOTAL-FORCE (eV/Angst)
 -----------------------------------------------------------------------------------
      4.97153      5.87361      9.13358        -0.005014     -0.000179      0.000771
      8.81950      6.03367      5.46327         0.004873     -0.001326     -0.005000
      3.50698      7.26118      7.14044        -0.009051     -0.005842     -0.003687
      1.77495      3.51811      4.78827         0.001879      0.000001     -0.000741
      3.91058      5.36791      4.68761         0.000843      0.001179      0.000553
      7.50055      5.42547      1.82844         0.000276      0.001679      0.000524
      7.86673      2.88400      1.14263         0.002850      0.000519      0.005084
      3.25454      7.65215     10.22214        -0.005437     -0.001849      0.003777
      5.37879      3.52985      1.85264        -0.000179      0.001387      0.000802
      7.86549      2.79202      8.41983         0.000199     -0.002093     -0.001557
      4.29933      2.95914      5.73890         0.000328      0.002678      0.001442
      6.80682      5.02016      7.31982         0.002804      0.002047      0.000681
      6.57932      7.27413      4.79793        -0.000600      0.002033     -0.001183
      6.42854      1.70697      4.77418        -0.001771     -0.000104      0.001142
      2.70535      1.63677      1.90395         0.001792     -0.000404     -0.002646
      4.95186      5.97610      0.89574        -0.002687      0.000086      0.003411
      7.12626      4.66584     10.40333         0.003250      0.003462      0.006864
      2.85947      7.23868      1.94431         0.001632     -0.000243     -0.000213
      5.16395      1.04116      2.42068         0.001304      0.002349     -0.005496
      4.12234      7.88585      4.30773         0.000403     -0.000264     -0.004511
      2.76505      4.45518      2.15559         0.000292      0.004106     -0.000939
      6.52556      4.47062      4.43555        -0.002388      0.003215      0.000392
      2.89665      4.12411      8.80366        -0.003296     -0.018581      0.003208
      7.19454      8.57726      8.78922         0.010849     -0.008225      0.005842
      4.50131      7.97390      8.71894         0.013252      0.006977      0.002240
      6.49631      4.39012      0.42166         0.002561     -0.001666     -0.014995
      2.83770      4.53849      6.15342        -0.005953      0.006072     -0.014435
      6.08231      3.98529      8.84487        -0.005927      0.003332     -0.006123
      1.38554      1.05442      0.50096        -0.005604      0.004406      0.010648
      7.90204      7.83728      6.21050        -0.001481     -0.004751      0.014147
 -----------------------------------------------------------------------------------
    total drift:                               -0.016309      0.001826     -0.005665
```

The levels, in eV, are:

```
on the mesh  k = 0.3333 0.0000 0.5000  highest filled 1.2165  lowest empty 4.2742
on the mesh  k = 0.0000 0.0000 0.0000  highest filled 1.0692  lowest empty 3.9438
```

The gap is 3.9438 − 1.2165 = 2.7273 eV.

Step 2:

```
point 1
DAV:  20    -0.357068191585E+03   -0.12321E-05   -0.13529E-05  3368   0.243E-02
   1 F= -.35706819E+03 E0= -.35706819E+03  d E =-.138388E-38
  in kB     -14.22477   -11.50875   -47.87890    -3.57745     0.35389     0.29484
  largest force 670.7 meV/Å
point 2
DAV:  30    -0.357175900162E+03    0.14393E-05   -0.34579E-06  2360   0.236E-02
   1 F= -.35717590E+03 E0= -.35717590E+03  d E =-.180088E-82
  in kB      -2.24093    -2.47658   -26.98032     0.45759    -0.17135    -0.19381
  largest force 40.2 meV/Å
point 3
DAV:  18    -0.357178299060E+03    0.76257E-06   -0.10480E-05  4024   0.327E-02
   1 F= -.35717830E+03 E0= -.35717830E+03  d E =-.142029E-66
  in kB      -1.69140    -1.97327   -26.80337     0.26557     0.01177    -0.14997
  largest force 24.0 meV/Å
point 4
DAV:  16    -0.357178844825E+03   -0.62637E-06   -0.46823E-06  2840   0.187E-02
   1 F= -.35717884E+03 E0= -.35717884E+03  d E =-.115968E-57
  in kB      -2.18050    -2.33783   -26.99840     0.19688    -0.05115    -0.01847
  largest force 45.6 meV/Å
point 5
DAV:  28    -0.357137516639E+03   -0.13567E-05   -0.83513E-07  2000   0.165E-02
   1 F= -.35713752E+03 E0= -.35713752E+03  d E =-.173128E-54
  in kB      -6.32267    -5.88798   -29.67261    -0.36194    -0.39571     1.25065
  largest force 365.4 meV/Å
point 6
DAV:  19    -0.357177306607E+03   -0.82973E-06   -0.10671E-05  2696   0.266E-02
   1 F= -.35717731E+03 E0= -.35717731E+03  d E =-.423713E-48
  in kB      -3.15581    -3.13369   -27.43360     0.05001    -0.06266     0.20506
  largest force 49.4 meV/Å
point 7
DAV:  14    -0.357178847544E+03    0.10902E-06   -0.73902E-06  3280   0.305E-02
   1 F= -.35717885E+03 E0= -.35717885E+03  d E =-.507491E-48
  in kB      -2.63205    -2.75615   -27.13926     0.14996    -0.03692     0.08548
  largest force 22.1 meV/Å
point 8
DAV:  12    -0.357178977093E+03   -0.35117E-06   -0.60306E-06  3096   0.224E-02
   1 F= -.35717898E+03 E0= -.35717898E+03  d E =-.112702E-46
  in kB      -2.65322    -2.78922   -27.16660     0.15570    -0.02989     0.08695
  largest force 30.0 meV/Å
point 9
DAV:  15    -0.357178447646E+03    0.67008E-06   -0.10196E-05  3272   0.263E-02
   1 F= -.35717845E+03 E0= -.35717845E+03  d E =-.433271E-43
  in kB      -2.35181    -2.48464   -26.97465     0.17289    -0.02971     0.05636
  largest force 31.9 meV/Å
point 10
DAV:  15    -0.357179045925E+03    0.13315E-05   -0.63170E-06  3104   0.253E-02
   1 F= -.35717905E+03 E0= -.35717905E+03  d E =-.111099E-44
  in kB      -2.34956    -2.51273   -26.99297     0.15216    -0.03377     0.02534
  largest force 12.5 meV/Å
```

The last point's cell, positions and forces are:

```
  volume of cell :      565.20
      direct lattice vectors                 reciprocal lattice vectors
     7.318371751 -0.036272367 -0.059483171     0.136404805 -0.052344152  0.002685136
     2.622667613  6.833154681 -0.025613330     0.000382908  0.146041099 -0.041944480
     1.019293825  3.234356692 11.270596332     0.000720778  0.000055632  0.088645299

 POSITION                                       TOTAL-FORCE (eV/Angst)
 -----------------------------------------------------------------------------------
      4.84055      5.82167      9.39663         0.002230      0.001738      0.001040
      8.68256      5.95335      5.63390        -0.000486      0.000998      0.003481
      3.35712      7.18444      7.42953        -0.000618     -0.002341     -0.004586
      1.77362      3.47335      4.94591        -0.002324      0.001434      0.000075
      3.84068      5.35595      4.86788         0.000682      0.003011     -0.004244
      7.40944      5.38395      1.84738        -0.000159      0.002582      0.001113
      7.84834      2.87576      1.07857        -0.000154      0.001976      0.000929
      3.19328      7.67153     10.50382        -0.004293     -0.003067      0.003495
      5.34989      3.46054      1.84891        -0.002747      0.000374      0.000860
      7.77601      2.78924      8.59576        -0.002996     -0.000655      0.000062
      4.31071      2.96848      5.94943        -0.002311      0.001473     -0.006052
      6.64036      5.00160      7.51031        -0.003230     -0.000754     -0.003383
      6.48574      7.25576      4.96453        -0.002871     -0.000237     -0.002441
      6.38167      1.65981      4.95302         0.000681      0.002277     -0.000616
      2.68898      1.59172      1.89736         0.000419      0.001638      0.001297
      4.85916      5.89629      0.88217        -0.001701      0.001520     -0.001073
      7.08471      4.68604     10.56210         0.000491     -0.000844     -0.002343
      2.79342      7.21296      1.90773        -0.002012      0.000139      0.000720
      5.10916      1.01168      2.58127         0.001365     -0.000780      0.005680
      4.06268      7.83756      4.30358        -0.000647      0.000738      0.000938
      2.73799      4.42371      2.21043         0.001058     -0.002063      0.001855
      6.45218      4.43393      4.56290        -0.000112     -0.000344     -0.003060
      2.83166      4.07294      9.04694         0.007755     -0.009782     -0.000536
      7.10342      8.48435      9.03598         0.004637     -0.003013      0.001639
      4.40832      7.91449      8.96101         0.003926      0.007748      0.000454
      6.42976      4.36056      0.40521         0.000072     -0.000067     -0.002599
      2.79561      4.50060      6.34914        -0.000186     -0.002499      0.004934
      5.99310      3.95579      9.06233         0.003348      0.001858      0.002501
      1.37132      1.03871      0.46484         0.000450     -0.003577     -0.003196
      7.81654      7.77760      6.39962        -0.000265      0.000518      0.003056
 -----------------------------------------------------------------------------------
    total drift:                               -0.001343     -0.010765      0.003876
```

The levels, in eV, are:

```
on the mesh  k = 0.3333 0.0000 0.5000  highest filled 1.1478  lowest empty 4.2082
on the mesh  k = 0.0000 0.0000 0.0000  highest filled 1.0005  lowest empty 3.9004
```

The gap is 3.9004 − 1.1478 = 2.7526 eV.

Step 3:

```
point 1
DAV:  20    -0.356765538533E+03   -0.14531E-05   -0.12222E-05  3056   0.227E-02
   1 F= -.35676554E+03 E0= -.35676554E+03  d E =-.915840E-17
  in kB     -14.05986   -11.45409   -55.37353    -3.33277     0.31388     0.30862
  largest force 699.5 meV/Å
point 2
DAV:  27    -0.356876397668E+03    0.13190E-05   -0.17673E-06  2120   0.228E-02
   1 F= -.35687640E+03 E0= -.35687640E+03  d E =-.834410E-32
  in kB      -0.74236    -1.10253   -33.37663     0.31741    -0.11604    -0.29566
  largest force 48.0 meV/Å
point 3
DAV:  46    -0.356872835505E+03    0.21897E-06   -0.52451E-06  2936   0.252E-02
   1 F= -.35687284E+03 E0= -.35687284E+03  d E =-.531024E-19
  in kB      -2.93972    -3.32881   -33.57598     0.41433    -0.31063    -0.36868
  largest force 89.4 meV/Å
point 4
DAV:  15    -0.356877167808E+03   -0.12060E-05   -0.12151E-05  3720   0.503E-02
   1 F= -.35687717E+03 E0= -.35687717E+03  d E =-.442641E-23
  in kB      -2.95577    -3.12545   -34.85621     0.30211    -0.07616    -0.04301
  largest force 52.4 meV/Å
point 5
DAV:  17    -0.356879797507E+03    0.30916E-06   -0.32446E-06  2680   0.241E-02
   1 F= -.35687980E+03 E0= -.35687980E+03  d E =-.152797E-12
  in kB      -2.43661    -2.46344   -35.07196     0.05682     0.22067     0.27981
  largest force 49.4 meV/Å
point 6
DAV:  24    -0.356861189412E+03    0.97006E-06   -0.38287E-06  2944   0.358E-02
   1 F= -.35686119E+03 E0= -.35686119E+03  d E =-.935028E-24
  in kB      -1.71331    -1.76007   -35.49173    -0.13554     0.28745     0.27154
  largest force 109.6 meV/Å
point 7
DAV:  53    -0.356879213703E+03    0.14016E-05   -0.16661E-06  2072   0.168E-02
   1 F= -.35687921E+03 E0= -.35687921E+03  d E =-.389215E-12
  in kB      -2.32532    -2.42437   -34.99766     0.09180     0.04113     0.05599
  largest force 26.0 meV/Å
point 8
DAV:  13    -0.356878677244E+03   -0.29060E-07   -0.93258E-06  3624   0.418E-02
   1 F= -.35687868E+03 E0= -.35687868E+03  d E =-.126570E-11
  in kB      -1.72013    -1.98817   -34.73147     0.20803     0.03147     0.02831
  largest force 26.9 meV/Å
point 9
DAV:  16    -0.356876063424E+03   -0.25531E-06   -0.17673E-06  2432   0.232E-02
   1 F= -.35687606E+03 E0= -.35687606E+03  d E =-.728835E-26
  in kB      -1.68179    -2.07661   -34.80927     0.43759    -0.09025    -0.02014
  largest force 55.3 meV/Å
point 10
DAV:  27    -0.356879276528E+03    0.13505E-06   -0.58138E-07  2000   0.125E-02
   1 F= -.35687928E+03 E0= -.35687928E+03  d E =-.143582E-26
  in kB      -1.99495    -2.22859   -34.81937     0.25932    -0.06876    -0.01826
  largest force 119.9 meV/Å
point 11
DAV:  13    -0.356879321482E+03   -0.79688E-06   -0.83023E-06  3424   0.301E-02
   1 F= -.35687932E+03 E0= -.35687932E+03  d E =-.139509E-24
  in kB      -2.53804    -2.75822   -35.13460     0.30562    -0.09996    -0.12162
  largest force 44.2 meV/Å
point 12
DAV:  14    -0.356879343762E+03   -0.21966E-06   -0.14474E-05  4320   0.279E-02
   1 F= -.35687934E+03 E0= -.35687934E+03  d E =-.118413E-24
  in kB      -2.43608    -2.66909   -34.97233     0.24585    -0.05780    -0.01201
  largest force 24.3 meV/Å
point 13
DAV:  12    -0.356879427259E+03    0.10022E-06   -0.61338E-06  2936   0.270E-02
   1 F= -.35687943E+03 E0= -.35687943E+03  d E =-.169612E-24
  in kB      -2.27563    -2.51999   -34.75570     0.18491     0.03509     0.07939
  largest force 40.3 meV/Å
point 14
DAV:  13    -0.356879626868E+03    0.10295E-05   -0.14655E-05  4176   0.387E-02
   1 F= -.35687963E+03 E0= -.35687963E+03  d E =-.568990E-27
  in kB      -2.05351    -2.21588   -34.65920     0.09486     0.10906     0.16988
  largest force 45.3 meV/Å
point 15
DAV:  16    -0.356869503899E+03    0.10258E-05   -0.61488E-06  2920   0.294E-02
   1 F= -.35686950E+03 E0= -.35686950E+03  d E =-.753871E-18
  in kB      -1.24819    -1.12121   -34.52805    -0.07758     0.10808     0.09182
  largest force 102.3 meV/Å
point 16
DAV:  19    -0.356879695954E+03   -0.75714E-07   -0.11201E-06  2288   0.191E-02
   1 F= -.35687970E+03 E0= -.35687970E+03  d E =-.527462E-27
  in kB      -2.10415    -2.16289   -34.79038     0.10224    -0.02693    -0.01619
  largest force 30.5 meV/Å
point 17
DAV:  13    -0.356878216364E+03   -0.33251E-07   -0.12471E-05  3832   0.333E-02
   1 F= -.35687822E+03 E0= -.35687822E+03  d E =-.172139E-11
  in kB      -1.94531    -2.11941   -34.80593     0.16434     0.05757    -0.00151
  largest force 30.2 meV/Å
point 18
DAV:  18    -0.356879248961E+03   -0.12979E-06   -0.12214E-06  2152   0.164E-02
   1 F= -.35687925E+03 E0= -.35687925E+03  d E =-.120972E-27
  in kB      -2.10106    -2.25771   -34.82916     0.18282     0.00566     0.02459
  largest force 25.4 meV/Å
```

The last point's cell, positions and forces are:

```
  volume of cell :      573.39
      direct lattice vectors                 reciprocal lattice vectors
     7.256655431 -0.048452594 -0.085343716     0.137489109 -0.052451259  0.002958459
     2.588833488  6.783313674 -0.048358809     0.000505581  0.146939366 -0.040433718
     0.966792201  3.188470473 11.599245520     0.001013711  0.000226690  0.086065698

 POSITION                                       TOTAL-FORCE (eV/Angst)
 -----------------------------------------------------------------------------------
      4.71064      5.76768      9.72653         0.000078      0.003003      0.003744
      8.53387      5.84353      5.84509        -0.000343     -0.001635      0.001634
      3.17763      7.06282      7.77828        -0.001838     -0.004940     -0.003442
      1.77189      3.42142      5.09883         0.000282     -0.001704      0.002662
      3.77577      5.35171      5.06699        -0.000113     -0.000779      0.002192
      7.32026      5.32747      1.85471        -0.000576     -0.001297     -0.000590
      7.83117      2.85961      1.00125         0.000506     -0.001957     -0.000333
      3.11326      7.71706     10.79988        -0.000283      0.000171     -0.001651
      5.31573      3.37040      1.81208         0.000724     -0.001913     -0.000269
      7.66796      2.78156      8.76472        -0.002662      0.001601     -0.002661
      4.31343      2.95235      6.11216        -0.000756     -0.002198      0.000678
      6.42619      4.98852      7.71572        -0.001011     -0.000443     -0.001579
      6.40238      7.20692      5.09874         0.000230     -0.001151      0.000705
      6.35258      1.58176      5.13904         0.001199     -0.001754      0.001914
      2.67633      1.54236      1.89556        -0.000781     -0.002225      0.001083
      4.77545      5.80643      0.86752         0.000449     -0.000275      0.000715
      7.05437      4.69332     10.71522         0.003341     -0.001275     -0.000111
      2.72842      7.17769      1.86072         0.000857     -0.000256     -0.000172
      5.05841      0.97460      2.72173         0.001186     -0.001265      0.004555
      4.01956      7.77843      4.28257        -0.000313     -0.002130      0.000206
      2.71533      4.38241      2.24134         0.000229     -0.000180      0.002072
      6.37645      4.37544      4.70724         0.000454      0.000113      0.000120
      2.78501      3.96295      9.28542        -0.002643      0.022560      0.004407
      7.02652      8.35377      9.28626        -0.010172      0.004667     -0.022804
      4.30414      7.83998      9.22483         0.005096     -0.000642      0.004473
      6.37114      4.31750      0.37399        -0.000340     -0.000897      0.002179
      2.76244      4.43789      6.54508         0.002714     -0.000637     -0.001307
      5.89494      3.91925      9.29449         0.004378      0.000061     -0.001350
      1.36944      1.00666      0.43032        -0.000309      0.001221     -0.000287
      7.71823      7.70347      6.57171         0.000417     -0.003842      0.003215
 -----------------------------------------------------------------------------------
    total drift:                               -0.004801      0.003172     -0.001495
```

The levels, in eV, are:

```
on the mesh  k = 0.0000 0.3333 0.5000  highest filled 1.0931  lowest empty 4.1238
on the mesh  k = 0.0000 0.0000 0.0000  highest filled 0.9396  lowest empty 3.8584
```

The gap is 3.8584 − 1.0931 = 2.7653 eV.

Step 4:

```
point 1
DAV:  22    -0.356383942356E+03   -0.10151E-05   -0.11100E-05  2744   0.302E-02
   1 F= -.35638394E+03 E0= -.35638394E+03  d E =-.533893E-55
  in kB     -13.57778   -11.21108   -60.91655    -2.99373     0.44043     0.35726
  largest force 716.5 meV/Å
point 2
DAV:  19    -0.356493819421E+03   -0.14802E-05   -0.12911E-05  2672   0.309E-02
   1 F= -.35649382E+03 E0= -.35649382E+03  d E =-.518247E-20
  in kB      -1.87224    -1.99963   -40.00834     0.22131    -0.24163    -0.24621
  largest force 47.1 meV/Å
point 3
DAV:  18    -0.356495238950E+03   -0.27620E-06   -0.88897E-06  3488   0.217E-02
   1 F= -.35649524E+03 E0= -.35649524E+03  d E =-.626418E-19
  in kB      -1.65658    -2.00502   -40.38460     0.38481    -0.03727    -0.03720
  largest force 43.4 meV/Å
point 4
DAV:  20    -0.356498318450E+03    0.79432E-07   -0.72871E-06  3168   0.230E-02
   1 F= -.35649832E+03 E0= -.35649832E+03  d E =-.120138E-16
  in kB      -2.24506    -2.37607   -40.72913     0.12509    -0.07587    -0.11858
  largest force 29.8 meV/Å
point 5
DAV:  18    -0.356499059144E+03    0.60665E-06   -0.36574E-06  2240   0.232E-02
   1 F= -.35649906E+03 E0= -.35649906E+03  d E =-.777974E-17
  in kB      -2.28702    -2.46184   -40.37859     0.14789    -0.05844    -0.11244
  largest force 14.5 meV/Å
point 6
DAV:  17    -0.356498980268E+03   -0.71939E-06   -0.10060E-05  2408   0.229E-02
   1 F= -.35649898E+03 E0= -.35649898E+03  d E =-.241700E-16
  in kB      -2.13704    -2.34649   -39.71125     0.19951    -0.03212    -0.09268
  largest force 31.1 meV/Å
point 7
DAV:  17    -0.356499455885E+03   -0.79646E-06   -0.49007E-06  2480   0.195E-02
   1 F= -.35649946E+03 E0= -.35649946E+03  d E =-.144220E-15
  in kB      -2.00954    -2.19730   -39.90176     0.20543    -0.03171    -0.06693
  largest force 13.2 meV/Å
point 8
DAV:  22    -0.356499666884E+03    0.12244E-05   -0.83533E-07  2000   0.200E-02
   1 F= -.35649967E+03 E0= -.35649967E+03  d E =-.559840E-15
  in kB      -1.89895    -2.13289   -39.43294     0.30335    -0.02047    -0.03317
  largest force 35.4 meV/Å
point 9
DAV:  12    -0.356499636483E+03   -0.83052E-06   -0.59944E-06  2960   0.242E-02
   1 F= -.35649964E+03 E0= -.35649964E+03  d E =-.365431E-15
  in kB      -2.21043    -2.37382   -39.77440     0.18857    -0.04203    -0.10406
  largest force 6.9 meV/Å
```

The last point's cell, positions and forces are:

```
  volume of cell :      586.33
      direct lattice vectors                 reciprocal lattice vectors
     7.228589428 -0.057031627 -0.077250830     0.137954286 -0.052462533  0.002678496
     2.570614742  6.757338483 -0.044887118     0.000743494  0.147443484 -0.039281497
     0.976756033  3.178521701 11.949099912     0.000894666  0.000214706  0.083558066

 POSITION                                       TOTAL-FORCE (eV/Angst)
 -----------------------------------------------------------------------------------
      4.69591      5.73471     10.05667        -0.001657     -0.001365     -0.000803
      8.48403      5.79695      6.10422        -0.001013     -0.001526      0.000177
      3.08519      6.98794      8.17716         0.002406      0.001121      0.002168
      1.77763      3.39372      5.32903        -0.000934     -0.000730     -0.001964
      3.76868      5.37245      5.33375         0.001668      0.000686     -0.001929
      7.27517      5.29214      1.86398         0.000892     -0.000198      0.001708
      7.82337      2.84465      0.98410         0.001144      0.000399      0.000795
      3.13425      7.75095     11.13836        -0.001574     -0.002232     -0.000577
      5.27748      3.29021      1.73979        -0.000700     -0.000404      0.001465
      7.66992      2.77325      9.01359         0.001889      0.000074      0.000477
      4.31754      2.95150      6.31988         0.001212     -0.000124     -0.000883
      6.35637      4.96705      7.96045         0.001772      0.002444     -0.002416
      6.38481      7.18830      5.27010        -0.000519     -0.000439      0.000139
      6.34919      1.55002      5.34000         0.000595      0.000478     -0.001969
      2.66330      1.50787      1.94425         0.000966      0.000230      0.002218
      4.74484      5.75894      0.87426        -0.000791     -0.001517     -0.000212
      7.11269      4.72091     10.90872        -0.000345     -0.001103     -0.002615
      2.70177      7.15262      1.87227        -0.000538     -0.000858      0.003087
      5.04026      0.94865      2.82205         0.000829      0.002306      0.001851
      4.00887      7.75348      4.38611        -0.000813     -0.000178     -0.000964
      2.70425      4.35483      2.21664         0.000102      0.001484      0.001597
      6.35948      4.35646      4.96971        -0.000289     -0.000675     -0.002310
      2.76578      3.99717      9.58258        -0.002851      0.005857      0.002219
      6.98699      8.34367      9.56014         0.000015     -0.000810     -0.001792
      4.28682      7.80383      9.53179         0.003185     -0.001854     -0.002498
      6.35177      4.29305      0.35125        -0.002395      0.000352      0.003504
      2.75659      4.41254      6.78770         0.000043     -0.002592     -0.000026
      5.89902      3.90396      9.56582        -0.001992     -0.001633      0.005760
      1.38492      0.98508      0.44009        -0.000847      0.001712     -0.003781
      7.67322      7.67771      6.78086         0.000537      0.001098     -0.002429
 -----------------------------------------------------------------------------------
    total drift:                                0.002853      0.008702      0.003240
```

The levels, in eV, are:

```
on the mesh  k = 0.0000 0.3333 0.5000  highest filled 0.9811  lowest empty 4.0033
on the mesh  k = 0.0000 0.0000 0.0000  highest filled 0.8194  lowest empty 3.7487
```

The gap is 3.7487 − 0.9811 = 2.7676 eV.

Step 5:

```
point 1
DAV:  21    -0.355952731224E+03   -0.12572E-06   -0.37569E-06  2672   0.213E-02
   1 F= -.35595273E+03 E0= -.35595273E+03  d E =-.247997E-22
  in kB     -13.10173   -10.96543   -62.98922    -2.81579     0.37211     0.33656
  largest force 737.9 meV/Å
point 2
DAV:  32    -0.356073409457E+03    0.62370E-07   -0.32764E-06  2544   0.207E-02
   1 F= -.35607341E+03 E0= -.35607341E+03  d E =-.119440E-71
  in kB      -2.05347    -2.03079   -41.25081     0.13330    -0.14482    -0.19906
  largest force 58.1 meV/Å
point 3
DAV:  29    -0.356078319354E+03   -0.95955E-06   -0.42992E-06  2888   0.252E-02
   1 F= -.35607832E+03 E0= -.35607832E+03  d E =-.149833E-13
  in kB      -1.52070    -1.76174   -40.51165     0.40571    -0.09726    -0.05753
  largest force 56.8 meV/Å
point 4
DAV:  24    -0.356082060967E+03   -0.29977E-06   -0.58490E-06  2576   0.204E-02
   1 F= -.35608206E+03 E0= -.35608206E+03  d E =-.631693E-16
  in kB      -2.04792    -2.25377   -40.33086     0.11098    -0.12829    -0.14327
  largest force 42.5 meV/Å
point 5
DAV:  15    -0.356084461628E+03   -0.14508E-05   -0.39084E-06  3040   0.286E-02
   1 F= -.35608446E+03 E0= -.35608446E+03  d E =-.381933E-12
  in kB      -2.24197    -2.43141   -40.12893     0.12591    -0.00922    -0.18229
  largest force 43.5 meV/Å
point 6
DAV:  21    -0.356086319219E+03   -0.74113E-07   -0.47806E-06  2800   0.234E-02
   1 F= -.35608632E+03 E0= -.35608632E+03  d E =-.436790E-13
  in kB      -2.10500    -2.39696   -38.82264     0.26617     0.05050    -0.16661
  largest force 23.9 meV/Å
point 7
DAV:  18    -0.356087588442E+03   -0.31630E-06   -0.47863E-06  2504   0.223E-02
   1 F= -.35608759E+03 E0= -.35608759E+03  d E =-.124015E-13
  in kB      -1.79408    -2.11477   -37.45376     0.28281    -0.00633    -0.18474
  largest force 41.6 meV/Å
point 8
DAV:  25    -0.356084111199E+03   -0.52452E-06   -0.26095E-06  2336   0.166E-02
   1 F= -.35608411E+03 E0= -.35608411E+03  d E =-.445676E-17
  in kB      -1.53356    -1.88085   -34.93503     0.41605    -0.13169    -0.24725
  largest force 147.9 meV/Å
point 9
DAV:  34    -0.356089578519E+03   -0.86380E-06   -0.97362E-07  2000   0.231E-02
   1 F= -.35608958E+03 E0= -.35608958E+03  d E =-.280201E-14
  in kB      -1.96008    -2.10958   -37.64498     0.18821    -0.11902    -0.16235
  largest force 41.2 meV/Å
point 10
DAV:  26    -0.356091438868E+03    0.10270E-06   -0.10743E-06  2080   0.200E-02
   1 F= -.35609144E+03 E0= -.35609144E+03  d E =-.525619E-15
  in kB      -2.20380    -2.11860   -38.07676     0.06131    -0.20222    -0.15666
  largest force 36.6 meV/Å
point 11
DAV:  19    -0.356093871171E+03   -0.13203E-05   -0.52642E-06  2800   0.231E-02
   1 F= -.35609387E+03 E0= -.35609387E+03  d E =-.284103E-17
  in kB      -2.22368    -2.33899   -37.59095     0.13582    -0.06236    -0.06288
  largest force 41.7 meV/Å
point 12
DAV:  13    -0.356094671124E+03   -0.13961E-05   -0.12462E-05  3904   0.350E-02
   1 F= -.35609467E+03 E0= -.35609467E+03  d E =-.132427E-16
  in kB      -2.02856    -2.24181   -37.36303     0.20378     0.04781    -0.08651
  largest force 14.1 meV/Å
```

The last point's cell, positions and forces are:

```
  volume of cell :      604.90
      direct lattice vectors                 reciprocal lattice vectors
     7.238696270 -0.049246794 -0.055520418     0.137804923 -0.052599402  0.002131425
     2.581444847  6.761530423 -0.039105198     0.000710533  0.147403838 -0.038109090
     1.022490336  3.177641752 12.310005234     0.000623783  0.000231025  0.081123286

 POSITION                                       TOTAL-FORCE (eV/Angst)
 -----------------------------------------------------------------------------------
      4.76032      5.73572     10.37620         0.003748      0.005710     -0.001085
      8.54454      5.81913      6.43420        -0.000080      0.002645      0.002387
      3.10172      6.96367      8.52581        -0.009929     -0.005775     -0.008114
      1.81222      3.40515      5.67658         0.000096     -0.001123     -0.000203
      3.84536      5.44417      5.72734        -0.000348     -0.000363     -0.002376
      7.27945      5.27979      1.77982        -0.001903      0.000371     -0.003614
      7.82026      2.83927      0.90966        -0.001203      0.002418     -0.004453
      3.21406      7.77922     11.45022        -0.001465      0.000446      0.003252
      5.24119      3.22171      1.58596         0.000624      0.000250     -0.004284
      7.72561      2.76708      9.30057        -0.003090      0.004127      0.003588
      4.34352      2.97194      6.59345        -0.000935     -0.001102     -0.000678
      6.37899      4.95596      8.24625        -0.001618     -0.000743      0.005218
      6.48454      7.22209      5.47581         0.001100     -0.000206      0.004025
      6.42684      1.58048      5.64330        -0.000956     -0.001588      0.004761
      2.59336      1.48169      1.99375        -0.000709     -0.000688      0.000007
      4.76380      5.74869      0.85793         0.000264      0.002650      0.001236
      7.22040      4.75126     11.15025         0.002775      0.001466      0.003667
      9.88657      7.07912      1.72464        -0.002234      0.000026     -0.002351
      5.01052      0.92437      2.78748        -0.001543     -0.000275     -0.000786
      4.07736      7.78603      4.66814         0.001439      0.000479      0.004457
      2.69132      4.33716      2.02150        -0.002316     -0.001454     -0.002580
      6.41406      4.37996      5.40161         0.001124      0.001758      0.000517
      2.79350      4.02586      9.91698         0.001762      0.000357     -0.001357
      7.03615      8.36564      9.85672         0.006100     -0.007084     -0.002527
      4.34148      7.80630      9.82216         0.010631      0.002528      0.002939
      6.35074      4.28025      0.27048         0.002029     -0.000479      0.002034
      2.79936      4.43654      7.12050        -0.004388      0.000476      0.004597
      5.95896      3.90722      9.87349        -0.000150     -0.002528     -0.004021
      1.39109      0.96129      0.41906        -0.000255     -0.000368      0.004026
      7.71505      7.71366      7.04261         0.001430     -0.001932     -0.008283
 -----------------------------------------------------------------------------------
    total drift:                                0.002171     -0.007390     -0.032200
```

The levels, in eV, are:

```
on the mesh  k = 0.3333 0.0000 0.5000  highest filled 0.8563  lowest empty 3.8457
on the mesh  k = 0.0000 0.0000 0.0000  highest filled 0.6889  lowest empty 3.5646
```

The gap is 3.5646 − 0.8563 = 2.7083 eV.

The table follows the longest of each kind of bond that the unstrained crystal has, which are the contacts within 1.2 times an atom's nearest distance and under 1 Å longer than the sum of the covalent radii, or else under 1.1 times that sum, counting only a cation's distances to anions. Together, the steps are:

| strain (%) | stress (GPa) | energy (meV/atom) | volume (Å³/atom) | space group | gap on the mesh (eV) | longest Ag–F (Å) | longest K–F (Å) | longest Rb–F (Å) | longest Sn–F (Å) |
| --- | --- | --- | --- | --- | --- | --- | --- | --- | --- |
| 0.00 | -0.068 | 0.00 | 18.206 | P1 | 2.667 | 2.817 | 2.898 | 3.004 | 2.292 |
| 3.00 | 1.333 | 2.39 | 18.535 | P1 | 2.727 | 2.758 | 3.114 | 2.990 | 2.267 |
| 6.09 | 2.403 | 9.05 | 18.840 | P1 | 2.753 | 2.710 | 3.454 | 3.087 | 2.259 |
| 9.28 | 3.191 | 19.04 | 19.113 | P1 | 2.765 | 2.676 | 3.787 | 3.243 | 2.248 |
| 12.55 | 3.692 | 31.70 | 19.544 | P1 | 2.768 | 2.647 | 4.058 | 3.569 | 2.246 |
| 15.93 | 3.460 | 45.20 | 20.163 | P1 | 2.708 | 2.664 | 4.173 | 4.156 | 2.243 |

In the relaxed steps the other five stresses stay within 0.018 GPa of the unstrained cell's. The first step's rise in stress over its strain is 46.7 GPa, where the elastic tensor, calculated separately, gives 52.2 for a very small one. The work of a step is the mean of stress times volume at its two ends, times its logarithmic strain, summed over the components. Up to step 4 that comes to 31.1 meV per atom, against a rise in energy of 31.7.

The highest stress is 3.69 GPa, at step 4, so the peak lies at a strain between 9.3 and 15.9%. If the curve bends downwards, no step rises by more than the one before it, so the peak is at most 2 × 3.692 − 3.191 = 4.19 GPa. The strength is then 3.69 to 4.19 GPa. At step 5 the bond that has stretched most in proportion, which need not be the longest, is K–F, from 2.81 Å at rest to 4.06.

### The pull along [0 1 0]

In Cartesian axes the pull is along (0.36, 0.93, 0.00). Each step adds a strain of 3% to the last cell.

Step 1:

```
point 1
DAV:  19    -0.357305653890E+03   -0.13429E-05   -0.10790E-05  3248   0.236E-02
   1 F= -.35730565E+03 E0= -.35730565E+03  d E =-.208678E-47
  in kB     -14.88399   -29.87517   -15.39650    -4.52505     0.36829    -0.10154
  largest force 550.6 meV/Å
point 2
DAV:  19    -0.357377461953E+03   -0.27419E-06   -0.12541E-05  4128   0.383E-02
   1 F= -.35737746E+03 E0= -.35737746E+03  d E =-.113372E-20
  in kB      -4.22451   -13.90749    -2.54645    -4.33827    -0.03002     0.13114
  largest force 82.4 meV/Å
point 3
DAV:  18    -0.357371596654E+03   -0.98500E-06   -0.13110E-05  3296   0.328E-02
   1 F= -.35737160E+03 E0= -.35737160E+03  d E =-.438824E-15
  in kB      -2.27164   -13.22288    -0.12825    -4.70918    -0.17617    -0.35061
  largest force 146.7 meV/Å
point 4
DAV:  23    -0.357382524255E+03    0.48385E-08   -0.27277E-06  2456   0.263E-02
   1 F= -.35738252E+03 E0= -.35738252E+03  d E =-.118319E-11
  in kB      -4.27676   -14.55117    -2.37049    -4.69830     0.06286     0.08026
  largest force 27.6 meV/Å
point 5
DAV:  18    -0.357378221287E+03   -0.83252E-06   -0.10313E-05  3360   0.283E-02
   1 F= -.35737822E+03 E0= -.35737822E+03  d E =-.234421E-17
  in kB      -3.80577   -14.64329    -2.22026    -4.56558     0.12342    -0.10198
  largest force 55.2 meV/Å
point 6
DAV:  27    -0.357382713014E+03   -0.22510E-06   -0.23738E-06  2360   0.231E-02
   1 F= -.35738271E+03 E0= -.35738271E+03  d E =-.697598E-13
  in kB      -4.49329   -14.80657    -2.57036    -4.61897     0.06743     0.03143
  largest force 22.6 meV/Å
point 7
DAV:  13    -0.357382624738E+03    0.14208E-05   -0.12465E-05  3560   0.427E-02
   1 F= -.35738262E+03 E0= -.35738262E+03  d E =-.401913E-13
  in kB      -3.96575   -14.47924    -2.15973    -4.60211     0.03024     0.03326
  largest force 39.6 meV/Å
point 8
DAV:  19    -0.357383025550E+03   -0.45501E-06   -0.21660E-06  2552   0.238E-02
   1 F= -.35738303E+03 E0= -.35738303E+03  d E =-.155044E-12
  in kB      -2.33188   -13.09622    -0.75674    -4.44015    -0.02303     0.00302
  largest force 619.0 meV/Å
point 9
DAV:  22    -0.357379461141E+03   -0.18940E-06   -0.10581E-06  2096   0.167E-02
   1 F= -.35737946E+03 E0= -.35737946E+03  d E =-.187940E-11
  in kB      -3.41450   -14.22745    -2.40714    -4.36225    -0.00647     0.12509
  largest force 45.3 meV/Å
point 10
DAV:  15    -0.357377764965E+03    0.44445E-06   -0.12191E-05  3208   0.314E-02
   1 F= -.35737776E+03 E0= -.35737776E+03  d E =-.676245E-14
  in kB      -2.94488   -14.13335    -1.34663    -4.76035    -0.01212    -0.17329
  largest force 88.8 meV/Å
point 11
DAV:  18    -0.357381035945E+03   -0.31092E-06   -0.67694E-06  3144   0.254E-02
   1 F= -.35738104E+03 E0= -.35738104E+03  d E =-.509690E-11
  in kB      -3.98029   -14.23987    -2.37142    -4.43483     0.09518     0.10438
  largest force 37.9 meV/Å
point 12
DAV:  20    -0.357381662914E+03    0.65817E-06   -0.20033E-06  2168   0.145E-02
   1 F= -.35738166E+03 E0= -.35738166E+03  d E =-.196253E-11
  in kB      -4.26207   -14.39357    -2.40117    -4.50056     0.11936     0.04370
  largest force 41.6 meV/Å
point 13
DAV:  17    -0.357382225306E+03    0.21017E-06   -0.11976E-06  2112   0.177E-02
   1 F= -.35738223E+03 E0= -.35738223E+03  d E =-.259039E-12
  in kB      -4.31312   -14.32696    -2.44650    -4.52475     0.10861     0.00561
  largest force 66.1 meV/Å
point 14
DAV:  13    -0.357382118867E+03   -0.45369E-06   -0.83758E-06  3184   0.288E-02
   1 F= -.35738212E+03 E0= -.35738212E+03  d E =-.100525E-11
  in kB      -4.18553   -14.14894    -2.22430    -4.50950     0.04021     0.00284
  largest force 19.3 meV/Å
```

The last point's cell, positions and forces are:

```
  volume of cell :      555.29
      direct lattice vectors                 reciprocal lattice vectors
     7.461876709  0.138321156 -0.026114675     0.135022636 -0.053968263  0.002194549
     2.839133796  7.102499591 -0.017208581    -0.002785165  0.141800419 -0.044747352
     1.168196296  3.351631716 10.548314983     0.000329735  0.000097724  0.094734303

 POSITION                                       TOTAL-FORCE (eV/Angst)
 -----------------------------------------------------------------------------------
      5.17615      6.11750      8.84533         0.001674      0.001650      0.001675
      9.06923      6.37259      5.18810        -0.001326      0.001663      0.001597
      3.70276      7.49813      6.84575         0.001732      0.002503      0.001822
      1.88604      3.65091      4.56589        -0.000232     -0.000575     -0.000372
      4.07504      5.56848      4.45709         0.000717      0.002454     -0.003035
      7.70402      5.70907      1.77602        -0.001462     -0.000646     -0.000110
      8.02663      3.11416      1.16571        -0.002617      0.001310      0.000879
      3.42288      7.91456      9.83943         0.001163      0.000198      0.000336
      5.53579      3.74909      1.79817        -0.001768      0.001089      0.001541
      8.03769      3.01782      8.08186        -0.004625     -0.001042      0.000890
      4.40389      3.12298      5.46800         0.002139     -0.001375     -0.001914
      7.01215      5.27515      7.05669        -0.002157      0.000602     -0.001681
      6.84208      7.61202      4.58376         0.000373      0.001041      0.000782
      6.53567      1.86980      4.55238        -0.000252     -0.001446      0.000765
      2.75944      1.69330      1.89829         0.000331      0.002217      0.001094
      5.13364      6.23083      0.89336         0.001194     -0.000723     -0.002535
      7.30866      4.84595     10.10323        -0.003733     -0.004113      0.003457
      3.07341      7.48181      1.95108        -0.001471     -0.001239      0.001239
      5.25206      1.18476      2.24872        -0.001407      0.000428     -0.001843
      4.35985      8.15812      4.23355        -0.000692     -0.000047     -0.001905
      2.89892      4.60936      2.02954        -0.002759      0.000156     -0.001469
      6.70922      4.71299      4.28682        -0.001369      0.000213      0.000435
      3.05409      4.47582      8.49637         0.011046     -0.015692     -0.001584
      7.41565      9.04082      8.45492         0.004884     -0.006727      0.000252
      4.73739      8.23430      8.39045        -0.001205      0.002085     -0.000938
      6.69251      4.62869      0.40933        -0.000052      0.003098      0.003779
      2.97883      4.69960      5.87488         0.000036      0.001194      0.005009
      6.25944      4.19186      8.53343         0.002487      0.004455      0.004070
      1.41592      1.08909      0.53943        -0.002692      0.004897     -0.007329
      8.19553      8.18636      5.95586         0.002045      0.002373     -0.004908
 -----------------------------------------------------------------------------------
    total drift:                               -0.019456      0.000970     -0.005244
```

The levels, in eV, are:

```
on the mesh  k = 0.0000 0.3333 0.5000  highest filled 1.2174  lowest empty 4.1936
on the mesh  k = 0.0000 0.0000 0.0000  highest filled 1.0621  lowest empty 3.7705
```

The gap is 3.7705 − 1.2174 = 2.5531 eV.

Step 2:

```
point 1
DAV:  19    -0.357107759369E+03   -0.13559E-05   -0.68367E-06  3032   0.201E-02
   1 F= -.35710776E+03 E0= -.35710776E+03  d E =-.147235E-14
  in kB     -16.26898   -38.87450   -14.73406    -8.83322     0.46480    -0.02739
  largest force 568.2 meV/Å
point 2
DAV:  19    -0.357189846525E+03   -0.13244E-05   -0.72582E-06  3000   0.314E-02
   1 F= -.35718985E+03 E0= -.35718985E+03  d E =-.279645E-81
  in kB      -5.10771   -23.49995    -2.84874    -7.70019     0.10567    -0.09524
  largest force 39.4 meV/Å
point 3
DAV:  17    -0.357191710991E+03   -0.35821E-06   -0.54566E-06  2808   0.240E-02
   1 F= -.35719171E+03 E0= -.35719171E+03  d E =-.425660E-15
  in kB      -4.19522   -22.03975    -2.33248    -7.67036     0.13123     0.01044
  largest force 95.0 meV/Å
point 4
DAV:  24    -0.357188837543E+03   -0.47576E-06   -0.29486E-06  2752   0.371E-02
   1 F= -.35718884E+03 E0= -.35718884E+03  d E =-.886883E-12
  in kB      -5.84415   -22.16408    -1.68655    -7.75678    -0.06499     0.07546
  largest force 73.3 meV/Å
point 5
DAV:  22    -0.357193559858E+03   -0.11244E-05   -0.10169E-06  2048   0.145E-02
   1 F= -.35719356E+03 E0= -.35719356E+03  d E =-.108369E-84
  in kB      -7.10013   -24.13687    -3.82177    -7.79310     0.11053     0.06923
  largest force 189.0 meV/Å
point 6
DAV:  14    -0.357188569758E+03   -0.72524E-06   -0.10759E-05  3576   0.342E-02
   1 F= -.35718857E+03 E0= -.35718857E+03  d E =-.159812E-72
  in kB      -6.79839   -23.97612    -2.11835    -7.98652    -0.05749    -0.11469
  largest force 238.8 meV/Å
point 7
DAV:  16    -0.357190035843E+03    0.42660E-06   -0.93449E-06  3232   0.403E-02
   1 F= -.35719004E+03 E0= -.35719004E+03  d E =-.559342E-72
  in kB      -7.65111   -22.28466    -3.01585    -7.92495     0.29186     0.43374
  largest force 74.6 meV/Å
point 8
DAV:  15    -0.357193813498E+03   -0.65201E-06   -0.70281E-06  2968   0.314E-02
   1 F= -.35719381E+03 E0= -.35719381E+03  d E =-.102499E-69
  in kB      -5.84991   -23.24323    -2.14250    -7.71231    -0.07314    -0.13710
  largest force 41.0 meV/Å
point 9
DAV:  14    -0.357194137999E+03   -0.13108E-05   -0.10970E-05  3928   0.281E-02
   1 F= -.35719414E+03 E0= -.35719414E+03  d E =-.957445E-76
  in kB      -4.98858   -22.48544    -2.31721    -7.68805     0.07897    -0.02552
  largest force 46.4 meV/Å
point 10
DAV:  14    -0.357194398884E+03    0.28769E-07   -0.63382E-06  2704   0.247E-02
   1 F= -.35719440E+03 E0= -.35719440E+03  d E =-.225331E-75
  in kB      -5.36729   -22.28251    -2.32166    -7.73960     0.06494     0.07312
  largest force 42.5 meV/Å
point 11
DAV:  12    -0.357194688693E+03   -0.64311E-06   -0.49026E-06  3072   0.292E-02
   1 F= -.35719469E+03 E0= -.35719469E+03  d E =-.382305E-73
  in kB      -5.43135   -22.46322    -2.21230    -7.84672     0.06988     0.06748
  largest force 11.6 meV/Å
```

The last point's cell, positions and forces are:

```
  volume of cell :      563.63
      direct lattice vectors                 reciprocal lattice vectors
     7.498804287  0.285796541 -0.058317999     0.135495413 -0.055602644  0.002787179
     2.992122309  7.289779487 -0.031513319    -0.005659902  0.139306601 -0.045082994
     1.194017727  3.434033949 10.461274557     0.000738290  0.000109679  0.095470377

 POSITION                                       TOTAL-FORCE (eV/Angst)
 -----------------------------------------------------------------------------------
      5.29681      6.38133      8.85948        -0.004304      0.001098      0.000466
      9.18388      6.64046      5.14450         0.000561      0.000569      0.001682
      3.82895      7.66031      6.78344        -0.004208      0.001820     -0.003417
      1.97721      3.75797      4.55054         0.000484     -0.001543     -0.001091
      4.14869      5.74029      4.39666         0.000819      0.000584     -0.000413
      7.78608      5.95312      1.76102         0.000837      0.001105     -0.000439
      8.13049      3.34608      1.08552        -0.000314     -0.000362     -0.001097
      3.53558      8.24424      9.73266         0.003054      0.003540     -0.003833
      5.63853      3.92996      1.75315        -0.000433     -0.001405      0.000364
      8.04338      3.20541      7.85377         0.000087      0.004846      0.001271
      4.52398      3.28606      5.37925         0.000846     -0.000782     -0.001209
      7.03945      5.53128      6.98608        -0.004463     -0.003780      0.002197
      7.02475      7.94281      4.51160        -0.000027     -0.001811      0.000320
      6.59102      1.96647      4.47169         0.001263     -0.000806     -0.001163
      2.76245      1.71330      1.87615         0.000838      0.001205      0.000503
      5.20011      6.41524      0.86569        -0.000210     -0.001346      0.001974
      7.44785      4.96713      9.99517         0.002634      0.003879      0.002080
      3.21784      7.73676      1.91839         0.000497      0.000348     -0.001127
      5.26822      1.31695      2.18501        -0.000578     -0.001343     -0.001974
      4.53494      8.37569      4.18817        -0.000515      0.001313     -0.000789
      2.97236      4.74516      1.98682        -0.000122     -0.000122     -0.001029
      6.81485      4.91957      4.25484         0.001214     -0.003440      0.001201
      3.35273      4.70497      8.44488         0.010332     -0.000655      0.005276
      7.58032      9.32436      8.34384         0.000051      0.000155     -0.002214
      4.87943      8.46577      8.28739         0.001936     -0.001700      0.008040
      6.78025      4.87095      0.39095         0.001636      0.001378      0.001344
      3.08764      4.83430      5.82517        -0.005651      0.000565     -0.004342
      6.34623      4.37544      8.43480        -0.001151     -0.002544     -0.004036
      1.40731      1.12826      0.51145        -0.003759     -0.000457     -0.000053
      8.39674      8.50595      5.86667        -0.001354     -0.000310      0.001509
 -----------------------------------------------------------------------------------
    total drift:                                0.010929     -0.003399     -0.001305
```

The levels, in eV, are:

```
on the mesh  k = 0.0000 0.3333 0.5000  highest filled 1.0844  lowest empty 4.0174
on the mesh  k = 0.0000 0.0000 0.0000  highest filled 0.9200  lowest empty 3.5447
```

The gap is 3.5447 − 1.0844 = 2.4603 eV.

Step 3:

```
point 1
DAV:  22    -0.356826128811E+03    0.67124E-06   -0.43095E-06  2824   0.234E-02
   1 F= -.35682613E+03 E0= -.35682613E+03  d E =-.284395E-23
  in kB     -17.02367   -44.82540   -14.26299   -11.63513     0.62323     0.01493
  largest force 583.4 meV/Å
point 2
DAV:  28    -0.356914851866E+03   -0.10094E-05   -0.38349E-06  2584   0.237E-02
   1 F= -.35691485E+03 E0= -.35691485E+03  d E =-.803507E-63
  in kB      -5.66375   -27.41515    -2.63921    -9.31886     0.04618    -0.08386
  largest force 82.9 meV/Å
point 3
DAV:  18    -0.356922159050E+03    0.42316E-06   -0.10138E-05  3376   0.430E-02
   1 F= -.35692216E+03 E0= -.35692216E+03  d E =-.651019E-61
  in kB      -5.21056   -26.29241    -1.59158    -9.13464     0.07896     0.15597
  largest force 77.4 meV/Å
point 4
DAV:  22    -0.356929289921E+03    0.95756E-06   -0.12291E-06  2224   0.231E-02
   1 F= -.35692929E+03 E0= -.35692929E+03  d E =-.298905E-73
  in kB      -5.39887   -25.80202    -2.83238    -8.67636     0.15137     0.12681
  largest force 102.5 meV/Å
point 5
DAV:  23    -0.356948794339E+03   -0.93612E-07   -0.62333E-06  3136   0.250E-02
   1 F= -.35694879E+03 E0= -.35694879E+03  d E =-.329805E-21
  in kB      -7.00695   -26.68735    -4.51969    -8.59977     0.17503    -0.19581
  largest force 259.5 meV/Å
point 6
DAV:  20    -0.356973806565E+03   -0.13757E-05   -0.11532E-05  2488   0.275E-02
   1 F= -.35697381E+03 E0= -.35697381E+03  d E =-.773743E-12
  in kB      -7.80655   -25.02816    -4.69395    -8.60588     0.12483     0.40714
  largest force 245.6 meV/Å
point 7
DAV:  17    -0.356980978025E+03   -0.10239E-06   -0.92711E-06  3008   0.397E-02
   1 F= -.35698098E+03 E0= -.35698098E+03  d E =-.244405E-14
  in kB      -3.44159   -19.47213    -1.99946    -7.84767    -0.29714     0.36364
  largest force 188.5 meV/Å
point 8
DAV:  22    -0.357003600147E+03   -0.43158E-06   -0.12968E-05  4584   0.381E-02
   1 F= -.35700360E+03 E0= -.35700360E+03  d E =-.722102E-19
  in kB      -7.19149   -22.71654    -2.88453    -7.17652     0.34029     0.25839
  largest force 257.5 meV/Å
point 9
DAV:  35    -0.357009018664E+03    0.11141E-05   -0.11949E-06  2208   0.159E-02
   1 F= -.35700902E+03 E0= -.35700902E+03  d E =-.621480E-38
  in kB      -9.24932   -22.86477    -4.94092    -7.94929    -0.31435     1.26459
  largest force 379.0 meV/Å
point 10
DAV:  27    -0.356988704742E+03    0.12718E-05   -0.19317E-06  2312   0.174E-02
   1 F= -.35698870E+03 E0= -.35698870E+03  d E =-.583082E-18
  in kB      -0.32515   -18.92981     0.14826    -6.96397    -0.05904    -1.33389
  largest force 529.3 meV/Å
point 11
DAV:  21    -0.357032417065E+03   -0.47511E-06   -0.61545E-06  2544   0.264E-02
   1 F= -.35703242E+03 E0= -.35703242E+03  d E =-.126475E-31
  in kB      -5.19318   -21.49149    -2.34079    -7.58680     0.42803     0.13008
  largest force 130.2 meV/Å
point 12
DAV:  18    -0.357041857153E+03    0.75140E-06   -0.84719E-06  3424   0.273E-02
   1 F= -.35704186E+03 E0= -.35704186E+03  d E =-.337966E-33
  in kB      -4.97907   -20.71369    -2.53645    -7.23814     0.20813     0.21307
  largest force 88.2 meV/Å
point 13
DAV:  16    -0.357052869989E+03   -0.12541E-05   -0.10667E-05  3304   0.284E-02
   1 F= -.35705287E+03 E0= -.35705287E+03  d E =-.313024E-41
  in kB      -5.00718   -20.90013    -3.07714    -7.30330     0.27799     0.17222
  largest force 104.8 meV/Å
point 14
DAV:  19    -0.357065943694E+03    0.22672E-07   -0.31340E-06  2544   0.216E-02
   1 F= -.35706594E+03 E0= -.35706594E+03  d E =-.304206E-55
  in kB      -4.98038   -20.77939    -2.62148    -7.69418     0.33503    -0.45660
  largest force 107.4 meV/Å
point 15
DAV:  14    -0.357075161485E+03   -0.39219E-06   -0.14864E-05  3920   0.449E-02
   1 F= -.35707516E+03 E0= -.35707516E+03  d E =-.108935E-63
  in kB      -6.45913   -21.50298    -3.56958    -7.31875     0.18120     0.13095
  largest force 138.2 meV/Å
point 16
DAV:  17    -0.357078672934E+03   -0.12732E-05   -0.92881E-06  2672   0.351E-02
   1 F= -.35707867E+03 E0= -.35707867E+03  d E =-.204831E-67
  in kB      -7.28755   -21.95884    -1.55445    -7.39399     0.02420     0.39217
  largest force 215.7 meV/Å
point 17
DAV:  16    -0.357084039947E+03   -0.12998E-05   -0.12390E-05  2648   0.259E-02
   1 F= -.35708404E+03 E0= -.35708404E+03  d E =-.161516E-65
  in kB      -5.41495   -20.98245    -2.04817    -7.25541     0.31511    -0.00755
  largest force 52.6 meV/Å
point 18
DAV:  19    -0.357088549855E+03   -0.73363E-06   -0.46324E-06  2480   0.198E-02
   1 F= -.35708855E+03 E0= -.35708855E+03  d E =-.164587E-73
  in kB      -4.74076   -21.28964    -1.41292    -6.93765     0.44529     0.21232
  largest force 87.8 meV/Å
```

The last point's cell, positions and forces are:

```
  volume of cell :      561.56
      direct lattice vectors                 reciprocal lattice vectors
     7.646017201  0.531978168 -0.186997100     0.135062602 -0.059726886  0.004906921
     3.290671378  7.431297995 -0.121939872    -0.010760488  0.138580334 -0.045739539
     1.152256678  3.439512125 10.149859555     0.002359065  0.000564512  0.098064422

 POSITION                                       TOTAL-FORCE (eV/Angst)
 -----------------------------------------------------------------------------------
      4.73294      6.99218      9.12307        -0.035308      0.051975     -0.013235
      9.42573      6.76256      4.99110        -0.012908      0.001905      0.003061
      3.59765      7.80384      6.63460        -0.019806     -0.008699      0.003285
      2.25701      3.74008      4.33824        -0.016725     -0.015184     -0.012433
      4.30580      5.87798      4.21116         0.004734      0.001126     -0.014169
      8.10114      6.12513      1.55159         0.025287      0.014478      0.024371
      8.57321      3.63845      0.68823        -0.008048      0.012485      0.007260
     11.08693      9.96522      9.05488         0.032306     -0.003856     -0.032443
      6.05865      3.99275      1.67861        -0.007217     -0.007142      0.009880
      8.02051      3.74218      6.87614         0.020170     -0.004014     -0.012232
      4.89823      3.42134      5.04232        -0.009184     -0.010115      0.001510
      6.82081      6.23152      6.91851         0.000603     -0.050488     -0.000928
      7.46689      8.21300      4.10537        -0.005042     -0.011289      0.012369
     10.07421      9.31182      4.10326         0.001535     -0.008118     -0.012265
      2.89637      1.66673      1.78360        -0.003169      0.001335      0.007948
      5.46112      6.45628      0.88181        -0.010804      0.004313     -0.000368
      7.87779      5.43128      9.44177         0.025886     -0.019097      0.019717
      3.58232      8.00269      1.71801         0.002592     -0.001895     -0.000773
      5.44101      1.38017      1.95091        -0.009861     -0.001759     -0.003318
      4.92772      8.49025      3.96273        -0.005919     -0.002226     -0.002635
      3.21988      4.72087      1.73282         0.001671     -0.008751     -0.003967
      7.13958      5.13465      4.16255        -0.015702     -0.020622     -0.012200
      3.87925      4.57974      8.19370         0.051107      0.068326      0.020678
      7.54415      8.77408      7.83604         0.019927      0.007892      0.057956
      4.82870      8.66915      7.96046        -0.053257      0.010926      0.038542
      7.00898      5.04406      0.26627        -0.029957     -0.013059     -0.054604
      3.34390      4.83521      5.61715         0.043882     -0.028009      0.039305
      6.63100      4.59596      8.11131        -0.009366      0.025743     -0.024869
      1.54570      1.09292      0.40463        -0.002021     -0.020627      0.006932
      8.79998      8.76328      5.51163         0.024594      0.034448     -0.052374
 -----------------------------------------------------------------------------------
    total drift:                                0.014029      0.104305     -0.028503
```

The levels, in eV, are:

```
on the mesh  k = -0.3333 0.3333 0.0000  highest filled 0.8908  lowest empty 4.4402
on the mesh  k = 0.0000 0.0000 0.0000  highest filled 0.7634  lowest empty 3.5586
```

The gap is 3.5586 − 0.8908 = 2.6678 eV.

The table follows the longest of each kind of bond that the unstrained crystal has, which are the contacts within 1.2 times an atom's nearest distance and under 1 Å longer than the sum of the covalent radii, or else under 1.1 times that sum, counting only a cation's distances to anions. Together, the steps are:

| strain (%) | stress (GPa) | energy (meV/atom) | volume (Å³/atom) | space group | gap on the mesh (eV) | longest Ag–F (Å) | longest K–F (Å) | longest Rb–F (Å) | longest Sn–F (Å) |
| --- | --- | --- | --- | --- | --- | --- | --- | --- | --- |
| 0.00 | -0.068 | 0.00 | 18.206 | P1 | 2.667 | 2.817 | 2.898 | 3.004 | 2.292 |
| 3.00 | 1.287 | 2.28 | 18.510 | P1 | 2.553 | 2.973 | 2.853 | 3.039 | 2.307 |
| 6.10 | 2.256 | 8.53 | 18.788 | P1 | 2.460 | 3.370 | 2.837 | 3.060 | 2.309 |
| 9.34 | 2.082 | 12.07 | 18.719 | P1 | 2.668 | 3.929 | 3.063 | 3.302 | 3.220 |

At step 3 the atoms were still moving when the relaxation stopped, with a force of 88 meV/Å, so that row is no relaxed state. In the relaxed steps the other five stresses stay within 0.016 GPa of the unstrained cell's. The first step's rise in stress over its strain is 45.2 GPa, where the elastic tensor, calculated separately, gives 50.5 for a very small one. The work of a step is the mean of stress times volume at its two ends, times its logarithmic strain, summed over the components. Up to step 2 that comes to 8.4 meV per atom, against a rise in energy of 8.5.

The stress was at its highest in the last relaxed step, and the next step did not settle, so that stress, 2.26 GPa at a strain of 6.1%, is only a lower bound on this path's strength.

### The pull along [1 0 0]

In Cartesian axes the pull is along (1.00, 0.00, 0.00). Each step adds a strain of 3% to the last cell.

Step 1:

```
point 1
DAV:  21    -0.357305886795E+03   -0.10996E-05   -0.11388E-05  3296   0.235E-02
   1 F= -.35730589E+03 E0= -.35730589E+03  d E =-.104638E-62
  in kB     -30.98493   -13.77250   -15.33626     1.71621    -0.20244     0.27253
  largest force 540.6 meV/Å
point 2
DAV:   5    -0.357372531387E+03   -0.15239E-06   -0.23531E-06  2240   0.209E-02
   1 F= -.35737253E+03 E0= -.35737253E+03  d E =-.867272E-20
  in kB     -15.46758    -2.56496    -2.59335    -0.08980     0.27770     0.02185
  largest force 125.3 meV/Å
point 3
DAV:  17    -0.357375548292E+03   -0.77031E-07   -0.10568E-05  2816   0.534E-02
   1 F= -.35737555E+03 E0= -.35737555E+03  d E =-.243024E-14
  in kB     -14.78176    -0.63570    -0.02155     0.05852    -0.13715    -0.20366
  largest force 113.3 meV/Å
point 4
DAV:  28    -0.357374868943E+03   -0.65146E-06   -0.18402E-06  2552   0.181E-02
   1 F= -.35737487E+03 E0= -.35737487E+03  d E =-.432426E-17
  in kB     -17.05353    -1.94514    -2.44554     0.16368     0.01792     0.18821
  largest force 417.9 meV/Å
point 5
DAV:  23    -0.357380441772E+03   -0.54711E-06   -0.91538E-06  3160   0.451E-02
   1 F= -.35738044E+03 E0= -.35738044E+03  d E =-.262835E-15
  in kB     -17.81370    -3.46139    -3.56016     0.06682    -0.03400     0.03000
  largest force 62.6 meV/Å
point 6
DAV:  15    -0.357381001868E+03   -0.10919E-05   -0.73508E-06  3280   0.317E-02
   1 F= -.35738100E+03 E0= -.35738100E+03  d E =-.980258E-13
  in kB     -16.49414    -2.20559    -2.19564     0.09026     0.08747     0.12680
  largest force 18.4 meV/Å
point 7
DAV:  13    -0.357381579576E+03    0.22552E-06   -0.36974E-06  2648   0.372E-02
   1 F= -.35738158E+03 E0= -.35738158E+03  d E =-.162012E-11
  in kB     -16.32299    -2.37211    -2.21593     0.13881     0.02673     0.00005
  largest force 25.0 meV/Å
point 8
DAV:  32    -0.357354020389E+03    0.67623E-07   -0.12579E-05  3360   0.262E-02
   1 F= -.35735402E+03 E0= -.35735402E+03  d E =-.187981E-72
  in kB     -14.37096    -3.00274    -3.08804     0.49147    -0.26409    -0.84854
  largest force 194.4 meV/Å
point 9
DAV:  21    -0.357381349822E+03    0.35119E-06   -0.37542E-06  2624   0.243E-02
   1 F= -.35738135E+03 E0= -.35738135E+03  d E =-.882859E-11
  in kB     -16.13517    -2.59641    -2.26127     0.14409    -0.05549    -0.08060
  largest force 23.3 meV/Å
point 10
DAV:  11    -0.357381594252E+03   -0.76833E-06   -0.88374E-06  3512   0.310E-02
   1 F= -.35738159E+03 E0= -.35738159E+03  d E =-.738264E-11
  in kB     -16.22626    -2.62269    -2.38373     0.16134    -0.00749    -0.05033
  largest force 23.2 meV/Å
point 11
DAV:  15    -0.357375306429E+03   -0.15394E-06   -0.12282E-05  4312   0.377E-02
   1 F= -.35737531E+03 E0= -.35737531E+03  d E =-.125622E-12
  in kB     -16.67982    -2.86202    -3.32515     0.16470     0.17941     0.08289
  largest force 86.7 meV/Å
point 12
DAV:  15    -0.357381558976E+03    0.56547E-06   -0.13034E-05  3512   0.307E-02
   1 F= -.35738156E+03 E0= -.35738156E+03  d E =-.298745E-11
  in kB     -16.30508    -2.53814    -2.45378     0.12780    -0.02092     0.01876
  largest force 31.4 meV/Å
point 13
DAV:  22    -0.357381556468E+03   -0.15594E-06   -0.84026E-06  3128   0.281E-02
   1 F= -.35738156E+03 E0= -.35738156E+03  d E =-.323379E-25
  in kB     -15.91836    -2.16681    -2.08369     0.13050    -0.01056     0.01528
  largest force 13.6 meV/Å
```

The last point's cell, positions and forces are:

```
  volume of cell :      555.46
      direct lattice vectors                 reciprocal lattice vectors
     7.647881800  0.066096100 -0.020364800     0.131226677 -0.053921815  0.002067043
     2.835973900  6.901108700 -0.016993700    -0.001375223  0.145359376 -0.044677853
     1.171264100  3.255028500 10.554181300     0.000250994  0.000130004  0.094681229

 POSITION                                       TOTAL-FORCE (eV/Angst)
 -----------------------------------------------------------------------------------
      5.26015      5.90708      8.85719         0.001074      0.003223     -0.000233
      9.24239      6.12408      5.20672        -0.002140     -0.000663      0.002887
      3.80350      7.26240      6.83634        -0.001919      0.002407      0.005872
      1.90834      3.53296      4.56936        -0.004398     -0.002059      0.000412
      4.11070      5.39462      4.44226        -0.001571     -0.000503     -0.000366
      7.80742      5.50811      1.77365        -0.002038     -0.000780     -0.004222
      8.17811      2.97122      1.18030         0.003009     -0.000393      0.001933
      3.48343      7.66509      9.83858         0.003257      0.001597     -0.001334
      5.63451      3.59201      1.83148        -0.001546      0.001079     -0.001291
      8.21523      2.88236      8.09289        -0.000559      0.002310      0.002547
      4.46864      2.99379      5.46403        -0.000541     -0.001647     -0.000318
      7.13646      5.13073      7.06921        -0.002146     -0.006640      0.006946
      6.94086      7.33067      4.57543        -0.003473     -0.002131      0.001051
      6.67183      1.77162      4.57739        -0.002444     -0.001093      0.000320
      2.79960      1.64372      1.89643         0.001715     -0.002060      0.002133
      5.18479      6.01686      0.89548        -0.002713      0.000107     -0.002627
      7.44560      4.70971     10.11466        -0.005763      0.000508     -0.010843
      3.06813      7.25703      1.94061         0.001284     -0.001789     -0.002265
      5.37223      1.09443      2.25890        -0.000927      0.000210      0.003539
      4.37708      7.92142      4.22893        -0.002729      0.000468      0.002177
      2.91345      4.46498      2.02682        -0.002437      0.000672     -0.003379
      6.82691      4.53097      4.30141         0.001746      0.001065      0.001109
      3.09261      4.31274      8.50390         0.008889     -0.004878     -0.006979
      7.52071      8.72542      8.46290         0.007313      0.005810      0.009887
      4.79564      8.02056      8.39719        -0.006799     -0.003997      0.001356
      6.78277      4.42915      0.41791         0.004219      0.002482     -0.003541
      3.01667      4.56248      5.87979         0.001978     -0.001583      0.009047
      6.40886      4.02821      8.54762         0.006704      0.006257     -0.007084
      1.44324      1.05375      0.54259         0.000214     -0.001377     -0.010394
      8.28583      7.90035      5.95760         0.002742      0.003399      0.003660
 -----------------------------------------------------------------------------------
    total drift:                                0.008152     -0.009126      0.002995
```

The levels, in eV, are:

```
on the mesh  k = 0.3333 0.0000 0.5000  highest filled 1.2117  lowest empty 4.2208
on the mesh  k = 0.0000 0.0000 0.0000  highest filled 1.0526  lowest empty 3.7624
```

The gap is 3.7624 − 1.2117 = 2.5507 eV.

Step 2:

```
point 1
DAV:  19    -0.357103337353E+03   -0.14532E-05   -0.14350E-05  3248   0.239E-02
   1 F= -.35710334E+03 E0= -.35710334E+03  d E =-.177336E-19
  in kB     -42.13084   -13.29872   -14.84418     1.22634    -0.19115     0.37805
  largest force 548.8 meV/Å
point 2
DAV:  22    -0.357182459509E+03   -0.73371E-06   -0.27649E-06  2576   0.220E-02
   1 F= -.35718246E+03 E0= -.35718246E+03  d E =-.173525E-69
  in kB     -26.81534    -2.28435    -2.50170     0.15069     0.05468     0.06661
  largest force 47.2 meV/Å
point 3
DAV:  16    -0.357182145554E+03    0.28181E-06   -0.58681E-06  2696   0.326E-02
   1 F= -.35718215E+03 E0= -.35718215E+03  d E =-.458943E-59
  in kB     -27.05020    -2.22194    -1.90543     0.18876    -0.09727    -0.11956
  largest force 48.8 meV/Å
point 4
DAV:  14    -0.357181777187E+03   -0.10987E-05   -0.12466E-05  3632   0.274E-02
   1 F= -.35718178E+03 E0= -.35718178E+03  d E =-.156287E-61
  in kB     -27.34609    -2.26314    -2.11974     0.13780    -0.03536     0.01892
  largest force 46.0 meV/Å
point 5
DAV:  17    -0.357181555947E+03   -0.13907E-05   -0.36404E-06  2624   0.256E-02
   1 F= -.35718156E+03 E0= -.35718156E+03  d E =-.406744E-65
  in kB     -27.11270    -2.17232    -3.40985     0.05159     0.28855     0.45320
  largest force 73.9 meV/Å
point 6
DAV:  18    -0.357174381171E+03    0.77554E-06   -0.51108E-06  3112   0.277E-02
   1 F= -.35717438E+03 E0= -.35717438E+03  d E =-.194622E-74
  in kB     -26.04145    -2.04243    -4.63646     0.17776     0.47593     0.56884
  largest force 152.7 meV/Å
point 7
DAV:  31    -0.357186453789E+03    0.74643E-06   -0.86881E-07  2000   0.157E-02
   1 F= -.35718645E+03 E0= -.35718645E+03  d E =-.890599E-62
  in kB     -26.59523    -2.54560    -2.78948    -0.02235     0.16031     0.17070
  largest force 26.7 meV/Å
point 8
DAV:  17    -0.357188203011E+03   -0.59226E-06   -0.38989E-06  2568   0.172E-02
   1 F= -.35718820E+03 E0= -.35718820E+03  d E =-.167008E-62
  in kB     -26.45891    -2.53000    -2.46078     0.07314     0.02233     0.15075
  largest force 63.2 meV/Å
point 9
DAV:  16    -0.357186280716E+03   -0.14273E-05   -0.62584E-06  3008   0.340E-02
   1 F= -.35718628E+03 E0= -.35718628E+03  d E =-.150381E-59
  in kB     -25.95403    -2.30856    -2.08382     0.09952     0.00165     0.14175
  largest force 39.6 meV/Å
point 10
DAV:  13    -0.357187319639E+03   -0.68481E-07   -0.72479E-06  3512   0.352E-02
   1 F= -.35718732E+03 E0= -.35718732E+03  d E =-.195238E-65
  in kB     -25.94057    -2.26624    -2.12866     0.01368     0.06889     0.11265
  largest force 29.1 meV/Å
point 11
DAV:  14    -0.357188338374E+03   -0.10579E-07   -0.28656E-06  2656   0.226E-02
   1 F= -.35718834E+03 E0= -.35718834E+03  d E =-.224061E-66
  in kB     -26.22913    -2.47612    -2.45678     0.02726     0.06019     0.08956
  largest force 15.5 meV/Å
```

The last point's cell, positions and forces are:

```
  volume of cell :      563.45
      direct lattice vectors                 reciprocal lattice vectors
     7.877809134  0.129102740 -0.020764961     0.127850443 -0.055283245  0.002127089
     2.976596100  6.883294243 -0.013297278    -0.002516328  0.146280168 -0.045171393
     1.231742623  3.251014265 10.459262285     0.000250625  0.000076217  0.095555832

 POSITION                                       TOTAL-FORCE (eV/Angst)
 -----------------------------------------------------------------------------------
      5.53430      5.94321      8.83575        -0.006248     -0.001110     -0.003764
      9.55150      6.11596      5.17214        -0.000821      0.001840      0.002328
      4.04727      7.24148      6.79213         0.001414      0.002456      0.001638
      2.02406      3.47401      4.56934         0.000844      0.000252      0.000803
      4.21891      5.36156      4.36390        -0.003366     -0.002452      0.000106
      7.96420      5.55908      1.75287        -0.000899      0.000661      0.001445
      8.44353      3.03990      1.20018        -0.000633      0.000890      0.001093
      3.69042      7.66315      9.71525         0.001795     -0.003285      0.000063
      5.83838      3.59769      1.82198         0.002269      0.004105      0.000697
      8.51570      2.97919      7.99443         0.004154      0.001037      0.001174
      4.62270      2.99629      5.41257        -0.006228     -0.002512      0.012643
      7.37386      5.20852      6.99824         0.002193      0.001756      0.002761
      7.21528      7.32068      4.55440         0.004374      0.002042      0.003416
      6.84983      1.77110      4.55299        -0.002638     -0.002011      0.001044
      2.84651      1.57796      1.89458        -0.004097      0.001836     -0.003107
      5.26078      5.96439      0.79757         0.003282     -0.001777     -0.003940
      7.75930      4.77391     10.02930        -0.002537      0.001802      0.002445
      3.19786      7.23696      1.89351         0.003104      0.000864     -0.004411
      5.52754      1.11490      2.24979        -0.001306      0.003090      0.001763
      4.54310      7.87425      4.20179        -0.001719      0.000957     -0.000551
      3.01061      4.42680      1.98447        -0.005191     -0.004088     -0.001145
      7.06000      4.52834      4.27528        -0.001170     -0.000673      0.005088
      3.38758      4.62879      8.45577         0.005401     -0.004741      0.000711
      7.81062      8.85383      8.39366         0.008566     -0.002265     -0.000007
      5.04408      8.07050      8.31862         0.001555     -0.000041     -0.001429
      6.99084      4.42052      0.40373        -0.006415      0.004230      0.000012
      3.15812      4.53043      5.83127         0.013781     -0.001507     -0.006813
      6.70719      4.07169      8.47989        -0.010259     -0.006405     -0.006493
      1.47153      1.05037      0.52437         0.003999     -0.002166      0.003762
      8.58037      7.87859      5.92496        -0.003204      0.007215     -0.011333
 -----------------------------------------------------------------------------------
    total drift:                               -0.012127      0.011946      0.008765
```

The levels, in eV, are:

```
on the mesh  k = 0.3333 0.0000 0.5000  highest filled 1.0942  lowest empty 4.1191
on the mesh  k = 0.0000 0.0000 0.0000  highest filled 0.9197  lowest empty 3.5683
```

The gap is 3.5683 − 1.0942 = 2.4741 eV.

Step 3:

```
point 1
DAV:  21    -0.356812958700E+03   -0.95452E-06   -0.10626E-05  3416   0.236E-02
   1 F= -.35681296E+03 E0= -.35681296E+03  d E =-.328487E-12
  in kB     -49.62599   -13.00343   -14.45660     0.73320    -0.12029     0.50556
  largest force 543.8 meV/Å
point 2
DAV:  19    -0.356899754956E+03   -0.38057E-06   -0.65905E-06  2480   0.215E-02
   1 F= -.35689975E+03 E0= -.35689975E+03  d E =-.478172E-78
  in kB     -31.77047    -1.39244    -1.76749     0.44406     0.17657     0.13332
  largest force 61.1 meV/Å
point 3
DAV:  24    -0.356900766475E+03    0.83516E-06   -0.14914E-06  2144   0.184E-02
   1 F= -.35690077E+03 E0= -.35690077E+03  d E =-.990377E-65
  in kB     -32.37077    -2.49348    -2.37763    -0.03552    -0.11403     0.00440
  largest force 48.6 meV/Å
point 4
DAV:  17    -0.356900902294E+03    0.43287E-06   -0.68578E-06  2760   0.353E-02
   1 F= -.35690090E+03 E0= -.35690090E+03  d E =-.336953E-68
  in kB     -32.51646    -2.98016    -3.31023    -0.20539    -0.17999     0.07320
  largest force 55.1 meV/Å
point 5
DAV:  16    -0.356899510649E+03   -0.13157E-05   -0.14418E-05  3224   0.296E-02
   1 F= -.35689951E+03 E0= -.35689951E+03  d E =-.561412E-82
  in kB     -32.06537    -2.54213    -3.29199    -0.07847     0.06480     0.14226
  largest force 72.7 meV/Å
point 6
DAV:  16    -0.356903190223E+03   -0.11080E-05   -0.64474E-06  3168   0.212E-02
   1 F= -.35690319E+03 E0= -.35690319E+03  d E =-.358232E-71
  in kB     -32.37437    -2.47445    -1.97953     0.09346     0.09105    -0.01882
  largest force 34.3 meV/Å
point 7
DAV:  29    -0.356900233031E+03   -0.10541E-05   -0.51704E-06  2688   0.224E-02
   1 F= -.35690023E+03 E0= -.35690023E+03  d E =-.363434E-50
  in kB     -32.94219    -2.61870    -1.38403     0.32137     0.01491    -0.03967
  largest force 68.0 meV/Å
point 8
DAV:  17    -0.356902681786E+03   -0.54839E-06   -0.39716E-06  2952   0.242E-02
   1 F= -.35690268E+03 E0= -.35690268E+03  d E =-.719920E-49
  in kB     -32.88012    -2.56267    -1.96764     0.18367    -0.02668     0.01195
  largest force 53.9 meV/Å
point 9
DAV:  18    -0.356899861565E+03   -0.63725E-06   -0.39606E-06  2752   0.213E-02
   1 F= -.35689986E+03 E0= -.35689986E+03  d E =-.692611E-61
  in kB     -32.00771    -2.10544    -3.56793    -0.14031    -0.03020     0.16802
  largest force 125.4 meV/Å
point 10
DAV:  16    -0.356903975711E+03   -0.34837E-06   -0.47706E-06  2944   0.193E-02
   1 F= -.35690398E+03 E0= -.35690398E+03  d E =-.142140E-52
  in kB     -32.76119    -2.45687    -2.31734     0.06252     0.01604     0.05592
  largest force 14.8 meV/Å
```

The last point's cell, positions and forces are:

```
  volume of cell :      573.27
      direct lattice vectors                 reciprocal lattice vectors
     8.114770417  0.168733907 -0.014778435     0.124406667 -0.056302550  0.002124236
     3.100296132  6.850365614 -0.002097279    -0.003147751  0.147388239 -0.045598839
     1.292287277  3.248205322 10.409902468     0.000175980 -0.000050236  0.096056208

 POSITION                                       TOTAL-FORCE (eV/Angst)
 -----------------------------------------------------------------------------------
      5.77008      5.91568      8.77989        -0.008620     -0.004752     -0.001294
      9.85876      6.10533      5.17013         0.000893     -0.000448      0.000913
      4.28038      7.23336      6.75896         0.000251     -0.000177      0.000099
      2.16622      3.43499      4.57771         0.002148      0.002182      0.002704
      4.31858      5.35201      4.32714         0.000218      0.000260     -0.000847
      8.11902      5.58334      1.76040         0.000333     -0.000077     -0.000288
      8.69457      3.08437      1.20524         0.000345      0.001002      0.000093
      3.91466      7.58346      9.65151         0.000452      0.001105     -0.001798
      6.04364      3.59715      1.84534         0.001543      0.000824     -0.000996
      8.83226      3.03135      8.00703        -0.000410      0.001310     -0.000795
      4.79296      3.02301      5.42281        -0.000476      0.000962     -0.000330
      7.64558      5.22251      6.97391        -0.001549      0.000241     -0.002143
      7.49651      7.31970      4.53968         0.001748      0.001076      0.001893
      7.02563      1.78930      4.54030         0.000313      0.000712      0.000434
      2.88000      1.54956      1.89071        -0.000146     -0.000421     -0.000691
      5.37153      5.91681      0.75105        -0.000003      0.000915     -0.000866
      8.00814      4.82406     10.00493         0.002507      0.001293      0.002192
      3.32490      7.20608      1.86559         0.002104      0.000300     -0.002220
      5.70405      1.12223      2.23584         0.000488     -0.000419      0.001649
      4.67218      7.85273      4.18318         0.000491     -0.001109      0.000862
      3.11636      4.38966      1.96934        -0.000342     -0.001084      0.001659
      7.26536      4.54147      4.28100        -0.000941     -0.000001      0.001107
      3.57825      4.76079      8.43498        -0.012605     -0.007816      0.000098
      8.14233      8.87462      8.37420        -0.000109      0.004020     -0.001394
      5.28402      8.06621      8.28441         0.002611      0.003030      0.001770
      7.18893      4.40438      0.41606         0.001399      0.000070      0.002208
      3.29031      4.52204      5.81947         0.000444     -0.002064     -0.001395
      6.98692      4.07458      8.45290         0.002286      0.000924     -0.000928
      1.50563      1.04886      0.50799         0.002597     -0.000559     -0.000292
      8.86525      7.85666      5.91166         0.002032     -0.001300     -0.001399
 -----------------------------------------------------------------------------------
    total drift:                               -0.006435     -0.019567     -0.006521
```

The levels, in eV, are:

```
on the mesh  k = 0.3333 0.0000 0.5000  highest filled 0.9626  lowest empty 3.9658
on the mesh  k = 0.0000 0.0000 0.0000  highest filled 0.7613  lowest empty 3.3861
```

The gap is 3.3861 − 0.9626 = 2.4235 eV.

Step 4:

```
point 1
DAV:  21    -0.356463486549E+03   -0.57311E-06   -0.98181E-06  3056   0.228E-02
   1 F= -.35646349E+03 E0= -.35646349E+03  d E =-.229604E-18
  in kB     -53.44022   -12.71468   -13.81605     0.58008    -0.11002     0.60020
  largest force 567.6 meV/Å
point 2
DAV:  20    -0.356570224017E+03    0.67311E-06   -0.97800E-06  2608   0.251E-02
   1 F= -.35657022E+03 E0= -.35657022E+03  d E =-.565417E-43
  in kB     -33.48618    -2.34023    -3.02520     0.37361     0.18868     0.04614
  largest force 69.8 meV/Å
point 3
DAV:  29    -0.356581411493E+03    0.11786E-05   -0.13093E-06  2024   0.196E-02
   1 F= -.35658141E+03 E0= -.35658141E+03  d E =-.375573E-48
  in kB     -30.39196    -1.21435    -1.60483     0.09259     0.13070     0.08400
  largest force 98.5 meV/Å
point 4
DAV:  20    -0.356592905887E+03    0.14414E-07   -0.79313E-06  2688   0.253E-02
   1 F= -.35659291E+03 E0= -.35659291E+03  d E =-.103008E-61
  in kB     -28.28531    -1.47008    -2.20371    -0.00867     0.06587     0.01278
  largest force 144.7 meV/Å
point 5
DAV:  18    -0.356611419671E+03   -0.13968E-05   -0.12590E-05  3648   0.267E-02
   1 F= -.35661142E+03 E0= -.35661142E+03  d E =-.136421E-71
  in kB     -27.65139    -2.17084    -2.47708    -0.07549     0.11536    -0.00564
  largest force 63.8 meV/Å
point 6
DAV:  25    -0.356634532142E+03    0.14823E-05   -0.29355E-06  2456   0.160E-02
   1 F= -.35663453E+03 E0= -.35663453E+03  d E =-.712284E-83
  in kB     -26.73787    -2.92020    -3.02699     0.28740     0.12091    -0.01913
  largest force 138.4 meV/Å
point 7
DAV:  18    -0.356656992758E+03   -0.55155E-06   -0.50470E-06  3272   0.220E-02
   1 F= -.35665699E+03 E0= -.35665699E+03  d E =-.223252E-11
  in kB     -25.93443    -3.24955    -3.05991     0.61271     0.19864    -0.00186
  largest force 135.9 meV/Å
point 8
DAV:  22    -0.356677187216E+03    0.49462E-06   -0.72508E-06  2952   0.251E-02
   1 F= -.35667719E+03 E0= -.35667719E+03  d E =-.307489E-11
  in kB     -24.80696    -2.85306    -2.60338     0.79103     0.20499     0.02763
  largest force 134.4 meV/Å
point 9
DAV:  19    -0.356696528140E+03   -0.88163E-07   -0.97781E-06  3248   0.286E-02
   1 F= -.35669653E+03 E0= -.35669653E+03  d E =-.867137E-83
  in kB     -24.51553    -2.87714    -2.08367     1.00387     0.19945    -0.02016
  largest force 109.2 meV/Å
point 10
DAV:  23    -0.356716698903E+03   -0.78049E-06   -0.56259E-06  3032   0.246E-02
   1 F= -.35671670E+03 E0= -.35671670E+03  d E =-.540802E-11
  in kB     -25.00053    -4.79872    -4.90746     1.07849     0.10936    -0.08130
  largest force 224.8 meV/Å
point 11
DAV:  20    -0.356746413663E+03    0.30205E-06   -0.10806E-05  2720   0.249E-02
   1 F= -.35674641E+03 E0= -.35674641E+03  d E =-.160650E-12
  in kB     -25.28897    -3.86158    -2.28101     0.61826    -0.19997    -0.07973
  largest force 310.3 meV/Å
point 12
DAV:  17    -0.356765324625E+03    0.24060E-06   -0.12280E-05  3464   0.263E-02
   1 F= -.35676532E+03 E0= -.35676532E+03  d E =-.339177E-12
  in kB     -24.18068    -0.75466    -0.20490    -0.65124    -0.00412    -0.07780
  largest force 210.8 meV/Å
point 13
DAV:  20    -0.356764503642E+03   -0.36345E-06   -0.89910E-06  2480   0.227E-02
   1 F= -.35676450E+03 E0= -.35676450E+03  d E =-.813798E-13
  in kB     -25.22354    -3.35320    -1.38199    -0.33987    -0.05946     0.03995
  largest force 502.9 meV/Å
point 14
DAV:  21    -0.356725689385E+03   -0.22584E-06   -0.13404E-05  3240   0.323E-02
   1 F= -.35672569E+03 E0= -.35672569E+03  d E =-.136429E-80
  in kB     -25.79714    -6.35907    -2.35060     1.10366     0.49059    -0.39991
  largest force 326.8 meV/Å
point 15
DAV:  25    -0.356782523994E+03   -0.73073E-06   -0.70107E-06  3008   0.272E-02
   1 F= -.35678252E+03 E0= -.35678252E+03  d E =-.232835E-84
  in kB     -24.34122    -2.64644    -1.92614    -0.02111     0.01156    -0.28436
  largest force 189.0 meV/Å
point 16
DAV:  19    -0.356779113257E+03   -0.16141E-06   -0.12024E-05  2480   0.293E-02
   1 F= -.35677911E+03 E0= -.35677911E+03  d E =-.251455E-66
  in kB     -22.88186    -1.56820    -2.37134    -0.96702     0.21180     0.76403
  largest force 271.1 meV/Å
point 17
DAV:  18    -0.356787578246E+03   -0.10305E-05   -0.12974E-05  2720   0.257E-02
   1 F= -.35678758E+03 E0= -.35678758E+03  d E =-.643394E-78
  in kB     -24.27711    -2.59353    -2.18042    -0.26232     0.31008    -0.08119
  largest force 34.2 meV/Å
point 18
DAV:  14    -0.356789361194E+03   -0.14347E-05   -0.13584E-05  2888   0.283E-02
   1 F= -.35678936E+03 E0= -.35678936E+03  d E =-.117411E-73
  in kB     -23.95878    -2.79192    -2.53124    -0.19740     0.08248    -0.03532
  largest force 73.2 meV/Å
```

The last point's cell, positions and forces are:

```
  volume of cell :      564.85
      direct lattice vectors                 reciprocal lattice vectors
     8.362901003  0.402274395  0.011913991     0.122513890 -0.061172432  0.003069344
     3.387935903  6.792415459  0.143145876    -0.007234947  0.151877870 -0.049642064
     1.451990223  3.422806966 10.260321962    -0.000041322 -0.002047878  0.098151841

 POSITION                                       TOTAL-FORCE (eV/Angst)
 -----------------------------------------------------------------------------------
      5.92699      5.99884      8.83360         0.002897     -0.008352     -0.013723
     10.20693      6.21797      4.96534        -0.008056      0.019728      0.012088
      4.41305      7.44163      6.75929        -0.009146     -0.004236     -0.007318
      2.57935      3.28662      4.61007         0.003353      0.000343      0.005291
      4.55531      5.34441      4.32454         0.002314      0.005258     -0.000393
      8.26570      5.76797      1.96750        -0.008605      0.000298     -0.001917
      8.99055      3.22570      1.56002        -0.002302     -0.006119     -0.005235
      4.11998      7.89198      9.48857         0.004674      0.003262     -0.003216
      6.28447      3.73063      1.92157        -0.001736      0.001807     -0.002061
      9.41713      3.71736      7.80202        -0.007476      0.007377     -0.000418
      5.16364      3.20315      5.78356         0.007345     -0.020631     -0.000799
      7.89350      5.82340      6.99716        -0.000399      0.006828     -0.008685
      7.95509      7.61906      4.72633         0.016770      0.008795      0.012501
      7.21924      2.01849      4.45364        -0.007401     -0.004157      0.009272
      2.94833      1.41404      1.81376        -0.009923     -0.001129     -0.002987
      5.70604      5.88703      0.49392         0.000019      0.005768      0.003742
      8.40403      5.34804      9.95783        -0.008024     -0.003421     -0.010902
      3.66285      6.98543      1.85199         0.006596      0.000600     -0.003944
      6.01123      1.19524      2.23808        -0.012720     -0.001327      0.003328
      4.84808      7.89032      4.16334         0.000555      0.003735      0.000955
      3.40874      4.22716      1.97190        -0.012979      0.009962     -0.002258
      7.47367      4.78707      4.41499         0.002041     -0.004677     -0.008196
      3.38078      5.58869      8.30066         0.018517     -0.022100     -0.016555
     10.11704      8.59533      8.50240         0.036028      0.033474      0.035114
      5.66502      8.25382      8.15992        -0.001472      0.001020      0.017638
      7.51756      4.52886      0.57333        -0.003144     -0.016179      0.005282
      3.49292      4.55664      5.83747        -0.000272     -0.006958      0.037476
      7.42763      4.48281      8.41393         0.014050      0.003046      0.019230
      1.51626      1.10812      0.43576        -0.008761     -0.004484     -0.001569
      9.44127      7.93351      6.01133        -0.012744     -0.007531     -0.071742
 -----------------------------------------------------------------------------------
    total drift:                                0.053420     -0.017337     -0.000142
```

The levels, in eV, are:

```
on the mesh  k = 0.3333 0.3333 0.5000  highest filled 0.9705  lowest empty 4.0593
on the mesh  k = 0.0000 0.0000 0.0000  highest filled 0.9619  lowest empty 3.9010
```

The gap is 3.9010 − 0.9705 = 2.9305 eV.

The table follows the longest of each kind of bond that the unstrained crystal has, which are the contacts within 1.2 times an atom's nearest distance and under 1 Å longer than the sum of the covalent radii, or else under 1.1 times that sum, counting only a cation's distances to anions. Together, the steps are:

| strain (%) | stress (GPa) | energy (meV/atom) | volume (Å³/atom) | space group | gap on the mesh (eV) | longest Ag–F (Å) | longest K–F (Å) | longest Rb–F (Å) | longest Sn–F (Å) |
| --- | --- | --- | --- | --- | --- | --- | --- | --- | --- |
| 0.00 | -0.071 | 0.00 | 18.206 | P1 | 2.667 | 2.817 | 2.898 | 3.004 | 2.292 |
| 3.00 | 1.290 | 2.30 | 18.515 | P1 | 2.551 | 2.961 | 2.868 | 3.046 | 2.303 |
| 6.10 | 2.326 | 8.74 | 18.782 | P1 | 2.474 | 3.304 | 2.889 | 3.099 | 2.352 |
| 9.29 | 2.984 | 18.22 | 19.109 | P1 | 2.424 | 3.458 | 2.896 | 3.282 | 2.388 |
| 12.63 | 2.099 | 22.04 | 18.828 | P1 | 2.930 | 3.293 | 3.169 | 3.686 | 2.368 |

At step 4 the atoms were still moving when the relaxation stopped, with a force of 73 meV/Å, so that row is no relaxed state. In the relaxed steps the other five stresses stay within 0.031 GPa of the unstrained cell's. The first step's rise in stress over its strain is 45.4 GPa, where the elastic tensor, calculated separately, gives 51.6 for a very small one. The work of a step is the mean of stress times volume at its two ends, times its logarithmic strain, summed over the components. Up to step 3 that comes to 17.8 meV per atom, against a rise in energy of 18.2.

The stress was at its highest in the last relaxed step, and the next step did not settle, so that stress, 2.98 GPa at a strain of 9.3%, is only a lower bound on this path's strength.

### The shear on (0 0 1) along [1 0 0]

In Cartesian axes the plane's normal is (0.00, 0.00, 1.00), and the side that it faces slides along (1.00, 0.00, 0.00). Each step adds a strain of 4% to the last cell.

Step 1:

```
point 1
DAV:  20    -0.357329941716E+03   -0.38599E-06   -0.62896E-06  3104   0.202E-02
   1 F= -.35732994E+03 E0= -.35732994E+03  d E =-.134680E-20
  in kB      -1.75957    -2.09046    -0.03423     0.04500    -6.89518   -17.73658
  largest force 750.5 meV/Å
point 2
DAV:  27    -0.357430008270E+03   -0.12238E-05   -0.47585E-06  2880   0.264E-02
   1 F= -.35743001E+03 E0= -.35743001E+03  d E =-.215178E-17
  in kB      -2.26136    -1.94696    -1.20037     0.50513    -0.44626    -2.68530
  largest force 99.8 meV/Å
point 3
DAV:  19    -0.357432072342E+03   -0.71575E-06   -0.71751E-06  2480   0.242E-02
   1 F= -.35743207E+03 E0= -.35743207E+03  d E =-.246491E-13
  in kB      -1.81887    -2.30779    -2.56156     0.21489     0.27006    -1.77678
  largest force 75.2 meV/Å
point 4
DAV:  15    -0.357433596980E+03   -0.10721E-05   -0.98512E-06  2848   0.296E-02
   1 F= -.35743360E+03 E0= -.35743360E+03  d E =-.107961E-12
  in kB      -2.43833    -2.76070    -2.58549     0.00439     0.23927    -2.07781
  largest force 31.2 meV/Å
point 5
DAV:  17    -0.357431213268E+03    0.50903E-06   -0.68060E-06  3192   0.311E-02
   1 F= -.35743121E+03 E0= -.35743121E+03  d E =-.172435E-26
  in kB      -2.55894    -2.63008    -2.65090     0.08757    -0.01438    -2.29420
  largest force 43.7 meV/Å
point 6
DAV:  14    -0.357433746499E+03   -0.12245E-05   -0.12524E-05  3968   0.311E-02
   1 F= -.35743375E+03 E0= -.35743375E+03  d E =-.324976E-27
  in kB      -2.44509    -2.48579    -2.36121     0.19053    -0.08686    -2.37685
  largest force 21.1 meV/Å
point 7
DAV:  12    -0.357434082809E+03   -0.10933E-05   -0.93794E-06  3296   0.270E-02
   1 F= -.35743408E+03 E0= -.35743408E+03  d E =-.937451E-28
  in kB      -2.44542    -2.53483    -2.35718     0.19387    -0.02221    -2.35887
  largest force 13.2 meV/Å
point 8
DAV:  13    -0.357434107465E+03    0.79330E-07   -0.50253E-06  2912   0.256E-02
   1 F= -.35743411E+03 E0= -.35743411E+03  d E =-.979653E-28
  in kB      -2.30819    -2.57529    -2.46462     0.14762     0.10960    -2.19785
  largest force 15.3 meV/Å
point 9
DAV:  20    -0.357434123466E+03    0.51000E-06   -0.98214E-07  2048   0.127E-02
   1 F= -.35743412E+03 E0= -.35743412E+03  d E =-.406733E-28
  in kB      -2.25582    -2.51837    -2.42509     0.19363     0.03667    -2.25720
  largest force 16.9 meV/Å
```

The last point's cell, positions and forces are:

```
  volume of cell :      545.89
      direct lattice vectors                 reciprocal lattice vectors
     7.421995576 -0.012001637 -0.014296536     0.134643165 -0.052230731 -0.003649179
     2.682800784  6.918812503 -0.042158124     0.000148734  0.144208639 -0.043845432
     1.537391219  3.222335945 10.603552655     0.000182128  0.000502930  0.094128772

 POSITION                                       TOTAL-FORCE (eV/Angst)
 -----------------------------------------------------------------------------------
      5.37538      5.87291      8.85662        -0.000178      0.001155     -0.000750
      9.17526      6.05447      5.20935        -0.000842      0.000642     -0.000476
      3.87965      7.23710      6.87766        -0.001802      0.001473     -0.001309
      1.98413      3.49506      4.60121        -0.000321     -0.001129     -0.004464
      4.19313      5.32652      4.46540         0.001803      0.000337      0.003699
      7.66011      5.49967      1.72773         0.000487      0.001062      0.001967
      7.92371      2.91340      1.18647         0.000024     -0.000046      0.000249
      3.61201      7.62260      9.92036        -0.001012     -0.002763     -0.003446
      5.46605      3.62529      1.82486        -0.001861      0.001404     -0.003257
      8.24917      2.74798      8.17413         0.001535      0.001825      0.000009
      4.50205      2.89087      5.49985         0.002980     -0.001012     -0.000097
      7.24239      5.01084      7.07382        -0.003446     -0.002417      0.002019
      6.86403      7.23072      4.59124         0.000142      0.000383      0.001682
      6.68221      1.69577      4.56949        -0.003188     -0.001470      0.000403
      2.80143      1.72175      1.87447         0.000244      0.002247      0.000579
      5.10078      6.09483      0.88893         0.003964     -0.001915      0.000670
      7.53266      4.65793     10.12795        -0.001584     -0.000165     -0.000241
      2.98652      7.29122      1.96226        -0.001304      0.001600      0.000617
      5.29016      1.10398      2.26826         0.000111     -0.001747      0.000607
      4.37910      7.87277      4.22066        -0.000617      0.000953      0.000862
      2.86236      4.52256      2.06132         0.002229      0.000850     -0.000187
      6.79650      4.44262      4.26897         0.000391     -0.002149     -0.002711
      3.19495      4.11139      8.52248         0.015347      0.005406      0.004379
      7.56963      8.63281      8.49691        -0.001860      0.000265     -0.001543
      4.88072      7.96845      8.43907        -0.002653     -0.002868      0.003934
      6.61343      4.42862      0.38760        -0.001377     -0.001476      0.001291
      3.09801      4.51487      5.91445        -0.004139     -0.000019      0.004665
      6.47320      3.97862      8.58010         0.000791      0.001766     -0.000523
      1.45029      1.08593      0.54385        -0.004900     -0.002696     -0.007599
      8.20735      7.82607      5.96121         0.001033      0.000505     -0.001029
 -----------------------------------------------------------------------------------
    total drift:                                0.007079     -0.002318     -0.010256
```

The levels, in eV, are:

```
on the mesh  k = 0.3333 0.0000 0.5000  highest filled 1.3139  lowest empty 4.3562
on the mesh  k = 0.0000 0.0000 0.0000  highest filled 1.1760  lowest empty 3.9919
```

The gap is 3.9919 − 1.3139 = 2.6780 eV.

Step 2:

```
point 1
DAV:  20    -0.357282908763E+03   -0.13141E-05   -0.12892E-05  3296   0.262E-02
   1 F= -.35728291E+03 E0= -.35728291E+03  d E =-.118504E-30
  in kB      -1.81668    -2.16651    -0.31922    -0.10208    -6.94319   -19.90945
  largest force 743.9 meV/Å
point 2
DAV:  20    -0.357381554042E+03    0.21546E-06   -0.82553E-06  3248   0.387E-02
   1 F= -.35738155E+03 E0= -.35738155E+03  d E =-.341498E-17
  in kB      -2.35178    -2.15220    -1.46326     0.46721    -0.35613    -5.16166
  largest force 89.3 meV/Å
point 3
DAV:  31    -0.357378289043E+03   -0.14789E-05   -0.47170E-06  3216   0.283E-02
   1 F= -.35737829E+03 E0= -.35737829E+03  d E =-.588370E-27
  in kB      -1.97898    -2.55310    -2.76206     0.42444     0.36147    -4.43431
  largest force 140.6 meV/Å
point 4
DAV:  19    -0.357368340466E+03   -0.11658E-05   -0.53386E-06  2960   0.215E-02
   1 F= -.35736834E+03 E0= -.35736834E+03  d E =-.565241E-15
  in kB      -1.46668    -2.24225    -3.32776     0.15310     0.61043    -4.36814
  largest force 162.5 meV/Å
point 5
DAV:  17    -0.357381951575E+03   -0.22497E-07   -0.56183E-06  3032   0.303E-02
   1 F= -.35738195E+03 E0= -.35738195E+03  d E =-.136465E-28
  in kB      -2.31915    -2.50119    -2.40908     0.02496    -0.24550    -5.49888
  largest force 57.9 meV/Å
point 6
DAV:  14    -0.357384596523E+03   -0.45854E-06   -0.94409E-06  3864   0.378E-02
   1 F= -.35738460E+03 E0= -.35738460E+03  d E =-.716397E-13
  in kB      -2.45114    -2.50317    -2.28002    -0.02361     0.01909    -5.17054
  largest force 35.0 meV/Å
point 7
DAV:  15    -0.357384934986E+03   -0.20169E-06   -0.21348E-06  2600   0.197E-02
   1 F= -.35738493E+03 E0= -.35738493E+03  d E =-.742269E-12
  in kB      -2.32853    -2.45221    -2.29674     0.20667     0.05838    -4.71177
  largest force 21.2 meV/Å
point 8
DAV:  17    -0.357384633369E+03   -0.10728E-05   -0.22623E-06  2584   0.179E-02
   1 F= -.35738463E+03 E0= -.35738463E+03  d E =-.110036E-25
  in kB      -2.22719    -2.37897    -2.38362     0.28080     0.05474    -4.48433
  largest force 23.6 meV/Å
point 9
DAV:  20    -0.357383589167E+03   -0.46792E-07   -0.15534E-06  2552   0.222E-02
   1 F= -.35738359E+03 E0= -.35738359E+03  d E =-.159662E-22
  in kB      -2.31940    -2.57114    -2.65252     0.21578     0.00020    -4.58821
  largest force 56.8 meV/Å
point 10
DAV:  21    -0.357384970870E+03   -0.96690E-06   -0.22934E-06  2400   0.238E-02
   1 F= -.35738497E+03 E0= -.35738497E+03  d E =-.460052E-25
  in kB      -2.40137    -2.56939    -2.41657     0.15201    -0.00766    -4.82915
  largest force 20.0 meV/Å
```

The last point's cell, positions and forces are:

```
  volume of cell :      545.45
      direct lattice vectors                 reciprocal lattice vectors
     7.425594881 -0.020523310 -0.014241834     0.134507699 -0.052074941 -0.009238330
     2.674962300  6.921164873 -0.066703567     0.000314540  0.143944193 -0.043432774
     1.959007919  3.184940561 10.569665394     0.000183224  0.000838243  0.094323829

 POSITION                                       TOTAL-FORCE (eV/Angst)
 -----------------------------------------------------------------------------------
      5.72826      5.82935      8.79705        -0.002155     -0.000846      0.000456
      9.41520      6.03114      5.15931         0.000001      0.003381     -0.004146
      4.20464      7.19307      6.85700         0.004733      0.003052      0.007670
      2.15445      3.45624      4.60034         0.002643      0.002897      0.003140
      4.38961      5.26286      4.42879         0.001170     -0.000487     -0.001416
      7.73572      5.52371      1.66735        -0.004088     -0.000265     -0.003941
      7.94465      2.91369      1.20343        -0.001846     -0.001864      0.002422
      3.96485      7.56047      9.90473         0.002077     -0.001163     -0.003954
      5.51720      3.66921      1.81153        -0.005160      0.001178      0.000699
      8.59005      2.68201      8.17537        -0.000458      0.002807      0.001616
      4.66791      2.82087      5.47255        -0.001034      0.001696      0.004798
      7.58683      4.92754      7.01154         0.003005     -0.001061     -0.001082
      7.05360      7.16754      4.55575         0.001585      0.002110      0.002469
      6.86289      1.66704      4.52282         0.001104      0.001628      0.003189
      2.87046      1.76715      1.85465        -0.003554     -0.000824     -0.001826
      5.17754      6.14801      0.86402        -0.003854     -0.002431     -0.000632
      7.90096      4.64145     10.06386        -0.003311     -0.003019     -0.004056
      3.05890      7.30614      1.96949        -0.002627      0.000784     -0.001594
      5.37156      1.13685      2.24185        -0.004091      0.000130     -0.002149
      4.55091      7.82151      4.19919        -0.000143      0.002404     -0.000365
      2.92677      4.55413      2.06043         0.000851     -0.000789     -0.004034
      6.98055      4.39580      4.21274         0.001049      0.002344     -0.000101
      3.49466      4.10578      8.49840         0.014921     -0.004117     -0.003402
      7.88736      8.61730      8.46292         0.004978     -0.001845      0.000258
      5.21517      7.92625      8.40883        -0.015967     -0.009458     -0.007465
      6.67012      4.43529      0.35473         0.003565      0.003416     -0.001563
      3.29228      4.47630      5.89147        -0.001848     -0.003973     -0.001569
      6.81891      3.93530      8.54497         0.006500      0.006820      0.009682
      1.50156      1.10603      0.55781         0.008132      0.000860      0.006947
      8.40683      7.78998      5.90325        -0.006178     -0.003365     -0.000054
 -----------------------------------------------------------------------------------
    total drift:                                0.008980     -0.013587     -0.001893
```

The levels, in eV, are:

```
on the mesh  k = -0.3333 0.3333 0.0000  highest filled 1.3280  lowest empty 4.7571
on the mesh  k = 0.0000 0.0000 0.0000  highest filled 1.1907  lowest empty 4.0068
```

The gap is 4.0068 − 1.3280 = 2.6788 eV.

Step 3:

```
point 1
DAV:  19    -0.357199005300E+03   -0.98323E-06   -0.10694E-05  3344   0.224E-02
   1 F= -.35719901E+03 E0= -.35719901E+03  d E =-.212607E-28
  in kB      -2.16905    -2.39958    -0.56231    -0.27576    -6.98928   -22.46159
  largest force 743.3 meV/Å
point 2
DAV:  19    -0.357297085304E+03    0.14175E-05   -0.69800E-06  2720   0.389E-02
   1 F= -.35729709E+03 E0= -.35729709E+03  d E =-.888156E-22
  in kB      -2.37700    -1.97961    -1.14894     0.55483    -0.33047    -7.82406
  largest force 89.6 meV/Å
point 3
DAV:  25    -0.357294990567E+03   -0.64749E-07   -0.64785E-06  3176   0.334E-02
   1 F= -.35729499E+03 E0= -.35729499E+03  d E =-.248378E-15
  in kB      -1.87462    -2.45770    -2.72294     0.32929     0.43017    -7.10395
  largest force 114.3 meV/Å
point 4
DAV:  18    -0.357301120342E+03    0.12590E-06   -0.13795E-05  3720   0.303E-02
   1 F= -.35730112E+03 E0= -.35730112E+03  d E =-.417145E-20
  in kB      -2.57087    -2.62223    -2.36685     0.14955     0.17978    -7.65312
  largest force 18.6 meV/Å
point 5
DAV:  18    -0.357301683657E+03    0.31643E-07   -0.86535E-06  3184   0.266E-02
   1 F= -.35730168E+03 E0= -.35730168E+03  d E =-.116080E-20
  in kB      -2.36319    -2.57313    -2.67618    -0.01586     0.17964    -7.39842
  largest force 34.0 meV/Å
point 6
DAV:  16    -0.357301538969E+03   -0.40254E-06   -0.60737E-06  3104   0.227E-02
   1 F= -.35730154E+03 E0= -.35730154E+03  d E =-.644888E-20
  in kB      -2.22177    -2.43304    -2.79359     0.05975     0.09378    -7.40702
  largest force 45.3 meV/Å
point 7
DAV:  18    -0.357300040095E+03   -0.16194E-06   -0.37175E-06  2904   0.236E-02
   1 F= -.35730004E+03 E0= -.35730004E+03  d E =-.479528E-20
  in kB      -2.02816    -2.28546    -2.91102     0.23582     0.00655    -7.49356
  largest force 38.1 meV/Å
point 8
DAV:  17    -0.357297120767E+03    0.13621E-05   -0.95952E-06  3152   0.365E-02
   1 F= -.35729712E+03 E0= -.35729712E+03  d E =-.709979E-18
  in kB      -3.26482    -3.30672    -1.82783     0.45604    -0.13401    -7.70312
  largest force 125.5 meV/Å
point 9
DAV:  16    -0.357301479779E+03   -0.14557E-05   -0.72452E-06  3000   0.255E-02
   1 F= -.35730148E+03 E0= -.35730148E+03  d E =-.397492E-19
  in kB      -2.36645    -2.55517    -2.17899     0.24771    -0.02221    -7.50858
  largest force 64.1 meV/Å
point 10
DAV:  13    -0.357301739876E+03   -0.13818E-05   -0.12948E-05  3672   0.415E-02
   1 F= -.35730174E+03 E0= -.35730174E+03  d E =-.112384E-18
  in kB      -2.60682    -2.85200    -1.64973     0.25626    -0.10643    -7.55564
  largest force 45.4 meV/Å
point 11
DAV:  13    -0.357302050775E+03   -0.11099E-05   -0.10618E-05  3344   0.363E-02
   1 F= -.35730205E+03 E0= -.35730205E+03  d E =-.117874E-17
  in kB      -2.55887    -2.78300    -2.38612     0.09670    -0.03716    -7.40919
  largest force 35.7 meV/Å
point 12
DAV:  15    -0.357302061506E+03   -0.16174E-06   -0.40626E-06  2744   0.215E-02
   1 F= -.35730206E+03 E0= -.35730206E+03  d E =-.294699E-16
  in kB      -2.38452    -2.52330    -2.46902     0.09412     0.06182    -7.35721
  largest force 21.8 meV/Å
point 13
DAV:  12    -0.357302047112E+03   -0.17671E-06   -0.13299E-05  4080   0.321E-02
   1 F= -.35730205E+03 E0= -.35730205E+03  d E =-.597056E-16
  in kB      -2.35863    -2.44952    -2.48192     0.10644     0.10406    -7.36554
  largest force 16.0 meV/Å
point 14
DAV:  25    -0.357293555262E+03   -0.21275E-06   -0.28014E-06  2520   0.232E-02
   1 F= -.35729356E+03 E0= -.35729356E+03  d E =-.166983E-13
  in kB      -2.21711    -2.27998    -3.05750     0.27843     0.19321    -7.52159
  largest force 140.9 meV/Å
point 15
DAV:  31    -0.357301995816E+03   -0.30798E-06   -0.38375E-06  2904   0.217E-02
   1 F= -.35730200E+03 E0= -.35730200E+03  d E =-.236836E-16
  in kB      -2.36128    -2.48402    -2.19397     0.25481     0.04266    -7.48746
  largest force 27.0 meV/Å
point 16
DAV:  12    -0.357302044560E+03   -0.27812E-06   -0.51253E-06  3032   0.294E-02
   1 F= -.35730204E+03 E0= -.35730204E+03  d E =-.487252E-16
  in kB      -2.34013    -2.53348    -2.29035     0.21688     0.04677    -7.44246
  largest force 15.4 meV/Å
```

The last point's cell, positions and forces are:

```
  volume of cell :      544.60
      direct lattice vectors                 reciprocal lattice vectors
     7.428678767 -0.030825500 -0.014192226     0.134369946 -0.051886321 -0.014755419
     2.664313954  6.922411484 -0.079614133     0.000513835  0.143762643 -0.043293912
     2.378611395  3.164020337 10.534740825     0.000184904  0.001016556  0.094576962

 POSITION                                       TOTAL-FORCE (eV/Angst)
 -----------------------------------------------------------------------------------
      6.11164      5.81082      8.72193        -0.004872      0.002192      0.000500
      9.65680      6.01766      5.10820        -0.000946      0.002798     -0.000073
      4.53734      7.18890      6.85211        -0.000831     -0.000744     -0.003663
      2.29928      3.41878      4.62014         0.000236      0.001962      0.001776
      4.56975      5.18633      4.38484         0.002377      0.000419     -0.003621
      7.78310      5.54038      1.62543        -0.000537      0.000467      0.001353
      7.95163      2.90991      1.22420         0.001716     -0.000178      0.000621
      4.33349      7.50589      9.88881         0.002531      0.001715     -0.000755
      5.54747      3.70022      1.79940         0.001273      0.002863      0.000512
      8.95427      2.65378      8.19425        -0.002488      0.002039      0.000136
      4.79956      2.73402      5.45318        -0.001083      0.001349      0.002676
      7.95414      4.85530      6.94386         0.002920      0.001844      0.000824
      7.23426      7.09466      4.53782        -0.000014      0.000113     -0.000363
      7.02836      1.64731      4.47815        -0.001574      0.001066      0.000733
      2.91732      1.79566      1.85357        -0.003164     -0.000031     -0.001284
      5.22159      6.18552      0.83742         0.000425     -0.000702     -0.000562
      8.27059      4.64353     10.01356         0.000762     -0.000115      0.002129
      3.10509      7.31007      1.96469        -0.000227      0.000361     -0.000805
      5.43725      1.16146      2.22682        -0.003075      0.000956     -0.000154
      4.70546      7.76457      4.18881        -0.001666      0.000523      0.001401
      2.97299      4.57530      2.06531         0.002290      0.002257      0.001530
      7.14603      4.34899      4.16250         0.000440      0.000670      0.000043
      3.91435      4.19168      8.46460         0.003411     -0.014981      0.000130
      8.23070      8.61821      8.43637         0.008793     -0.000403     -0.006111
      5.56525      7.92558      8.38680         0.003706     -0.001145      0.005274
      6.70814      4.43771      0.33168        -0.004673     -0.001986      0.000793
      3.47322      4.43803      5.87238        -0.007313     -0.001609     -0.002016
      7.18922      3.91188      8.51055         0.000437      0.000971     -0.003622
      1.54264      1.12788      0.56615         0.000107      0.000454      0.002669
      8.59654      7.75077      5.85902         0.001043     -0.003123     -0.000071
 -----------------------------------------------------------------------------------
    total drift:                               -0.012642      0.012141     -0.004703
```

The levels, in eV, are:

```
on the mesh  k = -0.3333 0.3333 0.0000  highest filled 1.3546  lowest empty 4.7465
on the mesh  k = 0.0000 0.0000 0.0000  highest filled 1.2108  lowest empty 4.0374
```

The gap is 4.0374 − 1.3546 = 2.6828 eV.

Step 4:

```
point 1
DAV:  20    -0.357079775051E+03   -0.13903E-05   -0.10105E-05  2888   0.248E-02
   1 F= -.35707978E+03 E0= -.35707978E+03  d E =-.878121E-14
  in kB      -2.13343    -2.36580    -0.53657    -0.34035    -6.94010   -25.22875
  largest force 718.0 meV/Å
point 2
DAV:  21    -0.357174066250E+03    0.84651E-06   -0.13328E-05  4280   0.337E-02
   1 F= -.35717407E+03 E0= -.35717407E+03  d E =-.813003E-18
  in kB      -3.03126    -2.62095    -1.76146     0.54707    -0.21561   -10.83794
  largest force 91.4 meV/Å
point 3
DAV:  18    -0.357170559312E+03   -0.34776E-06   -0.14200E-05  4808   0.369E-02
   1 F= -.35717056E+03 E0= -.35717056E+03  d E =-.296762E-16
  in kB      -1.39412    -1.66608    -2.21926     0.32786     0.46836    -9.91196
  largest force 156.6 meV/Å
point 4
DAV:  17    -0.357178473171E+03    0.14727E-06   -0.43413E-06  2560   0.242E-02
   1 F= -.35717847E+03 E0= -.35717847E+03  d E =-.340707E-17
  in kB      -2.12667    -2.36876    -2.17983     0.10611     0.15853   -10.60398
  largest force 26.5 meV/Å
point 5
DAV:  17    -0.357177936041E+03    0.66080E-06   -0.76761E-06  2480   0.186E-02
   1 F= -.35717794E+03 E0= -.35717794E+03  d E =-.116242E-16
  in kB      -2.26345    -2.60711    -2.50427    -0.03223     0.03022   -10.51913
  largest force 101.5 meV/Å
point 6
DAV:  24    -0.357165530804E+03   -0.18109E-06   -0.41263E-06  2752   0.211E-02
   1 F= -.35716553E+03 E0= -.35716553E+03  d E =-.777705E-14
  in kB      -2.76909    -3.07167    -3.53391    -0.22438    -0.21632   -10.37142
  largest force 123.4 meV/Å
point 7
DAV:  18    -0.357177569068E+03   -0.80850E-07   -0.47525E-06  2600   0.215E-02
   1 F= -.35717757E+03 E0= -.35717757E+03  d E =-.115273E-11
  in kB      -2.48618    -2.67891    -2.58454     0.23046    -0.23579   -10.62700
  largest force 42.9 meV/Å
point 8
DAV:  12    -0.357178317031E+03   -0.13221E-05   -0.59634E-06  3112   0.285E-02
   1 F= -.35717832E+03 E0= -.35717832E+03  d E =-.874045E-85
  in kB      -2.56064    -2.55304    -2.53861     0.34535    -0.20060   -10.62233
  largest force 30.1 meV/Å
point 9
DAV:  17    -0.357178092400E+03    0.60077E-06   -0.66227E-06  2944   0.207E-02
   1 F= -.35717809E+03 E0= -.35717809E+03  d E =-.133128E-80
  in kB      -2.59930    -2.74392    -2.28630     0.21105     0.09236   -10.55462
  largest force 39.5 meV/Å
point 10
DAV:  16    -0.357177506952E+03   -0.66010E-06   -0.68877E-06  3200   0.233E-02
   1 F= -.35717751E+03 E0= -.35717751E+03  d E =-.648238E-75
  in kB      -2.29711    -2.41825    -2.25925     0.12741     0.15960   -10.58137
  largest force 36.0 meV/Å
point 11
DAV:  21    -0.357172423241E+03    0.97188E-06   -0.20441E-06  2568   0.220E-02
   1 F= -.35717242E+03 E0= -.35717242E+03  d E =-.294395E-73
  in kB      -1.66338    -1.65056    -2.53926     0.00351     0.10424   -10.63706
  largest force 70.8 meV/Å
point 12
DAV:  16    -0.357172829143E+03    0.63940E-06   -0.66883E-06  3264   0.241E-02
   1 F= -.35717283E+03 E0= -.35717283E+03  d E =-.263608E-70
  in kB      -2.25456    -2.20277    -2.29934     0.07907    -0.25490   -10.55052
  largest force 69.7 meV/Å
point 13
DAV:  19    -0.357176406387E+03   -0.35309E-06   -0.96746E-06  3464   0.283E-02
   1 F= -.35717641E+03 E0= -.35717641E+03  d E =-.209676E-73
  in kB      -3.01490    -3.23565    -2.37656     0.29779    -0.18465   -10.55938
  largest force 41.3 meV/Å
point 14
DAV:  31    -0.357172697024E+03   -0.52564E-06   -0.10599E-05  3656   0.265E-02
   1 F= -.35717270E+03 E0= -.35717270E+03  d E =-.480867E-11
  in kB      -2.08009    -2.44785    -1.78347     0.45802     0.17452   -10.75139
  largest force 126.1 meV/Å
point 15
DAV:  18    -0.357178504815E+03    0.61293E-06   -0.83385E-06  3416   0.267E-02
   1 F= -.35717850E+03 E0= -.35717850E+03  d E =-.129166E-74
  in kB      -2.56760    -2.77192    -2.31251     0.19819     0.05536   -10.59855
  largest force 18.1 meV/Å
point 16
DAV:  12    -0.357178093112E+03   -0.61252E-06   -0.10713E-05  3440   0.270E-02
   1 F= -.35717809E+03 E0= -.35717809E+03  d E =-.671827E-76
  in kB      -2.36021    -2.54782    -2.37844     0.10706     0.13510   -10.57760
  largest force 93.0 meV/Å
point 17
DAV:  15    -0.357178806619E+03   -0.44750E-06   -0.69038E-06  2888   0.222E-02
   1 F= -.35717881E+03 E0= -.35717881E+03  d E =-.344313E-76
  in kB      -2.22074    -2.34750    -2.17505     0.13750     0.01078   -10.61603
  largest force 29.5 meV/Å
point 18
DAV:  12    -0.357178916758E+03   -0.50384E-06   -0.79930E-06  3488   0.297E-02
   1 F= -.35717892E+03 E0= -.35717892E+03  d E =-.320291E-78
  in kB      -2.38312    -2.43499    -2.47186     0.09040    -0.01758   -10.63589
  largest force 18.7 meV/Å
```

The last point's cell, positions and forces are:

```
  volume of cell :      543.90
      direct lattice vectors                 reciprocal lattice vectors
     7.433627845 -0.034187226 -0.014143171     0.134246880 -0.051832497 -0.020267434
     2.660294285  6.925716940 -0.090835113     0.000578239  0.143600759 -0.043193709
     2.800703829  3.147521555 10.501667161     0.000185799  0.001172282  0.094822073

 POSITION                                       TOTAL-FORCE (eV/Angst)
 -----------------------------------------------------------------------------------
      6.47707      5.78656      8.67433         0.004007      0.004245      0.002857
      9.88731      6.02815      5.07069         0.004181      0.001331     -0.000297
      4.89763      7.15796      6.83300         0.006045      0.008864      0.015334
      2.46453      3.41042      4.62700         0.003276      0.004968      0.009676
      4.75044      5.14635      4.36385        -0.001035      0.001779      0.002503
      7.86085      5.55891      1.58752        -0.007468     -0.004794     -0.005359
      7.97246      2.90868      1.23585        -0.002997     -0.002098      0.000992
      4.70262      7.46183      9.88111         0.000314      0.003586     -0.002296
      5.60423      3.74110      1.79829         0.003357     -0.000206     -0.002408
      9.28909      2.59839      8.17764         0.005716      0.002663      0.001993
      4.95410      2.68433      5.45020         0.000235     -0.000450     -0.002125
      8.29952      4.79359      6.88651        -0.002950     -0.003680      0.003594
      7.42941      7.06621      4.50081        -0.002962     -0.004132     -0.001612
      7.20550      1.65377      4.44143        -0.003398      0.002733      0.001173
      2.97801      1.84371      1.83025        -0.001863     -0.005010      0.002108
      5.31077      6.23951      0.82903        -0.003696     -0.000622     -0.002646
      8.64625      4.62550      9.94974        -0.001580      0.000215      0.002373
      3.17840      7.32071      1.97076        -0.000836     -0.000902     -0.005982
      5.51537      1.19179      2.19593        -0.000929      0.000963     -0.000740
      4.87474      7.74103      4.17592        -0.000022     -0.001167      0.002016
      3.04758      4.60504      2.07552         0.005851      0.006913      0.003354
      7.31343      4.33336      4.12476         0.001176      0.000582     -0.000873
      4.24606      4.15918      8.43643         0.000074     -0.005467     -0.005535
      8.58523      8.59142      8.41491        -0.000421     -0.005042     -0.003900
      5.91631      7.90556      8.36724        -0.008991     -0.006389     -0.013894
      6.76371      4.45362      0.31521        -0.000965      0.005397      0.009393
      3.64778      4.43218      5.86802        -0.004377     -0.002640     -0.001209
      7.53613      3.88344      8.47558         0.003127      0.001136     -0.004338
      1.59180      1.14946      0.57047         0.003863     -0.002141     -0.005348
      8.78655      7.74892      5.81208         0.003267     -0.000635      0.001195
 -----------------------------------------------------------------------------------
    total drift:                               -0.005449      0.013111      0.002384
```

The levels, in eV, are:

```
on the mesh  k = -0.3333 0.3333 0.0000  highest filled 1.3791  lowest empty 4.7069
on the mesh  k = 0.0000 0.0000 0.0000  highest filled 1.2277  lowest empty 4.0469
```

The gap is 4.0469 − 1.3791 = 2.6678 eV.

Step 5:

```
point 1
DAV:  20    -0.356912343783E+03   -0.14279E-05   -0.10174E-05  3272   0.261E-02
   1 F= -.35691234E+03 E0= -.35691234E+03  d E =-.233988E-17
  in kB      -2.14867    -2.26718    -0.66620    -0.51288    -6.94790   -28.59648
  largest force 719.0 meV/Å
point 2
DAV:  24    -0.357005777699E+03   -0.40330E-06   -0.65784E-06  3152   0.270E-02
   1 F= -.35700578E+03 E0= -.35700578E+03  d E =-.298256E-60
  in kB      -2.80324    -2.49091    -1.36428     0.51712    -0.33034   -14.18527
  largest force 84.7 meV/Å
point 3
DAV:  31    -0.356996505941E+03    0.14134E-05   -0.13755E-05  3760   0.307E-02
   1 F= -.35699651E+03 E0= -.35699651E+03  d E =-.235613E-59
  in kB      -1.16961    -1.62335    -2.33480     0.46980     0.63835   -13.65730
  largest force 171.8 meV/Å
point 4
DAV:  24    -0.357010461445E+03   -0.10832E-05   -0.97591E-07  2144   0.196E-02
   1 F= -.35701046E+03 E0= -.35701046E+03  d E =-.161031E-58
  in kB      -2.65076    -2.67295    -2.34494     0.15295     0.07210   -14.48103
  largest force 41.2 meV/Å
point 5
DAV:  17    -0.357009245142E+03   -0.87442E-07   -0.19532E-06  2504   0.183E-02
   1 F= -.35700925E+03 E0= -.35700925E+03  d E =-.120156E-66
  in kB      -2.35775    -2.33213    -2.55043    -0.04057     0.19749   -14.32585
  largest force 23.5 meV/Å
point 6
DAV:  16    -0.357008613906E+03   -0.45956E-06   -0.24127E-06  2664   0.218E-02
   1 F= -.35700861E+03 E0= -.35700861E+03  d E =-.444734E-73
  in kB      -2.37943    -2.49375    -2.65413     0.07237     0.17019   -14.34105
  largest force 24.2 meV/Å
point 7
DAV:  39    -0.356999663440E+03   -0.40556E-06   -0.15155E-06  2056   0.212E-02
   1 F= -.35699966E+03 E0= -.35699966E+03  d E =-.281442E-14
  in kB      -2.46310    -2.77703    -3.01416     0.36308    -0.11058   -14.17982
  largest force 165.9 meV/Å
point 8
DAV:  50    -0.357009197006E+03   -0.31634E-06   -0.43418E-07  2000   0.113E-02
   1 F= -.35700920E+03 E0= -.35700920E+03  d E =-.836393E-74
  in kB      -4.10159    -4.70415    -4.12442     0.32496    -0.09107   -14.27856
  largest force 389.4 meV/Å
point 9
DAV:  19    -0.356997014992E+03   -0.43097E-06   -0.39767E-06  2480   0.217E-02
   1 F= -.35699701E+03 E0= -.35699701E+03  d E =-.801170E-80
  in kB      -2.30960    -2.86928    -0.74805     0.84111    -0.86710   -13.87437
  largest force 146.6 meV/Å
point 10
DAV:  17    -0.357008294128E+03    0.33127E-06   -0.64814E-06  2936   0.253E-02
   1 F= -.35700829E+03 E0= -.35700829E+03  d E =-.117923E-75
  in kB      -1.86572    -2.10170    -1.60420     0.31607    -0.11080   -14.29187
  largest force 32.0 meV/Å
point 11
DAV:  14    -0.357008934806E+03   -0.81830E-06   -0.76814E-06  3416   0.245E-02
   1 F= -.35700893E+03 E0= -.35700893E+03  d E =-.299893E-72
  in kB      -2.45169    -2.66510    -2.43885     0.30183    -0.07759   -14.30801
  largest force 39.8 meV/Å
point 12
DAV:  14    -0.357009450838E+03   -0.14619E-05   -0.12796E-05  3064   0.309E-02
   1 F= -.35700945E+03 E0= -.35700945E+03  d E =-.499717E-73
  in kB      -2.50636    -2.66876    -2.65406     0.22664    -0.02903   -14.21199
  largest force 44.7 meV/Å
point 13
DAV:  13    -0.357009338145E+03   -0.14377E-05   -0.13736E-05  3688   0.324E-02
   1 F= -.35700934E+03 E0= -.35700934E+03  d E =-.469805E-73
  in kB      -2.43377    -2.55171    -2.34967     0.16707     0.01944   -14.23340
  largest force 31.6 meV/Å
point 14
DAV:  18    -0.357009114571E+03   -0.52058E-06   -0.78841E-06  3304   0.235E-02
   1 F= -.35700911E+03 E0= -.35700911E+03  d E =-.166419E-75
  in kB      -2.08951    -2.08177    -1.97411     0.03620     0.05195   -14.14307
  largest force 50.0 meV/Å
point 15
DAV:  12    -0.357009298591E+03   -0.10163E-05   -0.78111E-06  3432   0.300E-02
   1 F= -.35700930E+03 E0= -.35700930E+03  d E =-.105466E-72
  in kB      -1.98763    -1.96051    -1.96829     0.08859    -0.00167   -14.11224
  largest force 32.7 meV/Å
point 16
DAV:  16    -0.357009674596E+03   -0.12438E-05   -0.69727E-06  3296   0.274E-02
   1 F= -.35700967E+03 E0= -.35700967E+03  d E =-.816119E-68
  in kB      -2.02620    -2.20821    -2.11176     0.32851    -0.10179   -14.12585
  largest force 29.2 meV/Å
point 17
DAV:  17    -0.357009749158E+03   -0.84072E-06   -0.83606E-06  3440   0.200E-02
   1 F= -.35700975E+03 E0= -.35700975E+03  d E =-.215311E-64
  in kB      -2.02366    -2.33594    -2.19764     0.37175    -0.10366   -14.08807
  largest force 42.7 meV/Å
point 18
DAV:  17    -0.357009233603E+03    0.68940E-07   -0.18087E-06  2648   0.187E-02
   1 F= -.35700923E+03 E0= -.35700923E+03  d E =-.718750E-62
  in kB      -1.96857    -2.18640    -2.36201     0.28676    -0.06857   -14.06204
  largest force 32.7 meV/Å
```

The last point's cell, positions and forces are:

```
  volume of cell :      543.58
      direct lattice vectors                 reciprocal lattice vectors
     7.454038308 -0.028895944 -0.014105539     0.133905161 -0.051942673 -0.025867073
     2.669428872  6.934607601 -0.106380486     0.000474227  0.143360870 -0.043078429
     3.232083169  3.128924035 10.448338619     0.000185604  0.001389515  0.095235469

 POSITION                                       TOTAL-FORCE (eV/Angst)
 -----------------------------------------------------------------------------------
      6.91188      5.77956      8.61449        -0.004744      0.008084     -0.000530
     10.15934      6.03880      5.01195        -0.005867      0.003883      0.003509
      5.30353      7.14564      6.81857        -0.002897      0.004865      0.005703
      2.63613      3.38513      4.63722        -0.001745      0.001969      0.000389
      4.94113      5.08177      4.31331         0.001530      0.004215     -0.002457
      7.90503      5.58367      1.55467         0.001627     -0.001292      0.000496
      8.00445      2.91904      1.24937        -0.004019      0.004370     -0.004411
      5.10072      7.43004      9.83815         0.002573      0.002190     -0.000462
      5.64709      3.76636      1.77278        -0.003601     -0.001995      0.005434
      9.69790      2.58770      8.14624        -0.009814      0.002488     -0.001514
      5.10504      2.61337      5.44391        -0.001092     -0.001601      0.000969
      8.69638      4.75086      6.82068         0.000279      0.006144     -0.003701
      7.65317      7.01961      4.46586        -0.000036     -0.001117     -0.002873
      7.39192      1.65263      4.39327        -0.002045     -0.002866      0.000920
      3.00379      1.84924      1.83410         0.003637      0.004198      0.001372
      5.34614      6.26998      0.78024         0.004891     -0.001592     -0.000247
      9.06792      4.62295      9.89115        -0.004935     -0.002086      0.002006
     10.66011      7.28879      1.90563        -0.005601     -0.005780      0.012144
      5.57218      1.21922      2.17719         0.001156      0.000432      0.000016
      5.05804      7.69883      4.16668        -0.000214     -0.001163     -0.002482
      3.10716      4.62178      2.07680         0.004026      0.009013      0.002375
      7.49409      4.30570      4.07845         0.002399      0.004386      0.002225
      4.68639      4.33370      8.36323        -0.006050     -0.021007     -0.000242
      8.98573      8.61006      8.36179         0.010277     -0.015961      0.001489
      6.32078      7.92328      8.33849        -0.003550      0.001294     -0.002645
      6.81584      4.46186      0.28911         0.001376     -0.000750     -0.004095
      3.84456      4.40741      5.84677         0.004293     -0.003641      0.020324
      7.94672      3.86660      8.43521         0.005937     -0.000894      0.004138
      1.61949      1.16564      0.56197         0.006575      0.004088     -0.031753
      9.01484      7.73261      5.75588         0.005633      0.000127     -0.006095
 -----------------------------------------------------------------------------------
    total drift:                                0.013830      0.002311      0.012589
```

The levels, in eV, are:

```
on the mesh  k = -0.3333 0.3333 0.0000  highest filled 1.4133  lowest empty 4.6822
on the mesh  k = 0.0000 0.0000 0.0000  highest filled 1.2574  lowest empty 4.0909
```

The gap is 4.0909 − 1.4133 = 2.6776 eV.

Step 6:

```
point 1
DAV:  20    -0.356695328732E+03   -0.77138E-06   -0.10247E-05  3248   0.230E-02
   1 F= -.35669533E+03 E0= -.35669533E+03  d E =-.102354E-54
  in kB      -1.77586    -2.22188    -0.60167    -0.33308    -6.97338   -32.18672
  largest force 677.7 meV/Å
point 2
DAV:  20    -0.356790412680E+03   -0.11499E-05   -0.90464E-06  2648   0.315E-02
   1 F= -.35679041E+03 E0= -.35679041E+03  d E =-.298311E-46
  in kB      -2.52776    -2.31443    -0.86144     0.35070    -0.35596   -17.36138
  largest force 85.0 meV/Å
point 3
DAV:  18    -0.356793214871E+03   -0.13421E-06   -0.43841E-06  2528   0.235E-02
   1 F= -.35679321E+03 E0= -.35679321E+03  d E =-.741528E-39
  in kB      -2.38820    -2.44836    -2.66614     0.65374     0.03001   -16.81464
  largest force 52.2 meV/Å
point 4
DAV:  14    -0.356794832013E+03   -0.13593E-05   -0.10555E-05  3184   0.334E-02
   1 F= -.35679483E+03 E0= -.35679483E+03  d E =-.713536E-38
  in kB      -2.49077    -2.79835    -2.72222     0.15739     0.02749   -17.16172
  largest force 36.8 meV/Å
point 5
DAV:  19    -0.356784972901E+03   -0.14229E-05   -0.14177E-05  3584   0.488E-02
   1 F= -.35678497E+03 E0= -.35678497E+03  d E =-.400177E-41
  in kB      -2.65893    -2.80048    -3.21074    -0.76854     0.11808   -18.00979
  largest force 92.4 meV/Å
point 6
DAV:  24    -0.356772033782E+03   -0.84609E-06   -0.52679E-06  2952   0.247E-02
   1 F= -.35677203E+03 E0= -.35677203E+03  d E =-.473800E-48
  in kB      -2.56466    -2.37976    -3.48272    -0.90362     0.12004   -18.50393
  largest force 202.2 meV/Å
point 7
DAV:  18    -0.356790391696E+03   -0.89672E-06   -0.77853E-06  2840   0.220E-02
   1 F= -.35679039E+03 E0= -.35679039E+03  d E =-.321832E-42
  in kB      -2.56379    -2.68882    -1.96276     0.13963    -0.08441   -17.78409
  largest force 74.0 meV/Å
point 8
DAV:  15    -0.356790540856E+03   -0.63619E-06   -0.13162E-05  3448   0.406E-02
   1 F= -.35679054E+03 E0= -.35679054E+03  d E =-.541399E-43
  in kB      -1.98288    -1.99309    -1.06231     0.89880    -0.26256   -17.24578
  largest force 104.2 meV/Å
point 9
DAV:  17    -0.356792890660E+03   -0.85765E-06   -0.81380E-06  3368   0.246E-02
   1 F= -.35679289E+03 E0= -.35679289E+03  d E =-.429522E-42
  in kB      -2.21619    -2.28588    -2.12694     0.45901    -0.00140   -17.34821
  largest force 29.1 meV/Å
point 10
DAV:  16    -0.356791547139E+03   -0.52006E-06   -0.36799E-06  2632   0.315E-02
   1 F= -.35679155E+03 E0= -.35679155E+03  d E =-.908291E-41
  in kB      -3.03064    -3.38576    -3.77059    -0.47965     0.32889   -17.51833
  largest force 120.8 meV/Å
point 11
DAV:  15    -0.356793115821E+03   -0.73389E-06   -0.50039E-06  2944   0.248E-02
   1 F= -.35679312E+03 E0= -.35679312E+03  d E =-.888305E-38
  in kB      -2.79135    -3.06870    -3.24699    -0.32603     0.09828   -17.47244
  largest force 68.8 meV/Å
point 12
DAV:  30    -0.356773654001E+03    0.65495E-06   -0.76052E-07  2048   0.157E-02
   1 F= -.35677365E+03 E0= -.35677365E+03  d E =-.161688E-25
  in kB      -1.43099    -1.30551    -0.50225     1.08021    -0.66007   -16.99576
  largest force 243.7 meV/Å
point 13
DAV:  22    -0.356767474385E+03   -0.11034E-05   -0.23742E-06  2528   0.207E-02
   1 F= -.35676747E+03 E0= -.35676747E+03  d E =-.484747E-19
  in kB      -1.31601    -0.93836    -1.08108     1.30719    -0.76289   -16.96840
  largest force 204.8 meV/Å
point 14
DAV:  47    -0.356784497349E+03    0.81839E-06   -0.24483E-06  2312   0.221E-02
   1 F= -.35678450E+03 E0= -.35678450E+03  d E =-.990657E-27
  in kB      -2.21524    -1.93344    -2.05589     0.51150    -0.28209   -17.13284
  largest force 74.5 meV/Å
point 15
DAV:  15    -0.356788272985E+03    0.14214E-05   -0.70805E-06  3280   0.272E-02
   1 F= -.35678827E+03 E0= -.35678827E+03  d E =-.125656E-26
  in kB      -2.52095    -2.59565    -2.51739     0.35887     0.07816   -17.16153
  largest force 60.2 meV/Å
point 16
DAV:  17    -0.356788569216E+03    0.85452E-06   -0.56074E-06  3144   0.416E-02
   1 F= -.35678857E+03 E0= -.35678857E+03  d E =-.542657E-30
  in kB      -2.37239    -2.57334    -2.95100     0.27855     0.03068   -17.30077
  largest force 58.5 meV/Å
point 17
DAV:  14    -0.356790044889E+03    0.49125E-06   -0.35419E-06  2560   0.302E-02
   1 F= -.35679004E+03 E0= -.35679004E+03  d E =-.175669E-28
  in kB      -2.16883    -2.31746    -2.32360     0.26040    -0.05049   -17.21253
  largest force 33.2 meV/Å
point 18
DAV:  12    -0.356791068113E+03   -0.13168E-05   -0.10972E-05  3584   0.283E-02
   1 F= -.35679107E+03 E0= -.35679107E+03  d E =-.131704E-28
  in kB      -2.62568    -2.70782    -2.35205     0.17675    -0.08609   -17.21234
  largest force 22.7 meV/Å
```

The last point's cell, positions and forces are:

```
  volume of cell :      543.65
      direct lattice vectors                 reciprocal lattice vectors
     7.486799792 -0.004237995 -0.014068848     0.133479361 -0.052529971 -0.031567834
     2.700337580  6.942599795 -0.134796379     0.000000862  0.143209251 -0.042680335
     3.676626009  3.097152598 10.392235103     0.000180713  0.001786435  0.095629353

 POSITION                                       TOTAL-FORCE (eV/Angst)
 -----------------------------------------------------------------------------------
      7.30573      5.74935      8.64353        -0.000756      0.002071     -0.002727
     10.46782      6.04329      4.96233        -0.003501     -0.002488     -0.002327
      5.75254      7.04169      6.74069         0.008786      0.005356      0.006242
      2.92369      3.36990      4.57089        -0.001264      0.001590      0.007327
      5.21970      5.08005      4.29537        -0.002122     -0.002152      0.000313
      7.99328      5.63584      1.51400        -0.002882     -0.001877      0.001835
      8.05212      2.96373      1.25727        -0.003103     -0.000085      0.002268
      5.46380      7.39465      9.77849         0.003408      0.002442      0.003146
      5.71611      3.82457      1.76189        -0.002746      0.001699      0.001612
     10.02763      2.50050      8.02192         0.008828     -0.002851      0.006565
      5.38645      2.60402      5.41327         0.002898      0.001497     -0.001781
      8.99417      4.71893      6.73672         0.007932      0.007393      0.002843
      7.99227      7.03960      4.35423         0.003722      0.001402      0.005438
      7.73734      1.68475      4.45894        -0.005527     -0.004214     -0.001811
      3.06695      1.93141      1.77198        -0.003080     -0.000688     -0.000128
      5.45400      6.35831      0.77550        -0.003535      0.003285     -0.004116
      9.52826      4.56163      9.75469        -0.011883     -0.004152     -0.006685
     10.78749      7.36459      1.90649         0.003837     -0.003115      0.000500
      5.65461      1.27632      2.10685        -0.001507     -0.001238      0.002052
      5.35461      7.68295      4.11445        -0.000953      0.000321      0.000826
      3.20551      4.69165      2.06063        -0.000058      0.001817     -0.000771
      7.75545      4.30522      4.04513        -0.001362      0.000982     -0.004721
      4.77525      4.21252      8.37523        -0.003129     -0.010277     -0.009537
      9.35482      8.58655      8.32002         0.010552     -0.006150     -0.017236
      6.69603      7.86719      8.27928        -0.016178     -0.000929     -0.008039
      6.87983      4.51541      0.26895         0.002686      0.000595      0.000493
      4.11509      4.38287      5.80664        -0.007027      0.006841     -0.005179
      8.28700      3.83642      8.37183         0.010982      0.002945      0.019687
      1.65105      1.20948      0.56407         0.003414      0.003129      0.012493
      9.31727      7.72650      5.69998         0.003567     -0.003148     -0.008583
 -----------------------------------------------------------------------------------
    total drift:                               -0.015535     -0.002980      0.011113
```

The levels, in eV, are:

```
on the mesh  k = -0.3333 0.3333 0.0000  highest filled 1.4603  lowest empty 4.6658
on the mesh  k = 0.0000 0.0000 0.0000  highest filled 1.3034  lowest empty 4.0727
```

The gap is 4.0727 − 1.4603 = 2.6124 eV.

Step 7:

```
point 1
DAV:  20    -0.356435402597E+03   -0.47741E-06   -0.96574E-06  3176   0.243E-02
   1 F= -.35643540E+03 E0= -.35643540E+03  d E =-.118304E-34
  in kB      -1.88277    -2.30662    -0.40876    -0.35484    -6.92242   -35.18533
  largest force 676.8 meV/Å
point 2
DAV:  22    -0.356537273734E+03    0.53461E-06   -0.51520E-06  2504   0.255E-02
   1 F= -.35653727E+03 E0= -.35653727E+03  d E =-.141596E-17
  in kB      -2.74005    -2.98933    -1.18603     0.23133    -0.38147   -18.60743
  largest force 94.9 meV/Å
point 3
DAV:  22    -0.356540618104E+03   -0.58688E-06   -0.45719E-06  2936   0.245E-02
   1 F= -.35654062E+03 E0= -.35654062E+03  d E =-.196990E-25
  in kB      -2.29059    -2.45988    -2.78352     1.19258     0.23974   -18.31016
  largest force 130.3 meV/Å
point 4
DAV:  16    -0.356551532602E+03    0.68636E-06   -0.10809E-05  3800   0.311E-02
   1 F= -.35655153E+03 E0= -.35655153E+03  d E =-.128469E-25
  in kB      -2.37316    -2.59121    -2.91057     0.30294     0.05571   -18.75158
  largest force 50.1 meV/Å
point 5
DAV:  26    -0.356555199214E+03    0.10166E-05   -0.26552E-06  2360   0.270E-02
   1 F= -.35655520E+03 E0= -.35655520E+03  d E =-.422950E-16
  in kB      -2.66901    -2.50883    -2.31496    -0.24613    -0.09164   -17.59105
  largest force 109.4 meV/Å
point 6
DAV:  17    -0.356561301682E+03    0.18549E-06   -0.11257E-05  3032   0.266E-02
   1 F= -.35656130E+03 E0= -.35656130E+03  d E =-.291553E-16
  in kB      -3.52302    -3.51081    -3.42694     0.11766    -0.00565   -17.09437
  largest force 52.1 meV/Å
point 7
DAV:  24    -0.356566060200E+03    0.39165E-06   -0.10465E-05  3688   0.318E-02
   1 F= -.35656606E+03 E0= -.35656606E+03  d E =-.963463E-20
  in kB      -2.74968    -3.04865    -3.62623     0.85201    -0.04622   -15.70058
  largest force 106.8 meV/Å
point 8
DAV:  40    -0.356577946132E+03    0.13100E-06   -0.21633E-06  2240   0.185E-02
   1 F= -.35657795E+03 E0= -.35657795E+03  d E =-.511748E-22
  in kB      -1.71648    -1.98014    -1.81456     1.41093     0.16585   -13.48100
  largest force 162.6 meV/Å
point 9
DAV:  56    -0.356599915280E+03    0.10209E-05   -0.38711E-06  2688   0.164E-02
   1 F= -.35659992E+03 E0= -.35659992E+03  d E =-.133187E-51
  in kB       0.88345     0.23635     3.75847     2.00221    -0.11143   -11.65602
  largest force 294.5 meV/Å
point 10
DAV:  43    -0.356632317105E+03    0.66742E-07   -0.33866E-06  2560   0.230E-02
   1 F= -.35663232E+03 E0= -.35663232E+03  d E =-.873694E-57
  in kB       1.24723     1.93781     6.33721     0.51718     0.41987    -9.97690
  largest force 254.5 meV/Å
point 11
DAV:  29    -0.356670980890E+03    0.15748E-06   -0.37788E-06  2576   0.242E-02
   1 F= -.35667098E+03 E0= -.35667098E+03  d E =-.390039E-66
  in kB       0.54358     2.48260     3.52625    -1.63666    -2.60890   -11.24681
  largest force 452.0 meV/Å
point 12
DAV:  23    -0.356721819752E+03    0.88506E-06   -0.10405E-05  3144   0.342E-02
   1 F= -.35672182E+03 E0= -.35672182E+03  d E =-.614733E-17
  in kB      -3.91719    -0.85076    -1.08718    -3.21254    -2.65668   -10.05501
  largest force 265.5 meV/Å
point 13
DAV:  21    -0.356802571078E+03   -0.14342E-05   -0.13815E-05  3504   0.324E-02
   1 F= -.35680257E+03 E0= -.35680257E+03  d E =-.671278E-21
  in kB      -3.27326    -3.64388    -2.96954     0.05666    -3.48778    -9.63830
  largest force 215.2 meV/Å
point 14
DAV:  24    -0.356894902031E+03   -0.11338E-05   -0.50253E-06  2624   0.204E-02
   1 F= -.35689490E+03 E0= -.35689490E+03  d E =-.726077E-26
  in kB      -0.12801    -2.19899     2.67970     1.56639    -2.10006    -9.83783
  largest force 301.3 meV/Å
point 15
DAV:  31    -0.356978090354E+03   -0.52791E-06   -0.74791E-06  3448   0.334E-02
   1 F= -.35697809E+03 E0= -.35697809E+03  d E =-.537863E-14
  in kB      -2.06795    -2.31521     2.40128     1.72291    -1.42315    -7.96849
  largest force 221.7 meV/Å
point 16
DAV:  24    -0.357070916030E+03   -0.95747E-06   -0.78387E-06  3224   0.286E-02
   1 F= -.35707092E+03 E0= -.35707092E+03  d E =-.660870E-25
  in kB      -2.00513    -1.65163     1.91385     0.88831    -1.28041    -6.75974
  largest force 255.2 meV/Å
point 17
DAV:  33    -0.357159515141E+03   -0.11498E-05   -0.37736E-06  2888   0.238E-02
   1 F= -.35715952E+03 E0= -.35715952E+03  d E =-.373352E-32
  in kB      -2.46936    -1.97083    -0.38898    -1.35808    -1.77796    -6.83493
  largest force 210.7 meV/Å
point 18
DAV:  22    -0.357248014939E+03   -0.78544E-06   -0.80613E-06  2584   0.248E-02
   1 F= -.35724801E+03 E0= -.35724801E+03  d E =-.246387E-69
  in kB      -2.61424    -2.63462    -0.61359    -0.14773    -0.63873    -5.00233
  largest force 227.8 meV/Å
```

The last point's cell, positions and forces are:

```
  volume of cell :      541.19
      direct lattice vectors                 reciprocal lattice vectors
     7.441064086 -0.010376010 -0.013158998     0.134232780 -0.058277128 -0.042601875
     2.671693533  6.860694549 -0.966922713     0.000154094  0.142178201 -0.024973145
     4.065620249  1.810620319 10.333389150     0.000185357  0.013229780  0.094382616

 POSITION                                       TOTAL-FORCE (eV/Angst)
 -----------------------------------------------------------------------------------
      7.54614      4.73881      8.22365         0.020659     -0.032465     -0.017414
      3.52243      4.58809      4.53359         0.041262     -0.037602      0.038441
      6.05830      5.79870      6.06035        -0.021765     -0.004962      0.000467
      3.67344      1.88011      4.45111         0.007671      0.002893     -0.047031
      5.87678      3.62652      3.92952         0.048011     -0.008779     -0.015902
      7.37752      6.15767      0.86556        -0.010404     -0.012374     -0.025903
      7.64067      3.51578      0.76818        -0.006191      0.037454     -0.001447
     13.08754      6.49810      9.00431        -0.012421      0.021408      0.021884
      5.16077      4.30961      1.17005         0.050834      0.108068     -0.021146
     10.33001      1.48002      7.93697        -0.010257      0.009311      0.017436
      6.20940      1.40709      5.30226         0.043671     -0.035733      0.015709
      9.39327      3.59795      6.55574        -0.022472     -0.007977      0.026188
      8.61833      5.62343      3.76746        -0.023166     -0.011864      0.048229
     11.16516      7.03558      3.54114        -0.144980     -0.129284      0.116088
      2.54768      2.47762      1.53693        -0.002241      0.028491      0.014642
      4.83300      6.69313      0.01257        -0.009651     -0.026932      0.008509
      9.73655      3.65259      9.60049        -0.022161      0.036518      0.011407
      7.44372      1.10724      1.84946         0.001576      0.025166     -0.016825
      5.02253      1.90034      2.04141        -0.004510     -0.004304     -0.051226
      6.09451      6.11280      3.24733        -0.011998     -0.031417      0.021234
     10.04522      5.26282      1.36606         0.005868      0.041030     -0.019322
      8.51190      2.83484      3.93472         0.008287     -0.027040      0.035678
      5.39026      3.18714      8.07954        -0.005531     -0.015426     -0.033978
      9.61021      7.51545      7.52428        -0.006496     -0.017939      0.035329
      6.95600      6.78178      7.54120         0.030200     -0.036939     -0.036959
      6.39792      4.85098     -0.32061        -0.047162      0.049247      0.074526
      4.77430      3.15359      5.52345        -0.023371     -0.018156     -0.078894
      8.61267      2.80358      8.19638         0.026196      0.090180     -0.001348
      1.19797      1.60656      0.35172        -0.060003     -0.010850      0.041946
      9.93321      6.46475      5.02700         0.160545      0.020277     -0.160317
 -----------------------------------------------------------------------------------
    total drift:                               -0.008707      0.002360     -0.011292
```

The levels, in eV, are:

```
on the mesh  k = 0.0000 0.3333 0.5000  highest filled 1.4362  lowest empty 4.4200
on the mesh  k = 0.0000 0.0000 0.0000  highest filled 1.3019  lowest empty 4.0372
```

The gap is 4.0372 − 1.4362 = 2.6010 eV.

The table follows the longest of each kind of bond that the unstrained crystal has, which are the contacts within 1.2 times an atom's nearest distance and under 1 Å longer than the sum of the covalent radii, or else under 1.1 times that sum, counting only a cation's distances to anions. Together, the steps are:

| strain (%) | stress (GPa) | energy (meV/atom) | volume (Å³/atom) | space group | gap on the mesh (eV) | longest Ag–F (Å) | longest K–F (Å) | longest Rb–F (Å) | longest Sn–F (Å) |
| --- | --- | --- | --- | --- | --- | --- | --- | --- | --- |
| 0.00 | -0.001 | 0.00 | 18.206 | P1 | 2.667 | 2.817 | 2.898 | 3.004 | 2.292 |
| 4.00 | 0.226 | 0.55 | 18.196 | P1 | 2.678 | 2.823 | 2.852 | 3.031 | 2.306 |
| 8.00 | 0.483 | 2.19 | 18.182 | P1 | 2.679 | 2.837 | 2.824 | 3.082 | 2.328 |
| 11.99 | 0.744 | 4.95 | 18.153 | P1 | 2.683 | 2.836 | 2.803 | 3.160 | 2.350 |
| 15.98 | 1.064 | 9.06 | 18.130 | P1 | 2.668 | 2.847 | 2.848 | 3.224 | 2.359 |
| 20.00 | 1.406 | 14.71 | 18.119 | P1 | 2.678 | 2.993 | 2.937 | 3.313 | 2.381 |
| 24.06 | 1.721 | 21.98 | 18.122 | P1 | 2.612 | 2.973 | 3.168 | 3.349 | 2.385 |
| 27.82 | 0.501 | 6.75 | 18.040 | P1 | 2.601 | 3.025 | 4.594 | 4.700 | 2.440 |

At step 7 the atoms were still moving when the relaxation stopped, with a force of 228 meV/Å, so that row is no relaxed state. In the relaxed steps the other five stresses stay within 0.046 GPa of the unstrained cell's. The first step's rise in stress over its strain is 5.7 GPa, where the elastic tensor, calculated separately, gives 5.9 for a very small one. The work of a step is the mean of stress times volume at its two ends, times its logarithmic strain, summed over the components. Up to step 6 that comes to 21.7 meV per atom, against a rise in energy of 22.0.

The stress was at its highest in the last relaxed step, and the next step did not settle, so that stress, 1.72 GPa at a strain of 24.1%, is only a lower bound on this path's strength. By the last relaxed step a new bond has formed, Rb–F, from 3.76 Å at rest to 3.11, so the structure is rearranging and not only stretching. A contact that was no bond at rest counts as a new one once it comes from beyond 1.25 to within 1.15 times its atom's nearest distance at rest, or from beyond 1.5 to within 1.2, if it is then under 1 Å longer than the sum of the covalent radii.

### All the loads

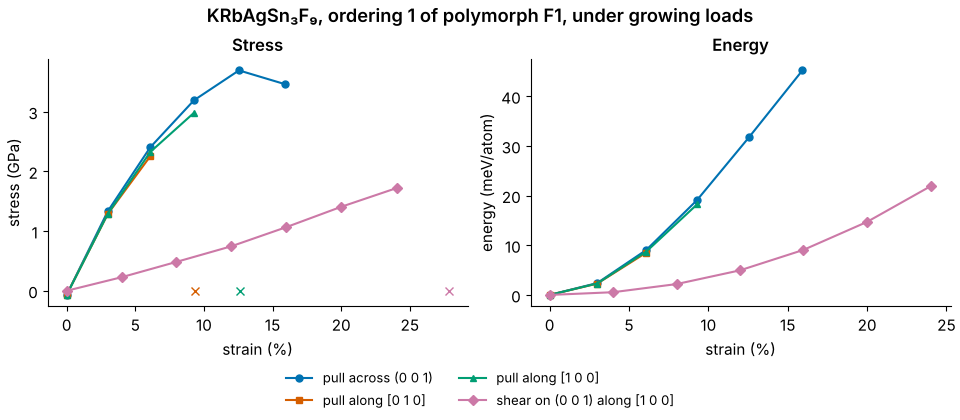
The stress (left) and the energy (right) of ordering 1 of polymorph F1 along each load, with the other strains and the atoms relaxed at every step. A curve's peak, which lies near its highest point, is its ideal strength. A curve that ends without a peak gives only a lower bound on its strength. A cross at zero stress marks the strain of a further step, which isn't drawn since its atoms didn't settle.

In the pull across (0 0 1), step 3 stopped short of the limits, with a force of 25 meV/Å. In the pull along [0 1 0], the atoms were still moving when the last step stopped, with a force of 88 meV/Å. By then one Rb–F contact had come from 4.34 Å at rest to a bond's 3.02, so the structure may have been changing into another. In the pull along [1 0 0], the atoms were still moving when the last step stopped, with a force of 73 meV/Å. By then one Ag–F contact had come from 3.58 Å at rest to a bond's 2.62, so the structure may have been changing into another. In the shear on (0 0 1) along [1 0 0], step 5 stopped short of the limits, with a force of 33 meV/Å. In the shear on (0 0 1) along [1 0 0], step 6 stopped short of the limits, with a force of 23 meV/Å. In the shear on (0 0 1) along [1 0 0], the atoms were still moving when the last step stopped, with a force of 228 meV/Å. By then one Rb–F contact had come from 5.22 Å at rest to a bond's 2.82, so the structure may have been changing into another. These strengths are for a perfect crystal at 0 K, with its symmetry kept, and along these loads alone. The weakest direction may be another, and vibrations and flaws would lower them all. Their ranges come from the steps' size alone, and leave out the k-mesh and the functional's error.
